# Simulated properties of LiLaYGe3Se9Cl, polymorph F1 (part 4 of 5)

The nominal charges in LiLaYGe3Se9Cl are Li +1, La +3, Y +3, Ge +4, Se -2 and Cl -1. A structure search gave the polymorphs and their orderings their names. “The learned potential” is the interatomic potential of that search. PET-MAD and PET-OMat are open learned potentials, and are named wherever they're used. Our DFT code, like VASP, is a plane-wave DFT code. These logs supplement a report on the compound, whose other calculations supply the inputs that aren't derived here.

F1-1, one ordering of polymorph F1, as relaxed in r²SCAN+rVV10 with no U, in fractional coordinates:
P1; a 12.171, b 12.301, c 15.353, α 90.0, β 90.0, γ 61.1
Li 0.021 0.043 0.327
Li 0.752 0.140 0.422
Li 0.409 0.261 0.424
Li 0.020 0.043 0.518
La 0.335 0.357 0.661
La 0.975 0.793 0.424
La 0.335 0.357 0.187
La 0.335 0.353 0.924
Y 0.654 0.691 0.676
Y 0.658 0.669 0.424
Y 0.654 0.691 0.173
Y 0.655 0.692 0.924
Ge 0.016 0.518 0.547
Ge 0.016 0.518 0.302
Ge 0.486 0.998 0.551
Ge 0.486 0.998 0.298
Ge 0.538 0.473 0.799
Ge 0.547 0.469 0.549
Ge 0.014 0.523 0.050
Ge 0.014 0.524 0.799
Ge 0.484 0.999 0.050
Ge 0.484 0.999 0.799
Ge 0.547 0.469 0.300
Ge 0.538 0.473 0.050
Se 0.623 0.969 0.173
Se 0.011 0.398 0.424
Se 0.409 0.588 0.924
Se 0.412 0.587 0.672
Se 0.044 0.387 0.176
Se 0.621 0.978 0.424
Se 0.824 0.708 0.301
Se 0.824 0.709 0.548
Se 0.171 0.576 0.543
Se 0.183 0.560 0.796
Se 0.564 0.274 0.303
Se 0.564 0.274 0.545
Se 0.731 0.481 0.291
Se 0.731 0.481 0.558
Se 0.461 0.822 0.548
Se 0.455 0.824 0.800
Se 0.300 0.180 0.306
Se 0.300 0.180 0.542
Se 0.623 0.969 0.676
Se 0.041 0.389 0.924
Se 0.439 0.601 0.424
Se 0.412 0.587 0.177
Se 0.044 0.387 0.672
Se 0.619 0.972 0.924
Se 0.826 0.712 0.798
Se 0.826 0.712 0.050
Se 0.183 0.560 0.053
Se 0.171 0.576 0.306
Se 0.551 0.279 0.795
Se 0.551 0.279 0.053
Se 0.721 0.490 0.801
Se 0.721 0.490 0.048
Se 0.455 0.824 0.049
Se 0.461 0.822 0.300
Se 0.298 0.185 0.794
Se 0.298 0.184 0.054
Cl 0.908 0.199 0.423
Cl 0.151 0.881 0.423
Cl 0.874 0.980 0.548
Cl 0.874 0.979 0.299
Li has 3 or 5 Se/Cl at 2.27–3.17 Å (uncounted ones from 3.09); La has 7 or 8 Se/Cl at 2.77–3.41 Å; Y has 7 Se at 2.88–3.26 Å; Ge has 4 Se at 2.29–2.48 Å.
By those neighbours, the Li polyhedra share edges with one another and form isolated groups; the La polyhedra share corners and faces with one another and form chains; the Y polyhedra share faces with one another and form chains; the Ge polyhedra share corners with one another and form chains. All the bonds between cations and anions together form a three-dimensional network.

A calculation below may use another cell or other axes, or relax the structure again.

## Molecular dynamics of LiLaYGe3Se9Cl, polymorph F1

Classical molecular dynamics in a learned interatomic potential, by velocity Verlet with stochastic rescaling of the velocities and of the cell, which sample the constant-temperature, constant-pressure ensemble. It asks whether the structure survives heat, where it melts, and how its atoms move. The nuclei are classical, which overstates the heat capacity and the expansion of light or stiffly bound atoms near room temperature, and understates their motion. The potential has no explicit electrons. The runs last tens of picoseconds in small boxes, so surviving them shows that nothing happens quickly, and says nothing of slow decomposition.

Polymorph F1 has several orderings. Only F1-1 was run, and it stands for orderings that have 84% of the weight at 300 K. No run is long enough for the orderings to come to equilibrium, so each keeps the one that it began with unless atoms are seen to move.

### The box

Relaxed again in the learned potential, the cell has 64 atoms, with a = 12.090, b = 12.208 and c = 15.149 Å, α = 90.0°, β = 90.0° and γ = 118.5°. Its volume is 30.704 Å³ per atom, 2.3% less than in r²SCAN+rVV10. This is the smallest cell with its shortest edges, and all directions below refer to it.

| Atom | Element | x | y | z |
| --- | --- | --- | --- | --- |
| 1 | Li | 0.9803 | 0.0459 | 0.0956 |
| 2 | Li | 0.2477 | 0.1391 | 0.0000 |
| 3 | Li | 0.5932 | 0.2650 | 0.0000 |
| 4 | Li | 0.9803 | 0.0458 | 0.9044 |
| 5 | Cl | 0.0937 | 0.2009 | 0.0000 |
| 6 | Cl | 0.8474 | 0.8841 | 0.0000 |
| 7 | Cl | 0.1259 | 0.9800 | 0.8746 |
| 8 | Cl | 0.1259 | 0.9800 | 0.1254 |
| 9 | Ge | 0.9844 | 0.5182 | 0.8776 |
| 10 | Ge | 0.9844 | 0.5182 | 0.1224 |
| 11 | Ge | 0.5165 | 0.9978 | 0.8728 |
| 12 | Ge | 0.5165 | 0.9978 | 0.1272 |
| 13 | Ge | 0.4592 | 0.4702 | 0.6257 |
| 14 | Ge | 0.4517 | 0.4676 | 0.8761 |
| 15 | Ge | 0.9863 | 0.5252 | 0.3743 |
| 16 | Ge | 0.9863 | 0.5252 | 0.6257 |
| 17 | Ge | 0.5161 | 0.9978 | 0.3744 |
| 18 | Ge | 0.5161 | 0.9978 | 0.6256 |
| 19 | Ge | 0.4517 | 0.4676 | 0.1239 |
| 20 | Ge | 0.4592 | 0.4702 | 0.3743 |
| 21 | Se | 0.3763 | 0.9674 | 0.2510 |
| 22 | Se | 0.9799 | 0.3928 | 0.0000 |
| 23 | Se | 0.5889 | 0.5846 | 0.5000 |
| 24 | Se | 0.5864 | 0.5845 | 0.7526 |
| 25 | Se | 0.9565 | 0.3878 | 0.2488 |
| 26 | Se | 0.3787 | 0.9689 | 0.0000 |
| 27 | Se | 0.1744 | 0.7083 | 0.1223 |
| 28 | Se | 0.1744 | 0.7083 | 0.8777 |
| 29 | Se | 0.8299 | 0.5784 | 0.8806 |
| 30 | Se | 0.8166 | 0.5627 | 0.6280 |
| 31 | Se | 0.4354 | 0.2724 | 0.1218 |
| 32 | Se | 0.4354 | 0.2724 | 0.8782 |
| 33 | Se | 0.2691 | 0.4846 | 0.1307 |
| 34 | Se | 0.2691 | 0.4846 | 0.8693 |
| 35 | Se | 0.5448 | 0.8226 | 0.8735 |
| 36 | Se | 0.5449 | 0.8222 | 0.6237 |
| 37 | Se | 0.7006 | 0.1801 | 0.1175 |
| 38 | Se | 0.7006 | 0.1801 | 0.8825 |
| 39 | Se | 0.3763 | 0.9674 | 0.7490 |
| 40 | Se | 0.9606 | 0.3907 | 0.5000 |
| 41 | Se | 0.5633 | 0.5995 | 0.0000 |
| 42 | Se | 0.5864 | 0.5845 | 0.2474 |
| 43 | Se | 0.9565 | 0.3878 | 0.7512 |
| 44 | Se | 0.3796 | 0.9701 | 0.5000 |
| 45 | Se | 0.1723 | 0.7137 | 0.6265 |
| 46 | Se | 0.1723 | 0.7137 | 0.3735 |
| 47 | Se | 0.8166 | 0.5627 | 0.3720 |
| 48 | Se | 0.8299 | 0.5784 | 0.1194 |
| 49 | Se | 0.4486 | 0.2765 | 0.6287 |
| 50 | Se | 0.4486 | 0.2765 | 0.3713 |
| 51 | Se | 0.2770 | 0.4890 | 0.6243 |
| 52 | Se | 0.2770 | 0.4890 | 0.3757 |
| 53 | Se | 0.5449 | 0.8222 | 0.3763 |
| 54 | Se | 0.5448 | 0.8226 | 0.1265 |
| 55 | Se | 0.7023 | 0.1824 | 0.6302 |
| 56 | Se | 0.7023 | 0.1824 | 0.3698 |
| 57 | Y | 0.3464 | 0.6924 | 0.7487 |
| 58 | Y | 0.3505 | 0.6795 | 0.0000 |
| 59 | Y | 0.3464 | 0.6924 | 0.2513 |
| 60 | Y | 0.3424 | 0.6916 | 0.5000 |
| 61 | La | 0.6661 | 0.3582 | 0.7628 |
| 62 | La | 0.0221 | 0.7933 | 0.0000 |
| 63 | La | 0.6661 | 0.3582 | 0.2372 |
| 64 | La | 0.6662 | 0.3537 | 0.5000 |

It was repeated 2×2×1 times, which gives 256 atoms and a box 15.1 Å wide at its narrowest. The time step was 2 fs, set by the lightest atom.

### Heating until it flows

Three independent runs began at 100 K and were heated at 20 K/ps at zero pressure, with the cell free to change size and shape. The first run's table has every element. Each row is a mean over 2 ps. An element's order is the projection of its 20 strongest Bragg amplitudes on those of the crystal at rest, Re Σ F(hkl) F₀(hkl)* / Σ |F₀(hkl)|². Vibration lowers it gently, and melting takes it to 0. Its move is the mean squared shift, in Å², of its atoms' mean positions since two rows before. The order counts as lost from where its mean over the atoms stays under 0.25, which sliding layers or turning groups can bring about too. The box flows from where every element's move stays over 1.5 Å².

| T (K) | Enthalpy (meV/atom) | V (Å³/atom) | Li order | Cl order | Ge order | Se order | Y order | La order | Mean order | Li move | Cl move | Ge move | Se move | Y move | La move |
| --- | --- | --- | --- | --- | --- | --- | --- | --- | --- | --- | --- | --- | --- | --- | --- |
| 120 | 0.0 | 30.847 | 0.98 | 0.98 | 1.00 | 0.99 | 1.00 | 0.99 | 0.99 | 0.00 | 0.00 | 0.00 | 0.00 | 0.00 | 0.00 |
| 160 | 9.5 | 30.914 | 0.96 | 0.96 | 1.00 | 0.98 | 0.99 | 0.99 | 0.98 | 0.00 | 0.00 | 0.00 | 0.00 | 0.00 | 0.00 |
| 200 | 20.7 | 30.954 | 0.91 | 0.88 | 0.99 | 0.98 | 0.99 | 0.99 | 0.97 | 0.15 | 0.15 | 0.00 | 0.00 | 0.00 | 0.00 |
| 240 | 31.3 | 30.879 | 0.89 | 0.84 | 0.98 | 0.97 | 0.99 | 0.98 | 0.96 | 0.12 | 0.12 | 0.00 | 0.00 | 0.00 | 0.00 |
| 280 | 43.7 | 31.081 | 0.87 | 0.80 | 0.99 | 0.97 | 0.98 | 0.98 | 0.96 | 0.58 | 0.60 | 0.00 | 0.00 | 0.00 | 0.01 |
| 320 | 55.8 | 31.005 | 0.80 | 0.75 | 0.98 | 0.96 | 0.98 | 0.97 | 0.94 | 0.70 | 0.58 | 0.00 | 0.01 | 0.01 | 0.01 |
| 360 | 62.3 | 30.985 | 0.65 | 0.65 | 0.97 | 0.95 | 0.97 | 0.97 | 0.92 | 0.86 | 0.55 | 0.01 | 0.01 | 0.02 | 0.02 |
| 400 | 75.1 | 30.827 | 0.65 | 0.65 | 0.97 | 0.94 | 0.97 | 0.96 | 0.92 | 0.38 | 0.30 | 0.01 | 0.01 | 0.02 | 0.02 |
| 440 | 88.7 | 30.953 | 0.59 | 0.59 | 0.97 | 0.95 | 0.97 | 0.96 | 0.91 | 1.30 | 0.80 | 0.02 | 0.03 | 0.04 | 0.05 |
| 480 | 100.2 | 31.105 | 0.57 | 0.60 | 0.96 | 0.93 | 0.97 | 0.96 | 0.90 | 1.77 | 1.13 | 0.03 | 0.04 | 0.06 | 0.06 |
| 520 | 105.9 | 31.291 | 0.51 | 0.55 | 0.96 | 0.92 | 0.96 | 0.91 | 0.88 | 2.05 | 1.05 | 0.01 | 0.02 | 0.02 | 0.13 |
| 560 | 116.7 | 30.867 | 0.43 | 0.57 | 0.95 | 0.91 | 0.96 | 0.92 | 0.87 | 2.04 | 0.94 | 0.01 | 0.02 | 0.03 | 0.06 |
| 600 | 131.9 | 31.118 | 0.37 | 0.60 | 0.95 | 0.91 | 0.96 | 0.93 | 0.87 | 4.25 | 1.97 | 0.06 | 0.07 | 0.08 | 0.19 |
| 640 | 147.8 | 31.514 | 0.37 | 0.49 | 0.95 | 0.90 | 0.94 | 0.91 | 0.85 | 2.79 | 0.57 | 0.02 | 0.03 | 0.03 | 0.05 |
| 680 | 158.8 | 31.302 | 0.39 | 0.46 | 0.95 | 0.90 | 0.95 | 0.89 | 0.86 | 4.62 | 2.48 | 0.01 | 0.02 | 0.03 | 0.10 |
| 720 | 178.5 | 31.324 | 0.36 | 0.45 | 0.93 | 0.88 | 0.93 | 0.86 | 0.83 | 8.16 | 4.15 | 0.06 | 0.08 | 0.12 | 0.21 |
| 760 | 176.5 | 31.170 | 0.48 | 0.45 | 0.92 | 0.88 | 0.93 | 0.85 | 0.84 | 4.90 | 3.65 | 0.03 | 0.04 | 0.05 | 0.14 |
| 800 | 179.5 | 31.538 | 0.45 | 0.48 | 0.91 | 0.85 | 0.92 | 0.84 | 0.82 | 2.59 | 3.81 | 0.04 | 0.05 | 0.06 | 0.16 |
| 840 | 193.7 | 30.889 | 0.31 | 0.40 | 0.92 | 0.86 | 0.92 | 0.81 | 0.81 | 2.00 | 3.83 | 0.02 | 0.03 | 0.05 | 0.56 |
| 880 | 204.9 | 31.100 | 0.34 | 0.46 | 0.92 | 0.86 | 0.92 | 0.83 | 0.81 | 2.93 | 0.87 | 0.03 | 0.04 | 0.05 | 0.24 |
| 920 | 210.9 | 31.336 | 0.36 | 0.33 | 0.90 | 0.83 | 0.90 | 0.78 | 0.79 | 5.60 | 4.36 | 0.02 | 0.03 | 0.03 | 0.82 |
| 960 | 241.4 | 31.493 | 0.29 | 0.26 | 0.90 | 0.83 | 0.91 | 0.79 | 0.78 | 9.74 | 12.10 | 0.12 | 0.13 | 0.12 | 2.04 |
| 1000 | 239.9 | 31.306 | 0.21 | 0.24 | 0.89 | 0.83 | 0.92 | 0.75 | 0.77 | 6.75 | 8.68 | 0.12 | 0.13 | 0.16 | 0.82 |
| 1040 | 260.5 | 31.465 | 0.22 | 0.21 | 0.88 | 0.82 | 0.90 | 0.74 | 0.76 | 8.03 | 11.67 | 0.04 | 0.06 | 0.09 | 1.61 |
| 1080 | 266.6 | 31.824 | 0.21 | 0.20 | 0.90 | 0.83 | 0.91 | 0.76 | 0.77 | 15.12 | 20.94 | 0.04 | 0.06 | 0.08 | 4.18 |
| 1120 | 275.3 | 31.820 | 0.28 | 0.28 | 0.87 | 0.81 | 0.89 | 0.77 | 0.76 | 16.20 | 28.68 | 0.15 | 0.17 | 0.23 | 5.54 |
| 1160 | 294.1 | 32.119 | 0.28 | 0.23 | 0.88 | 0.80 | 0.90 | 0.75 | 0.75 | 10.06 | 12.67 | 0.03 | 0.04 | 0.05 | 1.78 |
| 1200 | 309.8 | 31.507 | 0.19 | 0.25 | 0.85 | 0.80 | 0.90 | 0.77 | 0.74 | 5.66 | 3.02 | 0.03 | 0.05 | 0.08 | 0.24 |
| 1240 | 310.4 | 31.316 | 0.20 | 0.22 | 0.85 | 0.80 | 0.89 | 0.76 | 0.74 | 7.67 | 4.17 | 0.11 | 0.13 | 0.14 | 0.53 |
| 1280 | 328.7 | 31.489 | 0.23 | 0.20 | 0.83 | 0.78 | 0.89 | 0.73 | 0.72 | 10.72 | 5.14 | 0.16 | 0.18 | 0.20 | 0.56 |
| 1320 | 330.4 | 31.648 | 0.15 | 0.21 | 0.89 | 0.81 | 0.90 | 0.68 | 0.75 | 10.47 | 7.24 | 0.04 | 0.05 | 0.05 | 1.95 |
| 1360 | 356.3 | 31.894 | 0.10 | 0.18 | 0.86 | 0.78 | 0.89 | 0.67 | 0.72 | 22.72 | 15.60 | 0.10 | 0.12 | 0.13 | 3.06 |
| 1400 | 377.1 | 32.545 | 0.14 | 0.18 | 0.85 | 0.75 | 0.89 | 0.66 | 0.70 | 19.29 | 13.46 | 0.06 | 0.08 | 0.09 | 2.33 |
| 1440 | 387.7 | 32.429 | 0.09 | 0.18 | 0.82 | 0.73 | 0.86 | 0.64 | 0.67 | 15.69 | 15.95 | 0.07 | 0.09 | 0.12 | 4.73 |
| 1480 | 394.8 | 32.403 | 0.10 | 0.20 | 0.81 | 0.74 | 0.86 | 0.66 | 0.68 | 7.95 | 10.30 | 0.25 | 0.22 | 0.26 | 2.56 |
| 1520 | 409.9 | 32.073 | 0.04 | 0.22 | 0.80 | 0.74 | 0.87 | 0.64 | 0.68 | 17.99 | 15.76 | 0.08 | 0.09 | 0.12 | 3.60 |
| 1560 | 407.8 | 32.033 | 0.15 | 0.15 | 0.83 | 0.77 | 0.88 | 0.68 | 0.70 | 53.45 | 26.67 | 0.19 | 0.17 | 0.15 | 5.08 |
| 1600 | 436.3 | 31.706 | 0.09 | 0.23 | 0.77 | 0.71 | 0.87 | 0.63 | 0.66 | 33.60 | 14.75 | 0.11 | 0.13 | 0.12 | 3.27 |
| 1640 | 455.7 | 32.370 | 0.09 | 0.12 | 0.79 | 0.73 | 0.86 | 0.63 | 0.66 | 55.15 | 24.00 | 0.12 | 0.13 | 0.11 | 5.88 |
| 1680 | 457.4 | 32.028 | 0.06 | 0.20 | 0.74 | 0.68 | 0.85 | 0.61 | 0.63 | 35.46 | 17.66 | 0.12 | 0.14 | 0.12 | 2.22 |
| 1720 | 516.1 | 32.464 | 0.05 | 0.14 | 0.62 | 0.55 | 0.80 | 0.51 | 0.52 | 35.77 | 22.63 | 0.37 | 0.28 | 0.23 | 5.13 |
| 1760 | 577.9 | 32.952 | 0.01 | 0.11 | 0.42 | 0.35 | 0.64 | 0.39 | 0.35 | 30.10 | 11.14 | 1.82 | 1.64 | 0.92 | 4.60 |
| 1800 | 629.2 | 33.884 | 0.05 | 0.21 | 0.21 | 0.12 | 0.54 | 0.26 | 0.17 | 23.24 | 12.67 | 3.66 | 4.05 | 1.67 | 5.82 |
| 1840 | 666.7 | 33.702 | 0.02 | 0.12 | 0.08 | 0.02 | 0.16 | 0.07 | 0.05 | 38.65 | 14.25 | 7.56 | 10.24 | 6.89 | 7.46 |
| 1880 | 701.7 | 33.102 | 0.04 | 0.10 | -0.01 | 0.00 | 0.11 | 0.06 | 0.02 | 53.81 | 15.90 | 9.88 | 10.75 | 6.92 | 10.25 |
| 1920 | 747.0 | 32.048 | 0.01 | 0.07 | 0.00 | -0.01 | 0.08 | 0.03 | 0.01 | 73.80 | 15.76 | 14.61 | 12.15 | 7.17 | 12.40 |
| 1960 | 773.6 | 31.996 | -0.01 | -0.02 | -0.01 | -0.01 | 0.07 | 0.01 | 0.00 | 60.86 | 29.10 | 25.99 | 16.00 | 10.57 | 15.00 |
| 2000 | 752.8 | 31.239 | 0.00 | 0.00 | 0.00 | 0.02 | 0.10 | 0.01 | 0.02 | 35.41 | 16.80 | 19.82 | 17.91 | 11.91 | 13.75 |

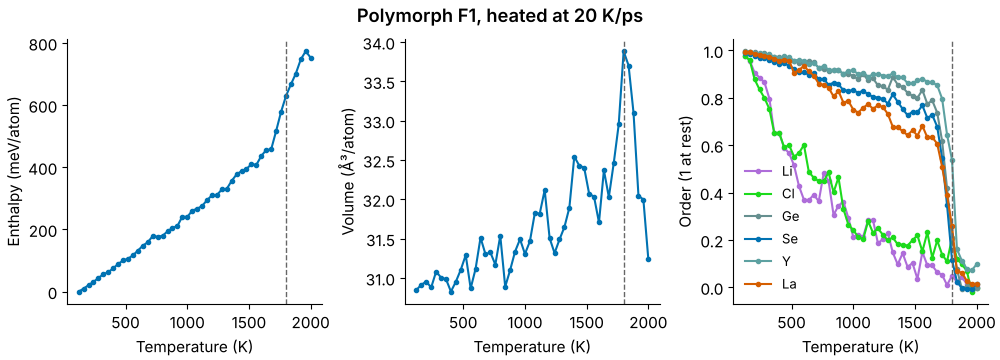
The enthalpy (from the first point), volume and each element's order as polymorph F1 is heated at 20 K/ps in the learned potential. The dashed line, at 1800 K, is where the order's mean over the atoms falls under 0.25 for good.

Heated at 20 K/ps, the crystal lost its order at about 1800 K and flowed from there. A perfect crystal with no surface superheats at this rate, so it would melt below where it flowed.

Another run, with the order's mean over the atoms, and the least move among the elements:

| T (K) | Enthalpy (meV/atom) | V (Å³/atom) | Mean order | Move |
| --- | --- | --- | --- | --- |
| 120 | 0.0 | 30.756 | 0.99 | 0.00 |
| 160 | 9.8 | 30.791 | 0.98 | 0.00 |
| 200 | 19.7 | 30.761 | 0.98 | 0.00 |
| 240 | 31.8 | 30.779 | 0.97 | 0.00 |
| 280 | 41.3 | 30.856 | 0.96 | 0.00 |
| 320 | 55.4 | 30.883 | 0.94 | 0.01 |
| 360 | 66.3 | 30.911 | 0.95 | 0.00 |
| 400 | 76.0 | 30.966 | 0.94 | 0.00 |
| 440 | 83.7 | 31.163 | 0.92 | 0.01 |
| 480 | 96.2 | 30.784 | 0.88 | 0.02 |
| 520 | 104.6 | 30.672 | 0.87 | 0.02 |
| 560 | 122.6 | 31.220 | 0.87 | 0.01 |
| 600 | 135.3 | 30.930 | 0.85 | 0.01 |
| 640 | 142.6 | 30.821 | 0.85 | 0.01 |
| 680 | 152.0 | 31.056 | 0.85 | 0.04 |
| 720 | 170.4 | 31.378 | 0.82 | 0.01 |
| 760 | 172.4 | 31.343 | 0.81 | 0.03 |
| 800 | 184.4 | 31.304 | 0.79 | 0.04 |
| 840 | 187.4 | 31.341 | 0.81 | 0.02 |
| 880 | 201.2 | 31.179 | 0.80 | 0.02 |
| 920 | 215.8 | 31.340 | 0.81 | 0.03 |
| 960 | 230.7 | 31.504 | 0.77 | 0.02 |
| 1000 | 251.5 | 31.124 | 0.76 | 0.08 |
| 1040 | 261.3 | 31.576 | 0.78 | 0.12 |
| 1080 | 277.3 | 31.790 | 0.76 | 0.05 |
| 1120 | 279.0 | 31.351 | 0.73 | 0.06 |
| 1160 | 292.6 | 31.813 | 0.74 | 0.08 |
| 1200 | 310.4 | 32.605 | 0.77 | 0.05 |
| 1240 | 319.2 | 32.023 | 0.76 | 0.05 |
| 1280 | 342.0 | 32.007 | 0.73 | 0.05 |
| 1320 | 336.4 | 32.152 | 0.73 | 0.06 |
| 1360 | 359.9 | 32.062 | 0.72 | 0.03 |
| 1400 | 369.1 | 31.860 | 0.73 | 0.06 |
| 1440 | 372.1 | 32.138 | 0.72 | 0.06 |
| 1480 | 388.6 | 31.430 | 0.70 | 0.07 |
| 1520 | 400.5 | 31.924 | 0.69 | 0.04 |
| 1560 | 411.1 | 32.118 | 0.69 | 0.18 |
| 1600 | 429.1 | 31.359 | 0.63 | 0.22 |
| 1640 | 446.2 | 32.140 | 0.66 | 0.21 |
| 1680 | 488.1 | 32.942 | 0.60 | 0.28 |
| 1720 | 528.9 | 32.591 | 0.48 | 0.50 |
| 1760 | 605.0 | 31.930 | 0.18 | 2.53 |
| 1800 | 641.0 | 30.688 | 0.08 | 5.17 |
| 1840 | 690.7 | 30.932 | 0.01 | 6.86 |
| 1880 | 717.9 | 31.767 | 0.01 | 10.83 |
| 1920 | 724.1 | 31.715 | 0.00 | 10.78 |
| 1960 | 779.2 | 32.308 | 0.01 | 7.82 |

Another run, with the order's mean over the atoms, and the least move among the elements:

| T (K) | Enthalpy (meV/atom) | V (Å³/atom) | Mean order | Move |
| --- | --- | --- | --- | --- |
| 120 | 0.0 | 30.793 | 0.99 | 0.00 |
| 160 | 10.7 | 30.767 | 0.98 | 0.00 |
| 200 | 21.7 | 30.706 | 0.98 | 0.00 |
| 240 | 31.4 | 30.751 | 0.97 | 0.00 |
| 280 | 40.5 | 30.845 | 0.96 | 0.00 |
| 320 | 54.7 | 30.821 | 0.95 | 0.00 |
| 360 | 61.4 | 30.885 | 0.94 | 0.01 |
| 400 | 77.1 | 30.825 | 0.94 | 0.00 |
| 440 | 85.1 | 30.914 | 0.94 | 0.01 |
| 480 | 102.7 | 31.057 | 0.87 | 0.04 |
| 520 | 105.8 | 30.804 | 0.85 | 0.03 |
| 560 | 121.7 | 30.938 | 0.85 | 0.01 |
| 600 | 126.2 | 30.859 | 0.82 | 0.01 |
| 640 | 141.5 | 30.943 | 0.85 | 0.03 |
| 680 | 154.8 | 31.165 | 0.87 | 0.02 |
| 720 | 163.0 | 31.305 | 0.83 | 0.08 |
| 760 | 173.4 | 31.782 | 0.83 | 0.05 |
| 800 | 197.0 | 31.373 | 0.82 | 0.04 |
| 840 | 205.1 | 31.254 | 0.81 | 0.01 |
| 880 | 212.5 | 31.517 | 0.81 | 0.04 |
| 920 | 221.8 | 31.293 | 0.79 | 0.02 |
| 960 | 237.0 | 31.559 | 0.79 | 0.06 |
| 1000 | 236.0 | 31.874 | 0.77 | 0.02 |
| 1040 | 243.2 | 31.302 | 0.78 | 0.03 |
| 1080 | 263.8 | 31.457 | 0.79 | 0.06 |
| 1120 | 281.9 | 31.892 | 0.77 | 0.10 |
| 1160 | 290.8 | 31.413 | 0.74 | 0.08 |
| 1200 | 303.8 | 31.613 | 0.77 | 0.09 |
| 1240 | 327.0 | 31.850 | 0.69 | 0.07 |
| 1280 | 344.7 | 31.765 | 0.73 | 0.05 |
| 1320 | 342.7 | 32.029 | 0.71 | 0.06 |
| 1360 | 346.5 | 32.219 | 0.74 | 0.07 |
| 1400 | 371.2 | 32.235 | 0.73 | 0.10 |
| 1440 | 382.6 | 31.901 | 0.69 | 0.10 |
| 1480 | 405.9 | 31.430 | 0.68 | 0.12 |
| 1520 | 419.9 | 31.959 | 0.66 | 0.21 |
| 1560 | 423.5 | 31.591 | 0.70 | 0.09 |
| 1600 | 442.6 | 31.305 | 0.65 | 0.19 |
| 1640 | 445.2 | 31.948 | 0.64 | 0.13 |
| 1680 | 458.3 | 31.934 | 0.64 | 0.13 |
| 1720 | 499.4 | 32.290 | 0.58 | 0.35 |
| 1760 | 545.8 | 33.197 | 0.45 | 0.55 |
| 1800 | 593.6 | 33.248 | 0.34 | 1.04 |
| 1840 | 639.6 | 32.828 | 0.16 | 4.44 |
| 1880 | 683.3 | 32.511 | 0.04 | 5.41 |
| 1920 | 719.2 | 31.581 | -0.01 | 6.65 |
| 1960 | 747.3 | 31.559 | 0.01 | 8.49 |
| 2000 | 808.7 | 32.951 | -0.01 | 8.40 |
| 2040 | 840.7 | 32.637 | 0.00 | 10.79 |

Read in the same way, the runs give:

| Run | Order lost (K) | Flows (K) |
| --- | --- | --- |
| 1 | 1800 | 1800 |
| 2 | 1760 | 1760 |
| 3 | 1840 | 1840 |

Over 3 independent heating runs the order was lost at 1800 ± 23 K. That error is the runs' scatter, and leaves out the potential's own. It is the standard error of the mean, or half the step between rows if that is larger.

### The crystal beside its own melt

A second copy of the box was melted, and cooled to 1280 K. That melt and the crystal were each followed there for 8 ps at zero pressure. The enthalpy is from the crystal at rest. Errors are from five blocks, and are doubled, since blocks so short are correlated.

|  | Enthalpy (meV/atom) | V (Å³/atom) |
| --- | --- | --- |
| Crystal | 362.7 ± 11.0 | 31.947 ± 0.176 |
| Melt | 505.5 ± 7.7 | 29.745 ± 0.345 |

So the heat of melting at that temperature is 505.5 − 362.7 = 143 ± 13 meV per atom, and the volume changes by 29.745/31.947 − 1 = -7%. A melt that is thick at that temperature may not have had time to settle, which those errors leave out.

A surface takes away the barrier to melting, so such a melt was stacked on a slab of the crystal 30.7 Å thick, cut across the c axis where that leaves the least dipole. That gave 768 atoms, 46.1 Å long, with two interfaces of 524 Å². Copies settled for 4 ps at each temperature and then ran for 40 ps at zero pressure. Melting takes up heat and freezing gives it out, so the enthalpy shows which side grows. The table has it in meV per atom, from the mean of each run's first three values.

| Time (ps) | 1030 K | 1160 K | 1290 K | 1420 K | 1550 K | 1670 K |
| --- | --- | --- | --- | --- | --- | --- |
| 1 | 1.2 | 4.0 | -7.1 | -8.1 | 3.5 | -23.1 |
| 3 | -1.0 | -1.6 | 1.3 | 1.9 | 3.2 | 5.5 |
| 5 | -0.2 | -2.3 | 5.8 | 6.2 | -6.7 | 17.6 |
| 7 | -8.7 | -2.5 | 4.5 | 16.1 | 7.6 | 13.8 |
| 9 | -0.9 | -9.3 | -2.3 | 21.9 | 18.3 | 20.6 |
| 11 | -12.9 | -11.3 | 1.8 | 8.1 | 25.0 | 24.8 |
| 13 | -15.9 | -6.8 | -1.8 | 19.2 | 42.0 | 39.4 |
| 15 | -10.5 | -13.5 | 10.6 | 25.2 | 50.9 | 39.8 |
| 17 | -7.0 | -10.9 | -3.5 | 16.1 | 56.5 | 36.6 |
| 19 | -10.5 | -11.3 | 3.2 | 26.4 | 56.0 | 39.5 |
| 21 | -11.3 | -10.2 | 1.7 | 28.3 | 67.3 | 30.8 |
| 23 | -15.6 | -11.8 | -1.4 | 27.9 | 65.4 | 35.4 |
| 25 | -14.9 | -22.4 | 5.0 | 41.9 | 72.4 | 52.4 |
| 27 | -14.3 | -23.0 | 15.4 | 54.4 | 81.3 | 60.5 |
| 29 | -12.7 | -26.3 | 11.6 | 48.7 | 91.6 | 58.2 |
| 31 | -10.5 | -21.6 | 24.5 | 42.6 | 90.4 | 60.5 |
| 33 | -18.4 | -16.2 | 14.3 | 43.0 | 89.5 | 55.0 |
| 35 | -19.1 | -10.8 | 11.9 | 52.6 | 88.0 | 45.9 |
| 37 | -18.8 | -16.7 | 8.5 | 64.8 | 92.4 | 53.8 |
| 39 | -16.9 | -21.5 | 6.3 | 63.9 | 90.6 | 51.1 |

The mean of the last three values, over the heat of melting of 143 meV per atom, is the run's rise, which is about the share of the box that melted between those times. It misses what melted sooner, so it can be small in a hot run whose slab has gone. Its error is from the scatter between successive values, taken 1.6 times since they are correlated. The table also gives the share of each element's atoms in the slab that ended within 1.5 Å of where they began, and the share of the melt's atoms within 0.7 Å of the crystal's lattice, carried on beyond its faces, at the start and at the end. A run melts if its rise is over 6% and over twice its error. If instead no element kept 30% of its places, its slab counts as gone, by melting while it settled, provided that a colder run melted. Otherwise it has only left its places, as sliding would do too. It grows if half the melt ends on the lattice, or if the enthalpy fell by 6% and the share on the lattice rose by 10 points, since a cold melt also gives out heat by relaxing.

| T (K) | Rise (%) | Li kept (%) | Cl kept (%) | Ge kept (%) | Se kept (%) | Y kept (%) | La kept (%) | Melt on the lattice (%) | Verdict |
| --- | --- | --- | --- | --- | --- | --- | --- | --- | --- |
| 1030 | -13 ± 3 | 12 | 6 | 94 | 95 | 91 | 75 | 3 to 3 | steady |
| 1160 | -11 ± 3 | 3 | 9 | 90 | 91 | 94 | 72 | 3 to 1 | steady |
| 1290 | 6 ± 5 | 0 | 3 | 65 | 64 | 69 | 41 | 1 to 1 | steady |
| 1420 | 42 ± 5 | 0 | 0 | 11 | 8 | 3 | 12 | 3 to 4 | melts |
| 1550 | 63 ± 4 | 0 | 0 | 2 | 2 | 0 | 0 | 1 to 0 | melts |
| 1670 | 35 ± 6 | 0 | 0 | 0 | 1 | 0 | 0 | 2 to 0 | melts |

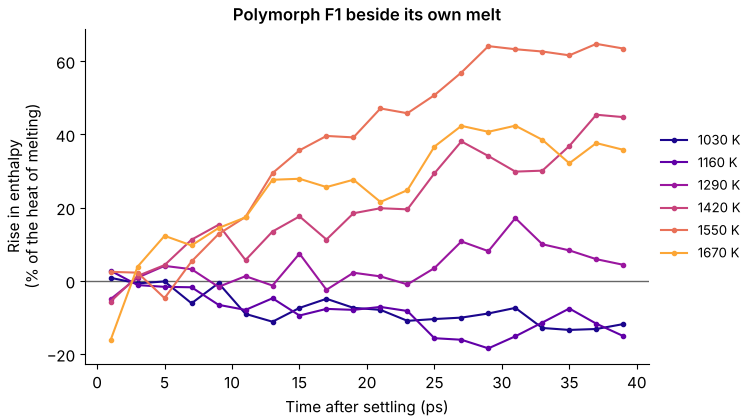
The enthalpy of a box of polymorph F1 and its melt against time, at 6 temperatures, from each run's start and as a share of the heat of melting. A rising line is melting, and a falling one is growth or a relaxing melt. A level line is a slab that neither melts nor grows, or one that has already gone.

Beside its own melt it melted from 1420 K, and at 1290 K did not clearly melt in 40 ps. It was never seen to grow, so the melting point may be well below 1420 K, and below runs in which the slab stood. A complex crystal grows far more slowly than it melts, and a slab this thin can melt a little below the bulk. This is melting to a liquid of the same composition, and a real sample may first split into other compounds, which takes longer than any of these runs.

### Runs at fixed temperatures

Independent runs began from the crystal at rest. Each settled for 10 ps and was measured for 20 ps at zero pressure, and then ran for 20 ps in its mean cell with a weak thermostat, so that the vibrations are undisturbed. The temperatures were chosen from the runs above. The enthalpy is measured from the crystal at rest, and errors are from five blocks.

| T set (K) | T found (K) | Enthalpy (meV/atom) | V (Å³/atom) | a (Å) | b (Å) | c (Å) | α (°) | β (°) | γ (°) |
| --- | --- | --- | --- | --- | --- | --- | --- | --- | --- |
| 300 | 291 | 77.2 ± 0.9 | 30.955 ± 0.043 | 12.114 ± 0.030 | 12.259 ± 0.010 | 15.211 ± 0.013 | 90.01 ± 0.14 | 90.15 ± 0.14 | 118.70 ± 0.14 |
| 525 | 518 | 140.5 ± 1.0 | 30.869 ± 0.081 | 12.256 ± 0.025 | 12.219 ± 0.034 | 15.236 ± 0.013 | 90.10 ± 0.11 | 90.16 ± 0.12 | 120.01 ± 0.14 |
| 750 | 739 | 202.4 ± 2.0 | 31.122 ± 0.172 | 12.255 ± 0.040 | 12.227 ± 0.059 | 15.332 ± 0.010 | 89.85 ± 0.17 | 90.03 ± 0.19 | 119.86 ± 0.26 |
| 950 | 930 | 258.5 ± 1.9 | 31.479 ± 0.047 | 12.269 ± 0.034 | 12.253 ± 0.011 | 15.355 ± 0.025 | 90.06 ± 0.26 | 89.97 ± 0.22 | 119.18 ± 0.35 |
| 1175 | 1146 | 322.9 ± 3.4 | 31.353 ± 0.130 | 12.238 ± 0.040 | 12.291 ± 0.029 | 15.402 ± 0.024 | 90.58 ± 0.20 | 90.64 ± 0.17 | 119.94 ± 0.18 |

A run that is still changing shows a drift. These are successive tenths of each measured stretch, as the enthalpy in meV per atom and V in Å³ per atom.

| Tenth | 300 K | 525 K | 750 K | 950 K | 1175 K |
| --- | --- | --- | --- | --- | --- |
| 1 | 81.1, 31.177 | 145.6, 30.930 | 212.0, 30.958 | 247.9, 31.435 | 323.9, 31.092 |
| 2 | 77.6, 31.036 | 139.0, 30.891 | 202.0, 31.170 | 257.8, 31.332 | 326.1, 30.975 |
| 3 | 79.8, 30.922 | 140.7, 30.977 | 194.7, 31.106 | 265.7, 31.329 | 324.4, 31.093 |
| 4 | 76.1, 30.856 | 142.3, 30.868 | 198.8, 31.088 | 255.6, 31.557 | 312.6, 31.091 |
| 5 | 75.2, 31.086 | 139.3, 30.920 | 208.6, 30.752 | 252.6, 31.980 | 303.7, 31.536 |
| 6 | 73.1, 30.874 | 144.9, 31.268 | 199.6, 30.825 | 259.0, 31.320 | 320.4, 31.695 |
| 7 | 74.3, 30.782 | 138.1, 30.938 | 199.5, 30.709 | 260.0, 31.406 | 323.6, 31.498 |
| 8 | 78.1, 30.945 | 136.2, 30.707 | 198.1, 31.062 | 259.7, 31.602 | 334.7, 31.836 |
| 9 | 75.3, 30.832 | 140.0, 30.631 | 201.2, 31.718 | 260.5, 31.347 | 333.1, 31.395 |
| 10 | 81.1, 31.046 | 138.8, 30.566 | 209.9, 31.828 | 266.5, 31.477 | 326.3, 31.319 |

Straight lines were put through the runs at 300 and 525 K. They take the two coldest runs, and further ones for as long as the framework stands, no element diffuses and the relaxed frame stays within 3 meV per atom of the coldest's (below). A line's slope is Σ (T − T̄) y / Σ (T − T̄)², where T is the temperature found and Σ (T − T̄)² = 25764 K². With y = ln V, the volume's expansion is -0.316/25764 = -12 ± 13 × 10⁻⁶/K. The same for a, b and c gives 51 ± 14, -15 ± 13 and 7 ± 5 × 10⁻⁶/K. With y the enthalpy in meV, the heat capacity is 7187/25764 = 0.2789 meV/K per atom, or 3.24 ± 0.07 k. The errors are from the blocks' errors, or from the points' scatter about the line where that is larger. These are means over that range with classical nuclei, and a classical harmonic crystal has exactly 3 k. Here Li's order falls from 0.83 to 0.40 and the frame from 525 K relaxes to 3.3 meV per atom above that from 300 K, so the slopes need not be those of the undisturbed crystal at 300 K.

### Whether it survives

The last frame of each run was relaxed at 0 K, cell and all. A crystal that only vibrated returns to its starting energy, one that gathered defects ends above it, and an end below it is a lower structure or distortion that this box can hold. The framework counts as standing if the order's mean over the atoms is over 0.2 and some element's is over 0.3.

| T (K) | Li order | Cl order | Ge order | Se order | Y order | La order | Mean order | Relaxed energy (meV/atom) | Relaxed V (Å³/atom) | Atoms off their sites |
| --- | --- | --- | --- | --- | --- | --- | --- | --- | --- | --- |
| 300 | 0.83 | 0.84 | 0.98 | 0.96 | 0.98 | 0.98 | 0.95 | 0.0 | 30.704 | 0 |
| 525 | 0.40 | 0.51 | 0.92 | 0.87 | 0.92 | 0.84 | 0.83 | 3.3 | 30.370 | 10 Li, 6 Cl, 5 Se, 7 Y, 2 La |
| 750 | 0.34 | 0.40 | 0.91 | 0.86 | 0.92 | 0.83 | 0.81 | 6.0 | 30.339 | 13 Li, 10 Cl, 1 La |
| 950 | 0.24 | 0.27 | 0.89 | 0.83 | 0.91 | 0.78 | 0.77 | 5.6 | 30.275 | 10 Li, 11 Cl, 3 Se, 1 Y, 4 La |
| 1175 | 0.11 | 0.18 | 0.87 | 0.81 | 0.91 | 0.72 | 0.74 | 15.4 | 30.272 | 15 Li, 15 Cl, 3 Se, 2 Y, 4 La |

The framework stood for 50 ps at 300, 525, 750, 950 and 1175 K. Relaxed at 0 K, the last frame from 300 K returned to the starting structure. That from 1175 K ended 15.4 meV per atom above the starting structure, with 39 atoms more than 0.7 Å from any starting site of their element, and 525, 750 and 950 K gave a higher state too. Li diffused through the standing framework at 750, 950 and 1175 K, with D = 8.1 × 10⁻⁵ cm²/s at 1175 K. Most Li atoms were at some time over 1 Å from their first site at 300 and 525 K, though no D was resolved. Wide swings, groups that turn or tilt, and a few hops can each do that. Cl diffused through the standing framework at 1175 K, with D = 3.6 × 10⁻⁵ cm²/s at 1175 K. Cl changed place at 750 and 950 K without travelling far, whether by hops, by groups that turn or by a part that slid. Most Cl atoms were at some time over 1 Å from their first site at 300 and 525 K, though no D was resolved. Wide swings, groups that turn or tilt, and a few hops can each do that.

### Thermal motion

The atoms' paths were followed over the last 40 ps of each run.

The mean squared displacement of Li, in Å²:

| Time (ps) | 300 K | 525 K | 750 K | 950 K | 1175 K |
| --- | --- | --- | --- | --- | --- |
| 0.05 | 0.155 | 0.286 | 0.414 | 0.540 | 0.701 |
| 0.10 | 0.219 | 0.521 | 0.808 | 1.146 | 1.648 |
| 0.15 | 0.304 | 0.710 | 1.130 | 1.646 | 2.473 |
| 0.25 | 0.415 | 0.967 | 1.581 | 2.446 | 3.767 |
| 0.45 | 0.554 | 1.297 | 2.206 | 3.720 | 5.811 |
| 0.75 | 0.625 | 1.611 | 2.881 | 5.190 | 8.146 |
| 1.35 | 0.687 | 1.938 | 3.919 | 7.290 | 12.104 |
| 2.30 | 0.849 | 2.477 | 5.364 | 9.404 | 17.274 |
| 4.00 | 0.928 | 3.283 | 7.592 | 12.312 | 25.151 |
| 6.00 | 0.900 | 3.971 | 9.506 | 15.296 | 34.491 |
| 8.00 | 1.008 | 4.817 | 11.939 | 17.977 | 43.243 |
| 10.00 | 1.037 | 5.553 | 13.686 | 19.706 | 51.730 |
| 12.00 | 0.935 | 5.938 | 15.108 | 22.876 | 62.678 |
| 14.00 | 1.005 | 6.999 | 16.131 | 24.396 | 72.818 |
| 16.00 | 0.928 | 7.309 | 17.222 | 25.926 | 84.306 |

The mean squared displacement of Cl, in Å²:

| Time (ps) | 300 K | 525 K | 750 K | 950 K | 1175 K |
| --- | --- | --- | --- | --- | --- |
| 0.05 | 0.044 | 0.076 | 0.106 | 0.140 | 0.178 |
| 0.10 | 0.115 | 0.209 | 0.295 | 0.403 | 0.530 |
| 0.15 | 0.173 | 0.335 | 0.482 | 0.676 | 0.927 |
| 0.25 | 0.284 | 0.569 | 0.825 | 1.206 | 1.693 |
| 0.45 | 0.435 | 0.870 | 1.322 | 2.097 | 2.876 |
| 0.75 | 0.474 | 1.149 | 1.850 | 3.276 | 4.279 |
| 1.35 | 0.481 | 1.450 | 2.550 | 5.171 | 6.694 |
| 2.30 | 0.604 | 1.822 | 3.640 | 7.090 | 9.957 |
| 4.00 | 0.668 | 2.470 | 5.224 | 9.881 | 15.711 |
| 6.00 | 0.692 | 3.027 | 6.849 | 13.516 | 21.871 |
| 8.00 | 0.775 | 3.637 | 8.092 | 16.199 | 26.571 |
| 10.00 | 0.747 | 4.261 | 9.350 | 18.528 | 30.823 |
| 12.00 | 0.686 | 5.121 | 10.561 | 20.695 | 34.931 |
| 14.00 | 0.686 | 5.995 | 12.293 | 22.419 | 38.174 |
| 16.00 | 0.663 | 6.262 | 13.458 | 23.466 | 41.981 |

The mean squared displacement of Ge, in Å²:

| Time (ps) | 300 K | 525 K | 750 K | 950 K | 1175 K |
| --- | --- | --- | --- | --- | --- |
| 0.05 | 0.018 | 0.032 | 0.046 | 0.059 | 0.071 |
| 0.10 | 0.035 | 0.063 | 0.092 | 0.120 | 0.149 |
| 0.15 | 0.055 | 0.101 | 0.144 | 0.187 | 0.232 |
| 0.25 | 0.071 | 0.132 | 0.189 | 0.254 | 0.316 |
| 0.45 | 0.069 | 0.139 | 0.189 | 0.262 | 0.323 |
| 0.75 | 0.078 | 0.157 | 0.212 | 0.289 | 0.343 |
| 1.35 | 0.073 | 0.167 | 0.217 | 0.317 | 0.377 |
| 2.30 | 0.064 | 0.161 | 0.220 | 0.314 | 0.372 |
| 4.00 | 0.070 | 0.160 | 0.228 | 0.325 | 0.369 |
| 6.00 | 0.071 | 0.156 | 0.227 | 0.319 | 0.365 |
| 8.00 | 0.072 | 0.149 | 0.222 | 0.347 | 0.369 |
| 10.00 | 0.069 | 0.162 | 0.230 | 0.321 | 0.352 |
| 12.00 | 0.066 | 0.171 | 0.234 | 0.331 | 0.391 |
| 14.00 | 0.070 | 0.152 | 0.233 | 0.332 | 0.360 |
| 16.00 | 0.071 | 0.155 | 0.242 | 0.345 | 0.370 |

The mean squared displacement of Se, in Å²:

| Time (ps) | 300 K | 525 K | 750 K | 950 K | 1175 K |
| --- | --- | --- | --- | --- | --- |
| 0.05 | 0.019 | 0.035 | 0.050 | 0.063 | 0.078 |
| 0.10 | 0.051 | 0.094 | 0.133 | 0.169 | 0.211 |
| 0.15 | 0.074 | 0.136 | 0.195 | 0.247 | 0.313 |
| 0.25 | 0.096 | 0.181 | 0.257 | 0.331 | 0.419 |
| 0.45 | 0.101 | 0.212 | 0.290 | 0.380 | 0.468 |
| 0.75 | 0.104 | 0.224 | 0.300 | 0.388 | 0.467 |
| 1.35 | 0.100 | 0.232 | 0.308 | 0.417 | 0.499 |
| 2.30 | 0.090 | 0.228 | 0.312 | 0.414 | 0.495 |
| 4.00 | 0.098 | 0.227 | 0.316 | 0.433 | 0.495 |
| 6.00 | 0.099 | 0.221 | 0.322 | 0.427 | 0.491 |
| 8.00 | 0.097 | 0.220 | 0.306 | 0.454 | 0.497 |
| 10.00 | 0.096 | 0.231 | 0.327 | 0.418 | 0.490 |
| 12.00 | 0.096 | 0.240 | 0.332 | 0.436 | 0.505 |
| 14.00 | 0.094 | 0.222 | 0.320 | 0.430 | 0.495 |
| 16.00 | 0.100 | 0.229 | 0.338 | 0.464 | 0.500 |

The mean squared displacement of Y, in Å²:

| Time (ps) | 300 K | 525 K | 750 K | 950 K | 1175 K |
| --- | --- | --- | --- | --- | --- |
| 0.05 | 0.017 | 0.032 | 0.045 | 0.055 | 0.069 |
| 0.10 | 0.043 | 0.082 | 0.116 | 0.143 | 0.181 |
| 0.15 | 0.056 | 0.111 | 0.162 | 0.198 | 0.255 |
| 0.25 | 0.090 | 0.181 | 0.257 | 0.308 | 0.391 |
| 0.45 | 0.106 | 0.240 | 0.332 | 0.399 | 0.494 |
| 0.75 | 0.101 | 0.252 | 0.330 | 0.405 | 0.480 |
| 1.35 | 0.100 | 0.272 | 0.350 | 0.454 | 0.521 |
| 2.30 | 0.090 | 0.260 | 0.355 | 0.449 | 0.516 |
| 4.00 | 0.101 | 0.259 | 0.355 | 0.461 | 0.507 |
| 6.00 | 0.103 | 0.258 | 0.370 | 0.481 | 0.530 |
| 8.00 | 0.103 | 0.247 | 0.358 | 0.483 | 0.479 |
| 10.00 | 0.101 | 0.282 | 0.372 | 0.446 | 0.513 |
| 12.00 | 0.091 | 0.260 | 0.380 | 0.458 | 0.547 |
| 14.00 | 0.085 | 0.259 | 0.338 | 0.450 | 0.491 |
| 16.00 | 0.105 | 0.255 | 0.402 | 0.492 | 0.505 |

The mean squared displacement of La, in Å²:

| Time (ps) | 300 K | 525 K | 750 K | 950 K | 1175 K |
| --- | --- | --- | --- | --- | --- |
| 0.05 | 0.012 | 0.022 | 0.030 | 0.039 | 0.048 |
| 0.10 | 0.036 | 0.065 | 0.092 | 0.118 | 0.148 |
| 0.15 | 0.056 | 0.105 | 0.150 | 0.197 | 0.249 |
| 0.25 | 0.087 | 0.176 | 0.251 | 0.340 | 0.426 |
| 0.45 | 0.102 | 0.259 | 0.363 | 0.531 | 0.646 |
| 0.75 | 0.097 | 0.324 | 0.437 | 0.699 | 0.864 |
| 1.35 | 0.101 | 0.374 | 0.502 | 0.907 | 1.176 |
| 2.30 | 0.088 | 0.415 | 0.572 | 1.116 | 1.697 |
| 4.00 | 0.099 | 0.494 | 0.632 | 1.467 | 2.634 |
| 6.00 | 0.096 | 0.564 | 0.794 | 2.058 | 3.487 |
| 8.00 | 0.096 | 0.654 | 0.888 | 2.526 | 4.212 |
| 10.00 | 0.089 | 0.820 | 1.044 | 2.841 | 4.501 |
| 12.00 | 0.094 | 0.935 | 1.167 | 3.241 | 4.733 |
| 14.00 | 0.097 | 1.135 | 1.312 | 3.466 | 4.773 |
| 16.00 | 0.091 | 1.146 | 1.528 | 3.791 | 4.793 |

U is the variance of an atom's position along one direction, for the atoms that kept to one site, with their mean position over each picosecond within 1 Å of it, and B = 8π²U is the thermal factor that diffraction would measure. Their errors are from the scatter among copies of one site, and from how far the run was off its temperature, and are doubled, since the copies don't move independently. The counts and the furthest move compare an atom's mean position in the last picosecond with that in the first, so they leave out vibration and fast turning. D is a sixth of the slope of the mean squared displacement, between a tenth and four tenths of the run. It is resolved if it's over three times its error, from resampling the atoms, and ten atoms went beyond 2 Å, or if it's over twice its error and five went beyond 6 Å. The element then diffuses if two went beyond 6 Å, and otherwise D is an upper limit. Short of that, it changes place if any atom went beyond 2 Å, and strays if over a quarter of its atoms didn't keep to one site. Otherwise it vibrates, off its site if half its atoms ended over 0.5 Å from any.

| T (K) | Element | Atoms | Kept one site | Median from a site (Å) | U (Å²) | B (Å²) | Over 2 Å | Over 6 Å | Furthest (Å) | D (cm²/s) | Verdict |
| --- | --- | --- | --- | --- | --- | --- | --- | --- | --- | --- | --- |
| 300 | Li | 16 | 4 | 0.14 | 0.0824 ± 0.0056 | 6.51 ± 0.44 | 1 | 0 | 2.8 | not resolved | changes place |
| 300 | Cl | 16 | 6 | 0.13 | 0.0587 ± 0.0099 | 4.63 ± 0.78 | 1 | 0 | 2.5 | not resolved | changes place |
| 300 | Ge | 48 | 48 | 0.04 | 0.0116 ± 0.0007 | 0.91 ± 0.06 | 0 | 0 | 0.2 | not resolved | vibrates |
| 300 | Se | 144 | 144 | 0.05 | 0.0161 ± 0.0010 | 1.27 ± 0.08 | 0 | 0 | 0.3 | not resolved | vibrates |
| 300 | Y | 16 | 16 | 0.07 | 0.0163 ± 0.0012 | 1.29 ± 0.09 | 0 | 0 | 0.2 | not resolved | vibrates |
| 300 | La | 16 | 16 | 0.05 | 0.0160 ± 0.0012 | 1.26 ± 0.10 | 0 | 0 | 0.2 | not resolved | vibrates |
| 525 | Li | 16 | 2 | 1.58 | none | none | 7 | 0 | 5.6 | not resolved | changes place |
| 525 | Cl | 16 | 2 | 0.51 | none | none | 8 | 0 | 4.4 | not resolved | changes place |
| 525 | Ge | 48 | 48 | 0.38 | 0.0266 ± 0.0009 | 2.10 ± 0.07 | 0 | 0 | 0.7 | not resolved | vibrates |
| 525 | Se | 144 | 144 | 0.40 | 0.0380 ± 0.0012 | 3.00 ± 0.09 | 0 | 0 | 0.8 | not resolved | vibrates |
| 525 | Y | 16 | 16 | 0.39 | 0.0438 ± 0.0023 | 3.46 ± 0.18 | 0 | 0 | 0.9 | not resolved | vibrates |
| 525 | La | 16 | 13 | 0.46 | 0.0418 ± 0.0020 | 3.30 ± 0.16 | 1 | 0 | 2.4 | not resolved | changes place |
| 750 | Li | 16 | 0 | 1.65 | none | none | 12 | 3 | 7.5 | 1.35e-5 ± 4.49e-6 | diffuses |
| 750 | Cl | 16 | 0 | 0.82 | none | none | 12 | 1 | 6.8 | at most 1.13e-5 ± 1.25e-6 | changes place |
| 750 | Ge | 48 | 48 | 0.16 | 0.0399 ± 0.0014 | 3.15 ± 0.11 | 0 | 0 | 0.7 | not resolved | vibrates |
| 750 | Se | 144 | 144 | 0.26 | 0.0547 ± 0.0017 | 4.32 ± 0.13 | 0 | 0 | 0.7 | not resolved | vibrates |
| 750 | Y | 16 | 16 | 0.34 | 0.0619 ± 0.0024 | 4.89 ± 0.19 | 0 | 0 | 0.7 | not resolved | vibrates |
| 750 | La | 16 | 12 | 0.31 | 0.0560 ± 0.0025 | 4.42 ± 0.20 | 1 | 0 | 4.2 | not resolved | changes place |
| 950 | Li | 16 | 0 | 1.85 | none | none | 10 | 2 | 7.4 | 1.90e-5 ± 4.03e-6 | diffuses |
| 950 | Cl | 16 | 0 | 1.11 | none | none | 14 | 1 | 6.3 | at most 1.88e-5 ± 2.70e-6 | changes place |
| 950 | Ge | 48 | 48 | 0.20 | 0.0545 ± 0.0024 | 4.30 ± 0.19 | 0 | 0 | 0.8 | not resolved | vibrates |
| 950 | Se | 144 | 144 | 0.25 | 0.0713 ± 0.0031 | 5.63 ± 0.24 | 0 | 0 | 0.7 | not resolved | vibrates |
| 950 | Y | 16 | 16 | 0.28 | 0.0771 ± 0.0040 | 6.09 ± 0.32 | 0 | 0 | 0.7 | not resolved | vibrates |
| 950 | La | 16 | 12 | 0.37 | 0.0730 ± 0.0036 | 5.76 ± 0.28 | 2 | 0 | 4.3 | not resolved | changes place |
| 1175 | Li | 16 | 0 | 3.31 | none | none | 13 | 12 | 20.5 | 8.14e-5 ± 2.16e-5 | diffuses |
| 1175 | Cl | 16 | 0 | 3.19 | none | none | 12 | 7 | 15.8 | 3.56e-5 ± 9.77e-6 | diffuses |
| 1175 | Ge | 48 | 48 | 0.29 | 0.0604 ± 0.0033 | 4.77 ± 0.26 | 0 | 0 | 0.8 | not resolved | vibrates |
| 1175 | Se | 144 | 142 | 0.37 | 0.0806 ± 0.0042 | 6.37 ± 0.33 | 0 | 0 | 1.0 | not resolved | vibrates |
| 1175 | Y | 16 | 16 | 0.36 | 0.0853 ± 0.0045 | 6.74 ± 0.36 | 0 | 0 | 0.8 | not resolved | vibrates |
| 1175 | La | 16 | 12 | 0.48 | 0.0796 ± 0.0048 | 6.28 ± 0.38 | 3 | 1 | 9.1 | not resolved | changes place |

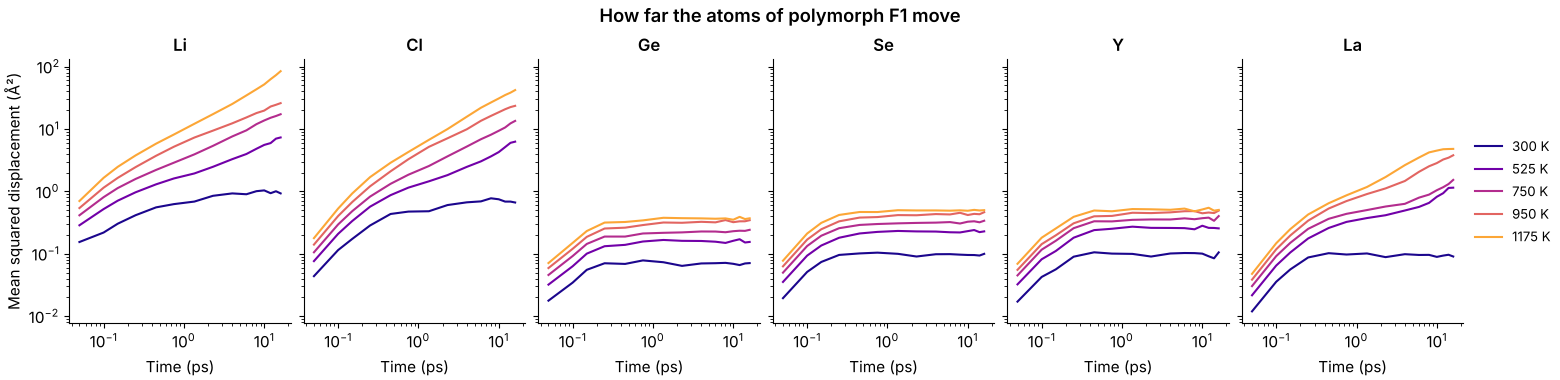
Each element's mean squared displacement against time in polymorph F1, with no defects put in. A level line is bounded motion, such as vibration or a group's turning, and one that keeps rising is hopping, diffusion or the sliding of layers or chains.

### Radial distributions

g(r) is the density of one element's atoms at a distance r from another's, over their mean density. It was gathered in the mean cell in steps of 0.05 Å, and is printed in steps of 0.1 Å from the first that isn't empty.

At 300 K:

| r (Å) | Li–Li | Li–Cl | Li–Ge | Li–Se | Li–Y | Li–La | Cl–Cl | Cl–Ge | Cl–Se | Cl–Y | Cl–La | Ge–Ge | Ge–Se | Ge–Y | Ge–La | Se–Se | Se–Y | Se–La | Y–Y | Y–La | La–La |
| --- | --- | --- | --- | --- | --- | --- | --- | --- | --- | --- | --- | --- | --- | --- | --- | --- | --- | --- | --- | --- | --- |
| 2.05 | 0 | 1.38 | 0 | 0 | 0 | 0 | 0 | 0 | 0 | 0 | 0 | 0 | 0 | 0 | 0 | 0 | 0 | 0 | 0 | 0 | 0 |
| 2.15 | 0 | 14.71 | 0 | 0 | 0 | 0 | 0 | 0 | 0 | 0 | 0 | 0 | 0.06 | 0 | 0 | 0 | 0 | 0 | 0 | 0 | 0 |
| 2.25 | 0 | 44.96 | 0 | 0.01 | 0 | 0 | 0 | 0 | 0 | 0 | 0 | 0 | 6.02 | 0 | 0 | 0 | 0 | 0 | 0 | 0 | 0 |
| 2.35 | 0 | 40.63 | 0 | 0.06 | 0 | 0 | 0 | 0 | 0 | 0 | 0 | 0 | 13.26 | 0 | 0 | 0 | 0 | 0 | 0 | 0 | 0 |
| 2.45 | 0 | 24.69 | 0 | 0.35 | 0 | 0 | 0 | 0 | 0 | 0 | 0 | 0 | 9.33 | 0 | 0 | 0 | 0 | 0 | 0 | 0 | 0 |
| 2.55 | 0.30 | 11.26 | 0 | 1.09 | 0 | 0 | 0 | 0 | 0 | 0 | 0.22 | 0 | 2.18 | 0 | 0 | 0 | 0 | 0 | 0 | 0 | 0 |
| 2.65 | 0.70 | 6.83 | 0 | 2.24 | 0 | 0 | 0 | 0 | 0 | 0 | 4.58 | 0 | 0.14 | 0 | 0 | 0 | 0.12 | 0 | 0 | 0 | 0 |
| 2.75 | 3.10 | 2.61 | 0 | 1.79 | 0 | 0 | 0 | 0 | 0 | 0 | 17.34 | 0 | 0 | 0 | 0 | 0 | 2.95 | 0.02 | 0 | 0 | 0 |
| 2.85 | 6.76 | 2.24 | 0 | 1.55 | 0 | 0 | 0 | 0 | 0.01 | 0 | 12.99 | 0 | 0 | 0 | 0 | 0 | 11.72 | 0.63 | 0 | 0 | 0 |
| 2.95 | 9.82 | 1.48 | 0 | 0.92 | 0 | 0 | 0 | 0 | 0.03 | 0 | 2.63 | 0 | 0 | 0 | 0 | 0 | 11.77 | 5.57 | 0 | 0 | 0 |
| 3.05 | 9.08 | 0.95 | 0.05 | 0.82 | 0 | 0 | 0 | 0 | 0.12 | 0 | 0.32 | 0 | 0 | 0 | 0 | 0 | 4.53 | 9.93 | 0 | 0 | 0 |
| 3.15 | 8.15 | 1.00 | 0.13 | 0.53 | 0 | 0 | 0.59 | 0 | 0.25 | 0 | 0 | 0 | 0 | 0 | 0 | 0.05 | 1.79 | 6.90 | 0 | 0 | 0 |
| 3.25 | 8.12 | 0.47 | 0.50 | 0.46 | 0 | 0.05 | 2.60 | 0 | 0.52 | 0 | 0 | 0 | 0 | 0 | 0 | 0.32 | 1.14 | 3.29 | 0 | 0 | 0 |
| 3.35 | 5.70 | 0.18 | 0.71 | 0.42 | 0 | 0.22 | 9.26 | 0 | 0.90 | 0 | 0 | 0 | 0.01 | 0 | 0.01 | 0.86 | 1.09 | 1.99 | 0 | 0 | 0 |
| 3.45 | 4.40 | 0.21 | 0.72 | 0.34 | 0 | 2.43 | 18.36 | 0 | 1.14 | 0 | 0 | 0.04 | 0.05 | 0 | 0.11 | 1.61 | 0.77 | 1.29 | 0 | 0 | 0 |
| 3.55 | 3.36 | 0.35 | 0.78 | 0.31 | 0 | 4.21 | 23.24 | 0 | 1.61 | 0 | 0 | 0.30 | 0.19 | 0.18 | 0.73 | 2.36 | 0.65 | 0.91 | 0.24 | 0 | 0 |
| 3.65 | 2.67 | 0.34 | 0.75 | 0.38 | 0 | 8.14 | 17.58 | 0 | 1.77 | 0 | 0 | 2.36 | 0.45 | 1.72 | 2.31 | 3.34 | 0.59 | 0.53 | 5.13 | 0 | 0 |
| 3.75 | 1.60 | 0.73 | 1.14 | 0.41 | 0 | 8.23 | 9.62 | 0 | 1.52 | 0 | 0 | 6.31 | 0.82 | 5.75 | 4.90 | 5.01 | 0.56 | 0.37 | 19.90 | 0 | 0.28 |
| 3.85 | 1.40 | 1.36 | 1.64 | 0.42 | 0 | 5.99 | 4.26 | 0.03 | 1.31 | 0 | 0 | 6.12 | 1.30 | 8.27 | 7.33 | 5.62 | 0.51 | 0.34 | 22.04 | 0 | 3.31 |
| 3.95 | 1.33 | 2.05 | 1.64 | 0.44 | 0 | 3.48 | 2.79 | 0.07 | 1.29 | 0 | 0 | 2.62 | 1.43 | 8.46 | 7.92 | 4.49 | 0.43 | 0.29 | 6.48 | 0 | 10.51 |
| 4.05 | 1.14 | 2.76 | 2.06 | 0.46 | 0 | 1.30 | 1.57 | 0.18 | 1.08 | 0 | 0 | 0.40 | 1.01 | 6.99 | 6.31 | 2.58 | 0.34 | 0.27 | 0.48 | 0 | 8.42 |
| 4.15 | 1.15 | 3.25 | 1.50 | 0.74 | 0 | 0.66 | 0.91 | 0.28 | 0.75 | 0 | 0 | 0.03 | 0.79 | 5.99 | 4.07 | 1.15 | 0.50 | 0.27 | 0.06 | 0 | 2.19 |
| 4.25 | 0.49 | 2.08 | 1.53 | 0.70 | 0 | 0.16 | 0.49 | 0.35 | 0.66 | 0 | 0.05 | 0 | 1.07 | 5.70 | 3.34 | 0.45 | 0.49 | 0.34 | 0 | 0 | 0.06 |
| 4.35 | 0.63 | 1.80 | 0.88 | 0.83 | 0 | 0.05 | 0.37 | 0.68 | 0.60 | 0 | 0.16 | 0 | 1.92 | 3.64 | 2.40 | 0.19 | 0.38 | 0.31 | 0 | 0 | 0 |
| 4.45 | 0.50 | 1.62 | 0.68 | 0.87 | 0 | 0.05 | 0.05 | 0.80 | 0.51 | 0 | 0.57 | 0 | 2.36 | 1.54 | 1.26 | 0.12 | 0.32 | 0.31 | 0 | 0.03 | 0 |
| 4.55 | 0.38 | 0.88 | 0.68 | 0.86 | 0 | 0.05 | 0 | 0.90 | 0.50 | 0.02 | 0.88 | 0 | 1.92 | 0.33 | 0.39 | 0.05 | 0.18 | 0.19 | 0 | 0.07 | 0 |
| 4.65 | 0.27 | 0.41 | 0.89 | 0.85 | 0 | 0.07 | 0 | 1.12 | 0.54 | 0.05 | 1.19 | 0 | 0.95 | 0.02 | 0.10 | 0.03 | 0.08 | 0.27 | 0 | 0.82 | 0 |
| 4.75 | 0.31 | 0.35 | 0.75 | 1.04 | 0 | 0.02 | 0 | 1.17 | 0.55 | 0.11 | 1.05 | 0 | 0.28 | 0 | 0 | 0.01 | 0.19 | 0.26 | 0 | 1.09 | 0 |
| 4.85 | 0.37 | 0.17 | 0.82 | 1.05 | 0 | 0.04 | 0 | 1.12 | 0.59 | 0.21 | 0.50 | 0 | 0.06 | 0 | 0 | 0.02 | 0.45 | 0.30 | 0 | 1.05 | 0 |
| 4.95 | 0.20 | 0.32 | 0.65 | 1.07 | 0 | 0.08 | 0 | 1.60 | 0.62 | 0.56 | 0.14 | 0 | 0.03 | 0 | 0 | 0.09 | 0.97 | 0.60 | 0 | 0.56 | 0 |
| 5.05 | 0.16 | 0.42 | 0.63 | 1.19 | 0 | 0.04 | 0 | 1.84 | 0.79 | 0.77 | 0.02 | 0 | 0.08 | 0 | 0 | 0.24 | 1.38 | 0.91 | 0 | 0.40 | 0 |
| 5.15 | 0.07 | 0.41 | 0.53 | 1.20 | 0.02 | 0.19 | 0 | 1.91 | 0.92 | 1.11 | 0 | 0 | 0.31 | 0 | 0.02 | 0.47 | 1.31 | 1.23 | 0 | 0.17 | 0 |
| 5.25 | 0.14 | 0.43 | 0.58 | 1.27 | 0 | 0.09 | 0 | 1.85 | 1.00 | 1.43 | 0 | 0 | 0.77 | 0 | 0.07 | 0.71 | 1.13 | 1.29 | 0 | 0.04 | 0 |
| 5.35 | 0.07 | 0.60 | 0.73 | 1.38 | 0.03 | 0.52 | 0 | 1.56 | 0.94 | 1.60 | 0 | 0 | 1.55 | 0 | 0.17 | 0.94 | 0.72 | 1.03 | 0 | 0 | 0 |
| 5.45 | 0.10 | 0.65 | 0.75 | 1.40 | 0.12 | 0.58 | 0 | 1.20 | 0.93 | 1.47 | 0 | 0 | 2.34 | 0 | 0.34 | 1.10 | 0.59 | 0.70 | 0 | 0 | 0 |
| 5.55 | 0.06 | 0.72 | 0.72 | 1.41 | 0.06 | 0.97 | 0 | 1.08 | 0.85 | 1.41 | 0.02 | 0 | 2.51 | 0 | 0.43 | 1.05 | 0.68 | 0.61 | 0 | 0 | 0 |
| 5.65 | 0.15 | 0.71 | 0.68 | 1.37 | 0.17 | 1.34 | 0 | 1.12 | 0.83 | 1.79 | 0.09 | 0.02 | 1.91 | 0 | 0.46 | 0.94 | 1.11 | 0.79 | 0 | 0.05 | 0 |
| 5.75 | 0.30 | 0.94 | 0.84 | 1.41 | 0.28 | 1.25 | 0 | 1.20 | 0.88 | 1.73 | 0.07 | 0.11 | 1.69 | 0 | 0.28 | 0.74 | 1.65 | 1.22 | 0 | 0.12 | 0 |
| 5.85 | 0.20 | 1.15 | 0.90 | 1.32 | 0.43 | 0.98 | 0 | 1.25 | 0.83 | 1.97 | 0.22 | 0.54 | 1.84 | 0 | 0.22 | 0.66 | 2.06 | 1.84 | 0 | 0.57 | 0.06 |
| 5.95 | 0.20 | 0.85 | 0.69 | 1.42 | 0.78 | 0.75 | 0 | 1.23 | 0.89 | 1.49 | 0.40 | 1.37 | 1.66 | 0 | 0.11 | 0.67 | 2.63 | 2.31 | 0 | 1.11 | 0.64 |

At 525 K:

| r (Å) | Li–Li | Li–Cl | Li–Ge | Li–Se | Li–Y | Li–La | Cl–Cl | Cl–Ge | Cl–Se | Cl–Y | Cl–La | Ge–Ge | Ge–Se | Ge–Y | Ge–La | Se–Se | Se–Y | Se–La | Y–Y | Y–La | La–La |
| --- | --- | --- | --- | --- | --- | --- | --- | --- | --- | --- | --- | --- | --- | --- | --- | --- | --- | --- | --- | --- | --- |
| 1.95 | 0 | 0.38 | 0 | 0 | 0 | 0 | 0 | 0 | 0 | 0 | 0 | 0 | 0 | 0 | 0 | 0 | 0 | 0 | 0 | 0 | 0 |
| 2.05 | 0 | 4.96 | 0 | 0 | 0 | 0 | 0 | 0 | 0 | 0 | 0 | 0 | 0 | 0 | 0 | 0 | 0 | 0 | 0 | 0 | 0 |
| 2.15 | 0 | 17.10 | 0 | 0.01 | 0 | 0 | 0 | 0 | 0 | 0 | 0 | 0 | 0.40 | 0 | 0 | 0 | 0 | 0 | 0 | 0 | 0 |
| 2.25 | 0 | 28.60 | 0 | 0.06 | 0 | 0 | 0 | 0 | 0 | 0 | 0 | 0 | 6.14 | 0 | 0 | 0 | 0 | 0 | 0 | 0 | 0 |
| 2.35 | 0 | 25.66 | 0 | 0.35 | 0 | 0 | 0 | 0 | 0 | 0 | 0 | 0 | 12.51 | 0 | 0 | 0 | 0 | 0 | 0 | 0 | 0 |
| 2.45 | 0 | 16.29 | 0 | 0.99 | 0 | 0 | 0 | 0 | 0 | 0 | 0 | 0 | 8.23 | 0 | 0 | 0 | 0 | 0 | 0 | 0 | 0 |
| 2.55 | 0.15 | 7.81 | 0 | 1.85 | 0 | 0 | 0 | 0 | 0 | 0 | 2.61 | 0 | 2.93 | 0 | 0 | 0 | 0.06 | 0 | 0 | 0 | 0 |
| 2.65 | 0.27 | 3.93 | 0 | 2.20 | 0 | 0 | 0 | 0 | 0 | 0 | 13.23 | 0 | 0.52 | 0 | 0 | 0 | 0.63 | 0 | 0 | 0 | 0 |
| 2.75 | 1.03 | 2.35 | 0 | 2.18 | 0 | 0 | 0 | 0 | 0 | 0 | 14.70 | 0 | 0.06 | 0 | 0 | 0 | 4.42 | 0.17 | 0 | 0 | 0 |
| 2.85 | 0.97 | 0.61 | 0 | 1.72 | 0 | 0 | 0 | 0 | 0 | 0 | 9.17 | 0 | 0 | 0 | 0 | 0 | 9.59 | 1.99 | 0 | 0 | 0 |
| 2.95 | 1.47 | 0.68 | 0.04 | 1.38 | 0 | 0 | 0 | 0 | 0.07 | 0 | 3.17 | 0 | 0 | 0 | 0 | 0 | 9.26 | 5.13 | 0 | 0 | 0 |
| 3.05 | 2.12 | 0.58 | 0.16 | 1.12 | 0 | 0.05 | 0.73 | 0 | 0.19 | 0 | 1.22 | 0 | 0 | 0 | 0 | 0.05 | 5.37 | 7.25 | 0 | 0 | 0 |
| 3.15 | 2.19 | 0.64 | 0.23 | 0.89 | 0 | 0.05 | 2.06 | 0 | 0.37 | 0 | 0.34 | 0 | 0 | 0 | 0 | 0.17 | 2.40 | 5.71 | 0 | 0 | 0 |
| 3.25 | 2.80 | 0.32 | 0.59 | 0.72 | 0 | 0.32 | 6.20 | 0 | 0.56 | 0 | 0.05 | 0 | 0 | 0 | 0 | 0.48 | 1.52 | 3.29 | 0 | 0 | 0 |
| 3.35 | 2.36 | 0.30 | 0.76 | 0.68 | 0 | 0.78 | 9.78 | 0 | 0.87 | 0 | 0.13 | 0.02 | 0.02 | 0.01 | 0 | 0.95 | 0.94 | 2.19 | 0 | 0 | 0 |
| 3.45 | 3.31 | 0.41 | 1.11 | 0.74 | 0 | 2.80 | 11.82 | 0 | 1.06 | 0 | 0 | 0.23 | 0.08 | 0.12 | 0.05 | 1.61 | 0.83 | 1.42 | 0.16 | 0 | 0 |
| 3.55 | 3.59 | 0.51 | 1.23 | 0.52 | 0 | 3.89 | 11.71 | 0.01 | 1.27 | 0 | 0.04 | 0.99 | 0.21 | 0.48 | 0.27 | 2.34 | 0.66 | 1.13 | 1.24 | 0 | 0 |
| 3.65 | 2.66 | 0.44 | 1.68 | 0.65 | 0 | 4.72 | 9.67 | 0.01 | 1.29 | 0 | 0.07 | 2.56 | 0.60 | 2.04 | 1.44 | 3.42 | 0.71 | 0.88 | 6.98 | 0 | 0.15 |
| 3.75 | 1.96 | 0.45 | 2.17 | 0.57 | 0 | 4.50 | 7.49 | 0 | 1.22 | 0 | 0.07 | 4.89 | 0.94 | 4.38 | 3.49 | 4.59 | 0.73 | 0.75 | 13.88 | 0 | 0.76 |
| 3.85 | 3.06 | 0.86 | 2.03 | 0.61 | 0 | 3.89 | 5.97 | 0.04 | 1.17 | 0 | 0.07 | 4.89 | 1.30 | 7.23 | 6.31 | 4.99 | 0.63 | 0.47 | 18.30 | 0 | 5.02 |
| 3.95 | 2.08 | 1.14 | 2.48 | 0.61 | 0 | 3.43 | 4.35 | 0.09 | 1.13 | 0 | 0 | 3.01 | 1.19 | 8.74 | 7.32 | 4.19 | 0.71 | 0.49 | 9.66 | 0 | 7.98 |
| 4.05 | 2.16 | 1.08 | 1.90 | 0.61 | 0 | 1.95 | 3.24 | 0.10 | 1.09 | 0 | 0.06 | 1.17 | 1.04 | 8.17 | 7.34 | 2.79 | 0.56 | 0.39 | 3.07 | 0 | 6.78 |
| 4.15 | 2.12 | 1.57 | 1.82 | 0.85 | 0 | 1.51 | 2.28 | 0.28 | 0.99 | 0 | 0.09 | 0.25 | 1.03 | 7.66 | 5.38 | 1.46 | 0.53 | 0.39 | 0.34 | 0 | 3.44 |
| 4.25 | 1.90 | 1.52 | 1.58 | 0.81 | 0.05 | 0.98 | 2.08 | 0.45 | 0.92 | 0 | 0.19 | 0.02 | 1.32 | 5.36 | 3.71 | 0.61 | 0.50 | 0.26 | 0.11 | 0 | 0.60 |
| 4.35 | 1.46 | 1.56 | 1.29 | 0.94 | 0.03 | 0.93 | 0.93 | 0.56 | 0.94 | 0.03 | 0.26 | 0 | 1.60 | 2.69 | 2.40 | 0.27 | 0.28 | 0.32 | 0 | 0 | 0 |
| 4.45 | 1.84 | 1.94 | 1.23 | 0.85 | 0.05 | 0.77 | 0.80 | 0.77 | 0.85 | 0 | 0.32 | 0 | 1.68 | 1.13 | 1.12 | 0.13 | 0.15 | 0.21 | 0 | 0.03 | 0 |
| 4.55 | 1.19 | 1.59 | 0.93 | 0.90 | 0.12 | 0.71 | 0.81 | 0.87 | 0.75 | 0.02 | 0.33 | 0 | 1.55 | 0.40 | 0.62 | 0.05 | 0.08 | 0.19 | 0 | 0.05 | 0 |
| 4.65 | 1.46 | 2.00 | 0.84 | 0.93 | 0.04 | 0.84 | 0.64 | 1.03 | 0.66 | 0.05 | 0.34 | 0 | 1.10 | 0.08 | 0.25 | 0.04 | 0.08 | 0.18 | 0 | 0.20 | 0 |
| 4.75 | 1.22 | 1.52 | 0.70 | 0.95 | 0.20 | 0.87 | 0.52 | 1.32 | 0.79 | 0.04 | 0.30 | 0 | 0.59 | 0.01 | 0.12 | 0.04 | 0.15 | 0.22 | 0 | 0.18 | 0 |
| 4.85 | 1.01 | 1.32 | 0.75 | 0.94 | 0.23 | 0.48 | 0.50 | 1.36 | 0.70 | 0.23 | 0.21 | 0 | 0.28 | 0 | 0.18 | 0.07 | 0.42 | 0.36 | 0 | 0.25 | 0 |
| 4.95 | 1.29 | 1.51 | 0.73 | 1.00 | 0.36 | 1.16 | 0.28 | 1.56 | 0.72 | 0.16 | 0.12 | 0 | 0.14 | 0 | 0.15 | 0.15 | 0.74 | 0.57 | 0 | 0.30 | 0.04 |
| 5.05 | 1.12 | 1.23 | 0.82 | 1.09 | 0.67 | 0.85 | 0.42 | 1.40 | 0.71 | 0.44 | 0.12 | 0 | 0.24 | 0 | 0.14 | 0.26 | 0.99 | 0.80 | 0 | 0.31 | 0 |
| 5.15 | 0.93 | 1.54 | 0.78 | 0.97 | 0.46 | 1.06 | 0.55 | 1.52 | 0.84 | 0.85 | 0.07 | 0 | 0.47 | 0 | 0.17 | 0.45 | 1.20 | 1.07 | 0 | 0.37 | 0.04 |
| 5.25 | 1.00 | 1.25 | 0.65 | 0.99 | 0.50 | 0.86 | 0.71 | 1.58 | 0.69 | 0.82 | 0.09 | 0 | 0.94 | 0 | 0.26 | 0.70 | 1.17 | 1.21 | 0 | 0.18 | 0.11 |
| 5.35 | 1.27 | 1.34 | 0.79 | 1.11 | 0.79 | 1.43 | 0.55 | 1.44 | 0.79 | 1.11 | 0.17 | 0 | 1.47 | 0 | 0.27 | 0.85 | 1.22 | 1.24 | 0 | 0.12 | 0.03 |
| 5.45 | 0.76 | 1.14 | 0.75 | 1.07 | 0.93 | 1.52 | 0.17 | 1.31 | 0.90 | 1.29 | 0.21 | 0 | 1.89 | 0 | 0.23 | 0.96 | 1.18 | 1.16 | 0 | 0.13 | 0 |
| 5.55 | 0.99 | 1.15 | 0.61 | 1.07 | 0.77 | 1.32 | 0.19 | 1.51 | 0.85 | 1.27 | 0.38 | 0.01 | 2.08 | 0 | 0.21 | 0.95 | 1.15 | 1.11 | 0 | 0.05 | 0 |
| 5.65 | 0.92 | 1.03 | 0.62 | 1.06 | 1.05 | 1.25 | 0.03 | 1.40 | 0.90 | 1.30 | 0.57 | 0.08 | 2.01 | 0 | 0.28 | 0.88 | 1.20 | 1.10 | 0 | 0.15 | 0.09 |
| 5.75 | 1.10 | 1.05 | 0.56 | 1.12 | 1.16 | 1.05 | 0.03 | 1.31 | 0.99 | 1.71 | 0.64 | 0.25 | 1.97 | 0 | 0.18 | 0.79 | 1.53 | 1.25 | 0 | 0.13 | 0.21 |
| 5.85 | 1.03 | 1.09 | 0.58 | 1.22 | 1.21 | 1.05 | 0 | 1.37 | 1.03 | 1.56 | 0.80 | 0.67 | 1.81 | 0 | 0.18 | 0.73 | 1.84 | 1.55 | 0 | 0.36 | 0.57 |
| 5.95 | 0.66 | 0.94 | 0.62 | 1.21 | 1.18 | 0.73 | 0 | 1.33 | 1.02 | 1.72 | 0.75 | 1.62 | 1.50 | 0 | 0.21 | 0.75 | 2.35 | 1.79 | 0 | 0.50 | 0.72 |

At 750 K:

| r (Å) | Li–Li | Li–Cl | Li–Ge | Li–Se | Li–Y | Li–La | Cl–Cl | Cl–Ge | Cl–Se | Cl–Y | Cl–La | Ge–Ge | Ge–Se | Ge–Y | Ge–La | Se–Se | Se–Y | Se–La | Y–Y | Y–La | La–La |
| --- | --- | --- | --- | --- | --- | --- | --- | --- | --- | --- | --- | --- | --- | --- | --- | --- | --- | --- | --- | --- | --- |
| 1.95 | 0 | 0.90 | 0 | 0 | 0 | 0 | 0 | 0 | 0 | 0 | 0 | 0 | 0 | 0 | 0 | 0 | 0 | 0 | 0 | 0 | 0 |
| 2.05 | 0 | 5.53 | 0 | 0 | 0 | 0 | 0 | 0 | 0 | 0 | 0 | 0 | 0 | 0 | 0 | 0 | 0 | 0 | 0 | 0 | 0 |
| 2.15 | 0 | 15.21 | 0 | 0 | 0 | 0 | 0 | 0 | 0 | 0 | 0 | 0 | 0.69 | 0 | 0 | 0 | 0 | 0 | 0 | 0 | 0 |
| 2.25 | 0 | 23.54 | 0 | 0.11 | 0 | 0 | 0 | 0 | 0 | 0 | 0 | 0 | 6.56 | 0 | 0 | 0 | 0 | 0 | 0 | 0 | 0 |
| 2.35 | 0 | 22.08 | 0 | 0.56 | 0 | 0 | 0 | 0 | 0 | 0 | 0.09 | 0 | 10.95 | 0 | 0 | 0 | 0 | 0 | 0 | 0 | 0 |
| 2.45 | 0 | 15.36 | 0 | 1.30 | 0 | 0 | 0 | 0 | 0 | 0 | 0.65 | 0 | 8.04 | 0 | 0 | 0 | 0 | 0 | 0 | 0 | 0 |
| 2.55 | 0 | 8.69 | 0 | 1.61 | 0 | 0 | 0 | 0 | 0 | 0 | 5.08 | 0 | 3.51 | 0 | 0 | 0 | 0.10 | 0 | 0 | 0 | 0 |
| 2.65 | 0.14 | 4.95 | 0 | 2.11 | 0 | 0 | 0 | 0 | 0 | 0 | 12.59 | 0 | 0.91 | 0 | 0 | 0 | 0.97 | 0.02 | 0 | 0 | 0 |
| 2.75 | 0.91 | 3.48 | 0.02 | 1.99 | 0 | 0 | 0 | 0 | 0.01 | 0 | 13.05 | 0 | 0.21 | 0 | 0 | 0 | 5.13 | 0.36 | 0 | 0 | 0 |
| 2.85 | 0.49 | 2.07 | 0.02 | 1.60 | 0 | 0 | 0 | 0 | 0.03 | 0 | 8.02 | 0 | 0.03 | 0 | 0 | 0 | 8.60 | 2.16 | 0 | 0 | 0 |
| 2.95 | 1.83 | 1.47 | 0.10 | 1.22 | 0 | 0.06 | 0.11 | 0 | 0.07 | 0 | 3.48 | 0 | 0 | 0 | 0 | 0.03 | 7.93 | 5.09 | 0 | 0 | 0 |
| 3.05 | 1.92 | 1.33 | 0.30 | 1.14 | 0 | 0.05 | 2.13 | 0 | 0.25 | 0 | 1.28 | 0 | 0 | 0 | 0 | 0.09 | 5.38 | 6.27 | 0 | 0 | 0 |
| 3.15 | 1.09 | 1.09 | 0.42 | 0.92 | 0 | 0.25 | 4.28 | 0 | 0.39 | 0 | 0.60 | 0 | 0 | 0 | 0 | 0.27 | 3.02 | 5.05 | 0 | 0 | 0 |
| 3.25 | 1.51 | 0.33 | 0.83 | 0.81 | 0 | 0.56 | 4.96 | 0 | 0.56 | 0 | 0.24 | 0 | 0.01 | 0.02 | 0 | 0.58 | 1.86 | 3.75 | 0 | 0 | 0 |
| 3.35 | 2.38 | 0.88 | 0.98 | 0.73 | 0 | 1.37 | 9.34 | 0 | 0.85 | 0 | 0.13 | 0.03 | 0.05 | 0.04 | 0.06 | 1.06 | 1.13 | 2.32 | 0 | 0 | 0 |
| 3.45 | 2.42 | 0.67 | 1.21 | 0.69 | 0 | 1.87 | 9.97 | 0 | 1.13 | 0 | 0.17 | 0.33 | 0.14 | 0.36 | 0.18 | 1.62 | 1.00 | 1.61 | 0.17 | 0 | 0 |
| 3.55 | 2.67 | 0.51 | 1.37 | 0.63 | 0 | 3.30 | 10.48 | 0.01 | 1.11 | 0 | 0.08 | 1.04 | 0.29 | 0.81 | 0.69 | 2.33 | 0.81 | 1.08 | 1.41 | 0 | 0 |
| 3.65 | 1.86 | 0.67 | 1.62 | 0.67 | 0.15 | 3.86 | 9.75 | 0.01 | 1.12 | 0 | 0.22 | 2.57 | 0.60 | 1.97 | 1.39 | 3.43 | 0.69 | 0.87 | 5.11 | 0 | 0.15 |
| 3.75 | 2.25 | 0.53 | 1.43 | 0.58 | 0.07 | 4.19 | 7.27 | 0.05 | 1.21 | 0 | 0.07 | 3.80 | 0.97 | 4.45 | 3.67 | 4.07 | 0.67 | 0.80 | 13.26 | 0 | 1.40 |
| 3.85 | 2.27 | 0.60 | 1.87 | 0.68 | 0.03 | 2.81 | 5.55 | 0.09 | 1.07 | 0 | 0.03 | 4.30 | 1.11 | 6.91 | 5.47 | 4.56 | 0.65 | 0.65 | 15.05 | 0 | 3.40 |
| 3.95 | 2.67 | 0.92 | 2.00 | 0.60 | 0.06 | 3.30 | 4.57 | 0.14 | 1.03 | 0 | 0.09 | 3.07 | 1.13 | 7.87 | 7.26 | 3.89 | 0.70 | 0.65 | 11.01 | 0 | 6.09 |
| 4.05 | 1.93 | 1.09 | 1.76 | 0.68 | 0.15 | 2.85 | 2.54 | 0.21 | 1.00 | 0.03 | 0.18 | 1.83 | 1.09 | 8.18 | 6.17 | 2.88 | 0.51 | 0.46 | 5.70 | 0 | 6.71 |
| 4.15 | 2.59 | 1.18 | 1.70 | 0.81 | 0.06 | 1.96 | 2.64 | 0.33 | 0.93 | 0 | 0.14 | 0.76 | 1.10 | 6.97 | 5.39 | 1.72 | 0.52 | 0.47 | 1.22 | 0 | 4.73 |
| 4.25 | 2.64 | 1.37 | 1.53 | 0.69 | 0.06 | 1.57 | 2.25 | 0.51 | 0.92 | 0.03 | 0.19 | 0.18 | 1.27 | 5.18 | 4.10 | 0.90 | 0.39 | 0.35 | 0.44 | 0 | 1.32 |
| 4.35 | 1.94 | 1.36 | 1.46 | 0.85 | 0.11 | 1.13 | 1.31 | 0.46 | 0.76 | 0 | 0.29 | 0.04 | 1.45 | 3.14 | 2.81 | 0.40 | 0.24 | 0.34 | 0.05 | 0 | 0.53 |
| 4.45 | 1.85 | 1.27 | 1.12 | 0.89 | 0.17 | 1.15 | 1.10 | 0.74 | 0.91 | 0.05 | 0.10 | 0.01 | 1.51 | 1.49 | 1.40 | 0.21 | 0.19 | 0.18 | 0 | 0 | 0.20 |
| 4.55 | 1.77 | 1.72 | 1.09 | 0.91 | 0.10 | 1.01 | 0.62 | 0.98 | 0.79 | 0.07 | 0.26 | 0 | 1.42 | 0.84 | 0.80 | 0.12 | 0.12 | 0.19 | 0 | 0.05 | 0 |
| 4.65 | 1.75 | 1.86 | 1.09 | 0.92 | 0.18 | 0.69 | 0.55 | 1.09 | 0.89 | 0.09 | 0.11 | 0 | 1.08 | 0.33 | 0.37 | 0.07 | 0.18 | 0.18 | 0 | 0 | 0 |
| 4.75 | 1.50 | 1.43 | 0.87 | 1.01 | 0.09 | 0.83 | 0.57 | 1.16 | 0.70 | 0.17 | 0.15 | 0 | 0.73 | 0.04 | 0.24 | 0.08 | 0.28 | 0.28 | 0 | 0.22 | 0 |
| 4.85 | 1.14 | 1.67 | 0.71 | 0.93 | 0.44 | 0.84 | 0.34 | 1.38 | 0.77 | 0.34 | 0.15 | 0 | 0.46 | 0.06 | 0.13 | 0.11 | 0.39 | 0.40 | 0 | 0.15 | 0.04 |
| 4.95 | 1.22 | 1.59 | 0.79 | 0.89 | 0.42 | 0.67 | 0.45 | 1.42 | 0.77 | 0.32 | 0.20 | 0 | 0.30 | 0.01 | 0.14 | 0.16 | 0.67 | 0.48 | 0 | 0.24 | 0 |
| 5.05 | 1.40 | 1.30 | 0.65 | 1.04 | 0.50 | 0.85 | 0.35 | 1.24 | 0.75 | 0.54 | 0.08 | 0 | 0.34 | 0 | 0.13 | 0.27 | 0.83 | 0.76 | 0 | 0.33 | 0.04 |
| 5.15 | 1.16 | 1.25 | 0.82 | 1.07 | 0.50 | 1.01 | 0.56 | 1.29 | 0.78 | 0.71 | 0.15 | 0 | 0.55 | 0 | 0.17 | 0.46 | 1.12 | 0.94 | 0 | 0.22 | 0.08 |
| 5.25 | 1.43 | 1.15 | 0.84 | 0.98 | 0.50 | 1.04 | 0.61 | 1.37 | 0.77 | 0.99 | 0.16 | 0 | 0.95 | 0 | 0.11 | 0.60 | 1.21 | 1.12 | 0 | 0.29 | 0.11 |
| 5.35 | 1.11 | 1.26 | 0.65 | 1.04 | 0.93 | 0.88 | 0.55 | 1.50 | 0.89 | 1.14 | 0.31 | 0 | 1.38 | 0 | 0.26 | 0.77 | 1.26 | 1.23 | 0 | 0.19 | 0.14 |
| 5.45 | 0.97 | 1.43 | 0.71 | 1.05 | 0.83 | 1.32 | 0.13 | 1.26 | 0.83 | 1.10 | 0.20 | 0.01 | 1.77 | 0 | 0.18 | 0.90 | 1.19 | 1.22 | 0 | 0.23 | 0.23 |
| 5.55 | 1.16 | 1.43 | 0.71 | 1.05 | 1.09 | 1.27 | 0.42 | 1.27 | 0.92 | 1.32 | 0.32 | 0.04 | 1.95 | 0 | 0.22 | 0.92 | 1.27 | 1.21 | 0 | 0.14 | 0.06 |
| 5.65 | 0.68 | 1.06 | 0.62 | 1.08 | 0.95 | 0.94 | 0.15 | 1.26 | 0.95 | 1.38 | 0.42 | 0.17 | 1.92 | 0 | 0.23 | 0.88 | 1.21 | 1.17 | 0 | 0.22 | 0.16 |
| 5.75 | 0.81 | 1.06 | 0.73 | 1.08 | 1.12 | 1.32 | 0.03 | 1.29 | 0.93 | 1.48 | 0.49 | 0.38 | 1.89 | 0 | 0.24 | 0.86 | 1.47 | 1.23 | 0 | 0.24 | 0.18 |
| 5.85 | 0.61 | 0.87 | 0.60 | 1.19 | 1.13 | 0.80 | 0.09 | 1.40 | 0.98 | 1.38 | 0.72 | 0.93 | 1.72 | 0 | 0.24 | 0.81 | 1.86 | 1.47 | 0 | 0.30 | 0.41 |
| 5.95 | 0.87 | 0.77 | 0.84 | 1.24 | 1.16 | 0.94 | 0.08 | 1.25 | 1.10 | 1.58 | 0.81 | 1.70 | 1.44 | 0 | 0.26 | 0.84 | 2.05 | 1.62 | 0 | 0.34 | 0.70 |

At 950 K:

| r (Å) | Li–Li | Li–Cl | Li–Ge | Li–Se | Li–Y | Li–La | Cl–Cl | Cl–Ge | Cl–Se | Cl–Y | Cl–La | Ge–Ge | Ge–Se | Ge–Y | Ge–La | Se–Se | Se–Y | Se–La | Y–Y | Y–La | La–La |
| --- | --- | --- | --- | --- | --- | --- | --- | --- | --- | --- | --- | --- | --- | --- | --- | --- | --- | --- | --- | --- | --- |
| 1.85 | 0 | 0.14 | 0 | 0 | 0 | 0 | 0 | 0 | 0 | 0 | 0 | 0 | 0 | 0 | 0 | 0 | 0 | 0 | 0 | 0 | 0 |
| 1.95 | 0 | 1.17 | 0 | 0 | 0 | 0 | 0 | 0 | 0 | 0 | 0 | 0 | 0 | 0 | 0 | 0 | 0 | 0 | 0 | 0 | 0 |
| 2.05 | 0 | 8.44 | 0 | 0 | 0 | 0 | 0 | 0 | 0 | 0 | 0 | 0 | 0.02 | 0 | 0 | 0 | 0 | 0 | 0 | 0 | 0 |
| 2.15 | 0 | 15.99 | 0 | 0.02 | 0 | 0 | 0 | 0 | 0 | 0 | 0 | 0 | 1.08 | 0 | 0 | 0 | 0 | 0 | 0 | 0 | 0 |
| 2.25 | 0 | 22.24 | 0 | 0.23 | 0 | 0 | 0 | 0 | 0 | 0 | 0 | 0 | 6.50 | 0 | 0 | 0 | 0 | 0 | 0 | 0 | 0 |
| 2.35 | 0.19 | 21.50 | 0 | 0.62 | 0 | 0 | 0 | 0 | 0 | 0 | 0 | 0 | 10.21 | 0 | 0 | 0 | 0 | 0 | 0 | 0 | 0 |
| 2.45 | 0 | 14.67 | 0 | 1.06 | 0 | 0 | 0 | 0 | 0 | 0 | 0.90 | 0 | 7.66 | 0 | 0 | 0 | 0 | 0 | 0 | 0 | 0 |
| 2.55 | 0.31 | 8.55 | 0 | 1.61 | 0 | 0 | 0 | 0 | 0 | 0 | 6.12 | 0 | 3.65 | 0 | 0 | 0 | 0.25 | 0 | 0 | 0 | 0 |
| 2.65 | 0.15 | 4.37 | 0 | 1.88 | 0 | 0 | 0 | 0 | 0 | 0 | 11.45 | 0 | 1.35 | 0 | 0 | 0 | 1.45 | 0.07 | 0 | 0 | 0 |
| 2.75 | 0.40 | 3.04 | 0.02 | 1.52 | 0 | 0 | 0 | 0 | 0 | 0 | 12.20 | 0 | 0.45 | 0 | 0 | 0 | 5.24 | 0.66 | 0 | 0 | 0 |
| 2.85 | 1.48 | 2.21 | 0.12 | 1.38 | 0 | 0 | 0.12 | 0 | 0.03 | 0 | 6.44 | 0 | 0.11 | 0 | 0 | 0.01 | 7.74 | 2.45 | 0 | 0 | 0 |
| 2.95 | 1.62 | 1.60 | 0.17 | 1.31 | 0 | 0 | 0.11 | 0 | 0.08 | 0 | 4.33 | 0 | 0.02 | 0 | 0 | 0.05 | 7.66 | 4.53 | 0 | 0 | 0 |
| 3.05 | 1.63 | 1.07 | 0.46 | 1.08 | 0 | 0 | 2.37 | 0 | 0.23 | 0 | 1.57 | 0 | 0.01 | 0 | 0 | 0.13 | 5.19 | 6.03 | 0 | 0 | 0 |
| 3.15 | 2.13 | 0.76 | 0.50 | 0.99 | 0 | 0.20 | 3.23 | 0 | 0.38 | 0 | 0.76 | 0 | 0.01 | 0 | 0 | 0.33 | 3.35 | 4.88 | 0 | 0 | 0 |
| 3.25 | 2.18 | 1.19 | 0.82 | 0.81 | 0 | 0.52 | 6.24 | 0 | 0.54 | 0 | 0.57 | 0.01 | 0.02 | 0 | 0.02 | 0.62 | 2.09 | 3.60 | 0 | 0 | 0 |
| 3.35 | 2.32 | 1.30 | 0.98 | 0.72 | 0.09 | 1.07 | 7.05 | 0 | 0.62 | 0 | 0.22 | 0.14 | 0.08 | 0.10 | 0.03 | 1.05 | 1.39 | 2.62 | 0 | 0 | 0 |
| 3.45 | 1.77 | 1.05 | 1.05 | 0.66 | 0 | 2.35 | 11.27 | 0 | 1.03 | 0 | 0.21 | 0.42 | 0.16 | 0.31 | 0.28 | 1.67 | 1.02 | 1.65 | 0.25 | 0 | 0 |
| 3.55 | 2.14 | 0.67 | 1.18 | 0.61 | 0 | 2.46 | 10.15 | 0.01 | 1.11 | 0 | 0.08 | 1.30 | 0.32 | 0.88 | 0.81 | 2.33 | 0.84 | 1.27 | 2.37 | 0 | 0.08 |
| 3.65 | 2.70 | 1.02 | 1.23 | 0.67 | 0.08 | 3.08 | 7.44 | 0.04 | 0.96 | 0 | 0.23 | 2.62 | 0.58 | 2.29 | 1.82 | 3.17 | 0.63 | 0.92 | 5.61 | 0 | 0.15 |
| 3.75 | 1.86 | 0.75 | 1.36 | 0.63 | 0.07 | 3.53 | 7.25 | 0.01 | 1.13 | 0 | 0.04 | 3.36 | 0.83 | 3.88 | 3.57 | 3.96 | 0.54 | 0.70 | 10.89 | 0 | 1.34 |
| 3.85 | 2.10 | 0.74 | 1.86 | 0.65 | 0.13 | 2.81 | 5.54 | 0.12 | 1.02 | 0 | 0.03 | 3.72 | 0.93 | 6.29 | 5.52 | 4.19 | 0.62 | 0.56 | 14.02 | 0 | 1.82 |
| 3.95 | 1.99 | 1.03 | 1.81 | 0.71 | 0.06 | 3.08 | 3.34 | 0.18 | 1.03 | 0 | 0 | 3.07 | 1.11 | 7.81 | 5.65 | 3.69 | 0.64 | 0.55 | 10.68 | 0 | 4.75 |
| 4.05 | 1.35 | 1.25 | 1.44 | 0.72 | 0.15 | 1.89 | 2.75 | 0.16 | 0.95 | 0 | 0.09 | 1.84 | 1.15 | 7.46 | 5.97 | 2.83 | 0.55 | 0.53 | 6.37 | 0 | 5.44 |
| 4.15 | 1.98 | 0.99 | 1.26 | 0.71 | 0.09 | 1.96 | 2.68 | 0.28 | 1.06 | 0 | 0.06 | 1.11 | 1.24 | 6.73 | 5.11 | 1.89 | 0.47 | 0.40 | 2.63 | 0 | 5.77 |
| 4.25 | 1.77 | 1.55 | 1.37 | 0.78 | 0.14 | 1.33 | 2.22 | 0.38 | 1.00 | 0 | 0.14 | 0.41 | 1.25 | 5.14 | 4.13 | 1.13 | 0.37 | 0.33 | 0.78 | 0 | 2.72 |
| 4.35 | 1.43 | 0.93 | 1.29 | 0.78 | 0.13 | 1.37 | 2.01 | 0.54 | 0.90 | 0.03 | 0.13 | 0.08 | 1.42 | 3.74 | 3.05 | 0.64 | 0.36 | 0.32 | 0.16 | 0 | 1.44 |
| 4.45 | 1.26 | 1.34 | 1.24 | 0.73 | 0.18 | 0.99 | 0.96 | 0.64 | 0.93 | 0.03 | 0.10 | 0.02 | 1.36 | 2.01 | 1.91 | 0.33 | 0.27 | 0.26 | 0 | 0.03 | 0.45 |
| 4.55 | 1.35 | 1.31 | 1.12 | 0.87 | 0.31 | 1.14 | 0.92 | 0.70 | 0.77 | 0 | 0.10 | 0.02 | 1.40 | 1.14 | 1.04 | 0.18 | 0.19 | 0.28 | 0 | 0.10 | 0.24 |
| 4.65 | 1.35 | 1.46 | 1.09 | 0.83 | 0.33 | 1.14 | 0.97 | 1.01 | 0.83 | 0.02 | 0.14 | 0 | 1.10 | 0.55 | 0.51 | 0.12 | 0.24 | 0.27 | 0 | 0.07 | 0.09 |
| 4.75 | 1.83 | 1.44 | 0.78 | 0.83 | 0.18 | 0.82 | 0.66 | 1.09 | 0.81 | 0.07 | 0.35 | 0 | 0.81 | 0.23 | 0.37 | 0.10 | 0.27 | 0.34 | 0 | 0.11 | 0 |
| 4.85 | 1.41 | 1.21 | 0.87 | 0.98 | 0.53 | 1.11 | 0.59 | 1.12 | 0.77 | 0.26 | 0.30 | 0 | 0.54 | 0.12 | 0.23 | 0.14 | 0.43 | 0.42 | 0 | 0.02 | 0.26 |
| 4.95 | 0.70 | 1.52 | 0.77 | 0.90 | 0.53 | 0.88 | 0.49 | 1.26 | 0.77 | 0.39 | 0.14 | 0 | 0.42 | 0.02 | 0.16 | 0.21 | 0.68 | 0.64 | 0 | 0.27 | 0.41 |
| 5.05 | 1.26 | 1.57 | 0.69 | 0.93 | 0.53 | 0.86 | 0.59 | 1.22 | 0.79 | 0.27 | 0.22 | 0 | 0.41 | 0 | 0.13 | 0.29 | 0.91 | 0.80 | 0 | 0.33 | 0.27 |
| 5.15 | 1.02 | 1.32 | 0.76 | 1.01 | 0.61 | 0.93 | 0.57 | 1.37 | 0.84 | 0.57 | 0.21 | 0 | 0.59 | 0.01 | 0.24 | 0.44 | 0.97 | 0.91 | 0 | 0.17 | 0.19 |
| 5.25 | 0.98 | 1.22 | 0.75 | 1.07 | 0.60 | 0.97 | 0.44 | 1.54 | 0.82 | 0.82 | 0.25 | 0 | 0.83 | 0 | 0.18 | 0.59 | 1.11 | 1.01 | 0 | 0.20 | 0.36 |
| 5.35 | 0.94 | 1.10 | 0.67 | 1.10 | 0.70 | 1.03 | 0.28 | 1.46 | 0.86 | 1.07 | 0.39 | 0 | 1.31 | 0 | 0.18 | 0.73 | 1.22 | 1.10 | 0 | 0.23 | 0.25 |
| 5.45 | 0.88 | 1.25 | 0.71 | 1.03 | 0.93 | 1.23 | 0.30 | 1.52 | 0.89 | 0.98 | 0.47 | 0.03 | 1.61 | 0 | 0.22 | 0.82 | 1.13 | 1.16 | 0 | 0.17 | 0.30 |
| 5.55 | 1.07 | 1.25 | 0.79 | 1.13 | 0.94 | 1.09 | 0.33 | 1.34 | 0.93 | 1.29 | 0.68 | 0.06 | 1.83 | 0 | 0.25 | 0.90 | 1.20 | 1.19 | 0 | 0.21 | 0.13 |
| 5.65 | 0.66 | 0.99 | 0.77 | 1.03 | 1.24 | 1.43 | 0.31 | 1.51 | 0.96 | 1.40 | 0.55 | 0.20 | 1.87 | 0 | 0.25 | 0.86 | 1.34 | 1.28 | 0 | 0.42 | 0.47 |
| 5.75 | 0.52 | 1.17 | 0.75 | 1.13 | 1.30 | 0.92 | 0.18 | 1.43 | 0.89 | 1.48 | 0.91 | 0.45 | 1.85 | 0 | 0.25 | 0.85 | 1.51 | 1.29 | 0 | 0.24 | 0.42 |
| 5.85 | 0.79 | 0.70 | 0.76 | 1.10 | 1.24 | 1.05 | 0.15 | 1.24 | 1.01 | 1.49 | 0.67 | 0.92 | 1.67 | 0 | 0.35 | 0.84 | 1.83 | 1.42 | 0 | 0.31 | 0.50 |
| 5.95 | 0.65 | 0.81 | 0.79 | 1.21 | 1.19 | 0.93 | 0.03 | 1.43 | 1.00 | 1.36 | 1.05 | 1.40 | 1.44 | 0 | 0.26 | 0.85 | 2.14 | 1.64 | 0 | 0.42 | 0.59 |

At 1175 K:

| r (Å) | Li–Li | Li–Cl | Li–Ge | Li–Se | Li–Y | Li–La | Cl–Cl | Cl–Ge | Cl–Se | Cl–Y | Cl–La | Ge–Ge | Ge–Se | Ge–Y | Ge–La | Se–Se | Se–Y | Se–La | Y–Y | Y–La | La–La |
| --- | --- | --- | --- | --- | --- | --- | --- | --- | --- | --- | --- | --- | --- | --- | --- | --- | --- | --- | --- | --- | --- |
| 1.85 | 0 | 0.14 | 0 | 0 | 0 | 0 | 0 | 0 | 0 | 0 | 0 | 0 | 0 | 0 | 0 | 0 | 0 | 0 | 0 | 0 | 0 |
| 1.95 | 0 | 1.31 | 0 | 0 | 0 | 0 | 0 | 0 | 0 | 0 | 0 | 0 | 0 | 0 | 0 | 0 | 0 | 0 | 0 | 0 | 0 |
| 2.05 | 0 | 9.79 | 0 | 0.01 | 0 | 0 | 0 | 0 | 0 | 0 | 0 | 0 | 0.06 | 0 | 0 | 0 | 0 | 0 | 0 | 0 | 0 |
| 2.15 | 0 | 16.35 | 0 | 0.05 | 0 | 0 | 0 | 0 | 0 | 0 | 0 | 0 | 1.48 | 0 | 0 | 0 | 0 | 0 | 0 | 0 | 0 |
| 2.25 | 0.20 | 19.19 | 0 | 0.35 | 0 | 0 | 0 | 0 | 0 | 0 | 0 | 0 | 6.29 | 0 | 0 | 0 | 0 | 0 | 0 | 0 | 0 |
| 2.35 | 0 | 17.27 | 0 | 0.69 | 0 | 0 | 0 | 0 | 0 | 0 | 0.35 | 0 | 9.56 | 0 | 0 | 0 | 0 | 0 | 0 | 0 | 0 |
| 2.45 | 0 | 13.71 | 0 | 1.14 | 0 | 0 | 0 | 0 | 0 | 0 | 2.22 | 0 | 7.28 | 0 | 0 | 0 | 0.04 | 0 | 0 | 0 | 0 |
| 2.55 | 0.31 | 8.00 | 0 | 1.48 | 0 | 0 | 0 | 0 | 0 | 0 | 6.04 | 0 | 3.81 | 0 | 0 | 0 | 0.39 | 0.01 | 0 | 0 | 0 |
| 2.65 | 0.86 | 5.13 | 0.02 | 1.40 | 0 | 0 | 0 | 0 | 0.01 | 0 | 9.31 | 0 | 1.50 | 0 | 0 | 0 | 1.89 | 0.11 | 0 | 0 | 0 |
| 2.75 | 0.65 | 4.76 | 0.04 | 1.26 | 0 | 0.06 | 0 | 0 | 0.01 | 0 | 10.08 | 0 | 0.56 | 0 | 0 | 0.01 | 5.22 | 1.01 | 0 | 0 | 0 |
| 2.85 | 0.13 | 1.72 | 0.12 | 1.26 | 0 | 0 | 0 | 0 | 0.04 | 0 | 6.73 | 0 | 0.18 | 0 | 0 | 0.05 | 6.82 | 2.52 | 0 | 0 | 0 |
| 2.95 | 0.91 | 1.83 | 0.21 | 1.01 | 0 | 0.06 | 0.79 | 0 | 0.08 | 0 | 3.11 | 0 | 0.07 | 0 | 0 | 0.10 | 6.93 | 4.66 | 0 | 0 | 0 |
| 3.05 | 1.51 | 0.92 | 0.27 | 0.90 | 0 | 0 | 1.81 | 0 | 0.24 | 0 | 1.73 | 0 | 0.03 | 0 | 0 | 0.23 | 5.52 | 5.33 | 0 | 0 | 0 |
| 3.15 | 1.51 | 1.60 | 0.42 | 0.78 | 0 | 0.20 | 3.32 | 0 | 0.33 | 0 | 0.61 | 0 | 0.03 | 0.02 | 0 | 0.48 | 3.41 | 4.61 | 0 | 0 | 0 |
| 3.25 | 1.69 | 0.99 | 0.68 | 0.83 | 0 | 0.66 | 4.25 | 0 | 0.41 | 0 | 0.66 | 0.05 | 0.05 | 0.05 | 0.03 | 0.80 | 2.33 | 3.51 | 0.09 | 0 | 0 |
| 3.35 | 1.51 | 0.67 | 0.87 | 0.71 | 0.05 | 0.53 | 6.47 | 0.02 | 0.71 | 0 | 0.31 | 0.24 | 0.12 | 0.23 | 0.22 | 1.15 | 1.52 | 2.47 | 0.09 | 0 | 0 |
| 3.45 | 2.35 | 0.59 | 0.88 | 0.64 | 0.04 | 1.09 | 8.15 | 0.01 | 0.73 | 0 | 0.13 | 0.60 | 0.24 | 0.58 | 0.56 | 1.69 | 1.01 | 1.83 | 0.75 | 0 | 0 |
| 3.55 | 2.29 | 0.99 | 1.03 | 0.69 | 0.04 | 1.78 | 6.27 | 0.04 | 0.84 | 0 | 0.12 | 1.25 | 0.41 | 1.42 | 1.11 | 2.40 | 0.82 | 1.22 | 1.73 | 0 | 0.08 |
| 3.65 | 2.25 | 0.82 | 1.19 | 0.70 | 0.07 | 2.02 | 6.07 | 0.06 | 0.95 | 0 | 0.07 | 2.32 | 0.59 | 2.78 | 2.44 | 3.06 | 0.69 | 1.03 | 6.43 | 0 | 0.30 |
| 3.75 | 1.85 | 0.71 | 0.98 | 0.58 | 0.25 | 1.84 | 5.82 | 0.11 | 0.88 | 0 | 0 | 2.96 | 0.78 | 4.17 | 3.65 | 3.55 | 0.58 | 0.84 | 9.56 | 0 | 0.99 |
| 3.85 | 1.75 | 0.64 | 1.67 | 0.73 | 0.13 | 1.38 | 4.51 | 0.06 | 0.87 | 0 | 0.07 | 3.64 | 0.98 | 5.92 | 4.57 | 3.79 | 0.69 | 0.68 | 12.13 | 0 | 2.15 |
| 3.95 | 2.82 | 0.77 | 1.25 | 0.77 | 0.13 | 2.21 | 3.73 | 0.09 | 1.02 | 0 | 0.13 | 2.65 | 1.00 | 6.66 | 5.78 | 3.41 | 0.56 | 0.59 | 10.50 | 0 | 3.65 |
| 4.05 | 1.65 | 0.70 | 1.37 | 0.69 | 0.15 | 1.74 | 2.92 | 0.31 | 0.94 | 0 | 0.09 | 2.01 | 1.06 | 7.30 | 5.51 | 2.76 | 0.54 | 0.47 | 6.70 | 0 | 3.70 |
| 4.15 | 2.32 | 0.78 | 1.45 | 0.66 | 0.09 | 1.65 | 2.26 | 0.40 | 0.96 | 0 | 0.03 | 1.25 | 1.25 | 6.38 | 5.00 | 1.95 | 0.46 | 0.33 | 2.97 | 0 | 4.35 |
| 4.25 | 1.77 | 1.00 | 1.27 | 0.80 | 0.28 | 1.24 | 2.43 | 0.37 | 0.91 | 0 | 0.17 | 0.61 | 1.24 | 4.63 | 3.92 | 1.24 | 0.39 | 0.37 | 1.61 | 0 | 3.38 |
| 4.35 | 1.95 | 0.98 | 0.98 | 0.80 | 0.24 | 1.40 | 2.17 | 0.49 | 0.89 | 0 | 0.03 | 0.24 | 1.29 | 3.51 | 2.76 | 0.69 | 0.31 | 0.36 | 0.48 | 0 | 2.58 |
| 4.45 | 1.56 | 0.98 | 1.02 | 0.78 | 0.25 | 1.13 | 1.31 | 0.51 | 0.86 | 0 | 0.03 | 0.07 | 1.27 | 2.41 | 1.78 | 0.43 | 0.23 | 0.33 | 0.10 | 0.03 | 1.41 |
| 4.55 | 1.45 | 1.01 | 1.08 | 0.93 | 0.41 | 0.94 | 1.35 | 0.66 | 0.96 | 0.10 | 0.05 | 0.03 | 1.26 | 1.17 | 1.19 | 0.26 | 0.22 | 0.26 | 0.05 | 0.05 | 0.63 |
| 4.65 | 1.11 | 1.08 | 0.92 | 0.86 | 0.37 | 0.99 | 0.60 | 0.87 | 0.94 | 0.07 | 0.07 | 0 | 1.11 | 0.84 | 0.80 | 0.17 | 0.28 | 0.31 | 0 | 0.05 | 0.28 |
| 4.75 | 1.20 | 1.06 | 0.84 | 0.83 | 0.55 | 1.04 | 0.84 | 0.83 | 0.95 | 0.15 | 0.18 | 0 | 0.85 | 0.33 | 0.49 | 0.16 | 0.37 | 0.39 | 0 | 0.11 | 0.13 |
| 4.85 | 1.19 | 1.23 | 0.94 | 0.95 | 0.66 | 0.74 | 0.51 | 1.02 | 0.86 | 0.13 | 0.15 | 0 | 0.62 | 0.11 | 0.32 | 0.18 | 0.53 | 0.45 | 0 | 0.06 | 0.13 |
| 4.95 | 0.98 | 1.39 | 0.86 | 0.87 | 0.63 | 1.10 | 0.57 | 1.07 | 0.94 | 0.16 | 0.22 | 0 | 0.57 | 0.08 | 0.17 | 0.23 | 0.69 | 0.65 | 0 | 0.18 | 0.29 |
| 5.05 | 1.10 | 1.45 | 0.95 | 0.91 | 0.86 | 1.02 | 0.31 | 1.29 | 0.95 | 0.31 | 0.22 | 0 | 0.57 | 0.04 | 0.17 | 0.31 | 0.89 | 0.77 | 0 | 0.18 | 0.16 |
| 5.15 | 1.13 | 1.15 | 0.86 | 0.99 | 0.83 | 1.34 | 0.38 | 1.16 | 0.91 | 0.47 | 0.23 | 0 | 0.73 | 0.01 | 0.21 | 0.46 | 0.95 | 0.90 | 0 | 0.17 | 0.30 |
| 5.25 | 0.79 | 1.21 | 0.76 | 1.01 | 0.91 | 1.07 | 0.54 | 1.25 | 0.87 | 0.72 | 0.25 | 0 | 0.99 | 0 | 0.22 | 0.57 | 1.08 | 1.04 | 0 | 0.16 | 0.40 |
| 5.35 | 0.91 | 1.39 | 0.78 | 1.03 | 1.08 | 1.15 | 0.35 | 1.37 | 0.90 | 0.66 | 0.19 | 0.02 | 1.25 | 0 | 0.20 | 0.69 | 1.22 | 1.06 | 0 | 0.24 | 0.31 |
| 5.45 | 0.57 | 0.94 | 0.72 | 1.08 | 1.09 | 1.24 | 0.54 | 1.42 | 0.92 | 0.87 | 0.52 | 0.10 | 1.57 | 0 | 0.23 | 0.79 | 1.19 | 1.10 | 0 | 0.15 | 0.33 |
| 5.55 | 1.00 | 1.17 | 0.76 | 1.02 | 1.05 | 1.12 | 0.36 | 1.48 | 0.94 | 0.97 | 0.54 | 0.14 | 1.66 | 0 | 0.23 | 0.82 | 1.16 | 1.28 | 0 | 0.21 | 0.49 |
| 5.65 | 0.78 | 1.11 | 0.82 | 1.03 | 1.09 | 1.24 | 0.28 | 1.51 | 1.06 | 1.00 | 0.63 | 0.35 | 1.73 | 0 | 0.24 | 0.91 | 1.39 | 1.18 | 0 | 0.30 | 0.62 |
| 5.75 | 0.88 | 0.92 | 0.76 | 1.12 | 1.12 | 1.21 | 0.18 | 1.32 | 1.06 | 0.89 | 0.89 | 0.71 | 1.71 | 0 | 0.32 | 0.88 | 1.50 | 1.30 | 0 | 0.30 | 0.54 |
| 5.85 | 0.87 | 0.74 | 0.92 | 1.13 | 1.25 | 0.85 | 0.15 | 1.36 | 1.05 | 1.37 | 0.92 | 1.05 | 1.55 | 0 | 0.26 | 0.89 | 1.81 | 1.37 | 0 | 0.41 | 0.61 |
| 5.95 | 0.85 | 0.66 | 0.95 | 1.11 | 1.20 | 0.83 | 0.14 | 1.28 | 1.06 | 1.34 | 1.02 | 1.47 | 1.41 | 0.04 | 0.34 | 0.91 | 1.92 | 1.59 | 0 | 0.48 | 0.73 |

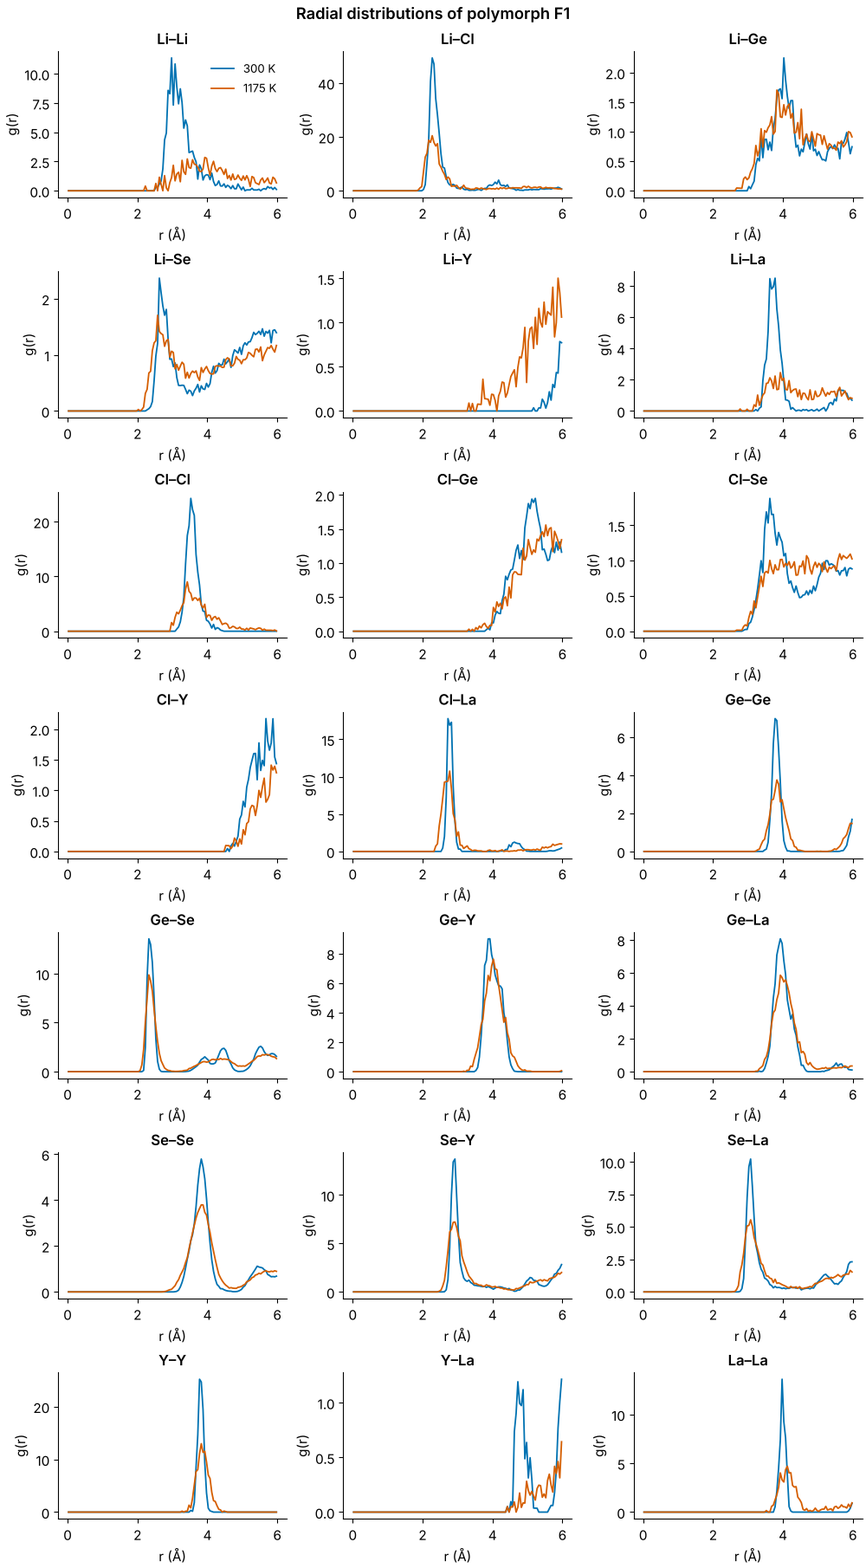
The radial distribution of each pair of elements in polymorph F1, at 300 and 1175 K.

The number of neighbours is the integral of 4πr²ρ g(r) out to the minimum after the first peak, on the finer steps. A peak under 0.8 doesn't count, and a pair is left out unless g(r), smoothed, then falls to under 1 and under 0.6 of the peak within the range gathered.

| T (K) | Pair | Peak (Å) | Height | Minimum (Å) | Of the second round the first | Of the first round the second |
| --- | --- | --- | --- | --- | --- | --- |
| 300 | Li–Li | 2.98 | 11.4 | 5.20 | 2.00 | 2.00 |
| 525 | Li–Li | 3.43 | 3.9 | 5.50 | 2.04 | 2.04 |
| 300 | Li–Cl | 2.27 | 49.3 | 3.45 | 2.21 | 2.21 |
| 525 | Li–Cl | 2.27 | 29.8 | 3.35 | 1.55 | 1.55 |
| 750 | Li–Cl | 2.27 | 25.1 | 3.55 | 1.58 | 1.58 |
| 950 | Li–Cl | 2.27 | 23.6 | 3.85 | 1.67 | 1.67 |
| 1175 | Li–Cl | 2.27 | 20.4 | 3.45 | 1.49 | 1.49 |
| 300 | Li–Ge | 4.03 | 2.3 | 5.20 | 2.60 | 0.87 |
| 525 | Li–Ge | 3.93 | 2.6 | 5.80 | 4.27 | 1.42 |
| 750 | Li–Ge | 3.93 | 2.3 | 5.70 | 4.09 | 1.36 |
| 950 | Li–Ge | 3.93 | 2.0 | 5.40 | 3.37 | 1.12 |
| 1175 | Li–Ge | 3.83 | 1.7 | 5.50 | 3.38 | 1.13 |
| 300 | Li–Se | 2.62 | 2.4 | 3.55 | 2.01 | 0.22 |
| 525 | Li–Se | 2.73 | 2.4 | 3.80 | 3.32 | 0.37 |
| 750 | Li–Se | 2.73 | 2.2 | 3.75 | 3.20 | 0.36 |
| 950 | Li–Se | 2.62 | 2.0 | 3.80 | 3.11 | 0.35 |
| 1175 | Li–Se | 2.58 | 1.7 | 3.50 | 2.28 | 0.25 |
| 300 | Li–La | 3.78 | 8.5 | 4.50 | 1.24 | 1.24 |
| 525 | Li–La | 3.78 | 5.1 | 4.85 | 1.27 | 1.27 |
| 750 | Li–La | 3.68 | 4.4 | 4.95 | 1.32 | 1.32 |
| 950 | Li–La | 3.73 | 3.9 | 5.00 | 1.27 | 1.27 |
| 1175 | Li–La | 3.62 | 2.1 | 4.85 | 0.90 | 0.90 |
| 300 | Cl–Cl | 3.53 | 24.3 | 4.60 | 3.00 | 3.00 |
| 750 | Cl–Cl | 3.53 | 12.0 | 5.85 | 2.95 | 2.95 |
| 300 | Cl–Se | 3.62 | 1.9 | 4.55 | 4.72 | 0.52 |
| 525 | Cl–Se | 3.62 | 1.4 | 4.65 | 5.23 | 0.58 |
| 300 | Cl–La | 2.73 | 17.8 | 3.25 | 0.75 | 0.75 |
| 525 | Cl–La | 2.68 | 16.6 | 3.55 | 0.87 | 0.87 |
| 750 | Cl–La | 2.68 | 14.3 | 3.85 | 0.88 | 0.88 |
| 950 | Cl–La | 2.68 | 13.2 | 3.95 | 0.86 | 0.86 |
| 1175 | Cl–La | 2.78 | 10.8 | 3.80 | 0.79 | 0.79 |
| 300 | Ge–Ge | 3.78 | 7.0 | 4.35 | 2.00 | 2.00 |
| 525 | Ge–Ge | 3.78 | 5.2 | 4.40 | 2.00 | 2.00 |
| 750 | Ge–Ge | 3.83 | 4.4 | 4.60 | 2.00 | 2.00 |
| 950 | Ge–Ge | 3.83 | 4.0 | 4.75 | 2.00 | 2.00 |
| 1175 | Ge–Ge | 3.83 | 3.7 | 4.75 | 2.00 | 2.00 |
| 300 | Ge–Se | 2.33 | 13.6 | 2.85 | 4.00 | 1.33 |
| 525 | Ge–Se | 2.33 | 12.6 | 3.00 | 4.00 | 1.33 |
| 750 | Ge–Se | 2.33 | 11.3 | 3.05 | 4.00 | 1.33 |
| 950 | Ge–Se | 2.38 | 10.2 | 3.10 | 4.00 | 1.33 |
| 1175 | Ge–Se | 2.33 | 9.9 | 3.10 | 4.00 | 1.33 |
| 300 | Ge–Y | 3.93 | 9.0 | 4.85 | 2.00 | 6.00 |
| 525 | Ge–Y | 3.98 | 9.0 | 4.90 | 2.00 | 6.00 |
| 750 | Ge–Y | 4.03 | 8.8 | 5.15 | 2.00 | 6.00 |
| 950 | Ge–Y | 3.98 | 8.1 | 5.35 | 2.00 | 6.00 |
| 1175 | Ge–Y | 4.03 | 7.6 | 5.30 | 2.00 | 6.00 |
| 300 | Ge–La | 3.93 | 8.1 | 4.85 | 1.67 | 5.00 |
| 525 | Ge–La | 3.98 | 7.8 | 5.05 | 1.68 | 5.03 |
| 750 | Ge–La | 3.93 | 7.3 | 4.90 | 1.66 | 4.98 |
| 950 | Ge–La | 4.03 | 6.0 | 5.05 | 1.66 | 4.99 |
| 1175 | Ge–La | 3.93 | 5.9 | 5.05 | 1.67 | 5.01 |
| 300 | Se–Se | 3.83 | 5.8 | 4.80 | 9.33 | 9.33 |
| 525 | Se–Se | 3.83 | 5.0 | 4.70 | 9.33 | 9.33 |
| 750 | Se–Se | 3.83 | 4.7 | 4.75 | 9.34 | 9.34 |
| 950 | Se–Se | 3.88 | 4.2 | 4.75 | 9.34 | 9.34 |
| 1175 | Se–Se | 3.83 | 3.8 | 4.80 | 9.37 | 9.37 |
| 300 | Se–Y | 2.93 | 13.7 | 4.65 | 1.00 | 8.98 |
| 525 | Se–Y | 2.93 | 10.3 | 4.60 | 1.00 | 8.99 |
| 750 | Se–Y | 2.88 | 9.1 | 4.55 | 0.99 | 8.92 |
| 950 | Se–Y | 2.88 | 8.3 | 4.60 | 0.99 | 8.94 |
| 1175 | Se–Y | 2.93 | 7.2 | 4.55 | 0.99 | 8.88 |
| 300 | Se–La | 3.08 | 10.2 | 4.60 | 0.89 | 8.02 |
| 525 | Se–La | 3.03 | 7.4 | 4.65 | 0.89 | 7.97 |
| 750 | Se–La | 3.03 | 6.6 | 4.65 | 0.89 | 7.99 |
| 950 | Se–La | 3.03 | 6.2 | 4.50 | 0.86 | 7.72 |
| 1175 | Se–La | 3.08 | 5.5 | 4.60 | 0.88 | 7.91 |
| 300 | Y–Y | 3.78 | 25.2 | 4.30 | 2.00 | 2.00 |
| 525 | Y–Y | 3.88 | 18.3 | 4.45 | 2.00 | 2.00 |
| 750 | Y–Y | 3.78 | 17.5 | 4.50 | 2.00 | 2.00 |
| 950 | Y–Y | 3.83 | 16.0 | 4.55 | 2.00 | 2.00 |
| 1175 | Y–Y | 3.83 | 13.0 | 4.70 | 2.00 | 2.00 |
| 300 | Y–La | 4.73 | 1.2 | 5.45 | 0.25 | 0.25 |
| 300 | La–La | 3.98 | 13.6 | 4.40 | 1.00 | 1.00 |
| 525 | La–La | 3.98 | 9.6 | 4.45 | 1.00 | 1.00 |
| 750 | La–La | 4.03 | 7.2 | 4.65 | 1.00 | 1.00 |
| 950 | La–La | 4.12 | 6.5 | 4.75 | 1.01 | 1.01 |
| 1175 | La–La | 4.12 | 4.7 | 4.80 | 1.01 | 1.01 |

### Vibrational spectra

Each element's spectrum is the power of the Fourier transform of its velocities, in overlapping windows of 4 ps, with the frequencies corrected for the time step. For comparison the 768 harmonic modes of the same box were found at 0 K by finite displacements, up to 13.1 THz, and none is imaginary beyond 0.3i THz. The difference between the two is from expansion and anharmonic motion.

The spectrum of Li in 1/THz, smoothed by a Gaussian of σ = 0.15 THz, up to 14.9 THz and without the empty rows:

| THz | Harmonic | 300 K | 525 K | 750 K | 950 K | 1175 K |
| --- | --- | --- | --- | --- | --- | --- |
| 0.12 | 0.001 | 0.005 | 0.011 | 0.017 | 0.029 | 0.037 |
| 0.38 | 0.001 | 0.012 | 0.019 | 0.024 | 0.041 | 0.053 |
| 0.62 | 0.008 | 0.024 | 0.029 | 0.034 | 0.052 | 0.065 |
| 0.88 | 0.027 | 0.033 | 0.039 | 0.045 | 0.061 | 0.076 |
| 1.12 | 0.031 | 0.040 | 0.045 | 0.054 | 0.066 | 0.082 |
| 1.38 | 0.043 | 0.051 | 0.052 | 0.059 | 0.069 | 0.086 |
| 1.62 | 0.045 | 0.052 | 0.061 | 0.063 | 0.074 | 0.090 |
| 1.88 | 0.030 | 0.046 | 0.064 | 0.067 | 0.077 | 0.093 |
| 2.12 | 0.027 | 0.044 | 0.065 | 0.071 | 0.081 | 0.098 |
| 2.38 | 0.026 | 0.041 | 0.066 | 0.075 | 0.086 | 0.102 |
| 2.62 | 0.022 | 0.037 | 0.068 | 0.078 | 0.086 | 0.104 |
| 2.88 | 0.018 | 0.035 | 0.070 | 0.082 | 0.089 | 0.108 |
| 3.12 | 0.015 | 0.039 | 0.072 | 0.085 | 0.093 | 0.111 |
| 3.38 | 0.021 | 0.050 | 0.075 | 0.083 | 0.092 | 0.111 |
| 3.62 | 0.033 | 0.059 | 0.075 | 0.082 | 0.091 | 0.106 |
| 3.88 | 0.037 | 0.064 | 0.076 | 0.087 | 0.090 | 0.097 |
| 4.12 | 0.052 | 0.071 | 0.082 | 0.093 | 0.095 | 0.095 |
| 4.38 | 0.070 | 0.079 | 0.093 | 0.095 | 0.099 | 0.098 |
| 4.62 | 0.087 | 0.080 | 0.097 | 0.097 | 0.098 | 0.096 |
| 4.88 | 0.091 | 0.071 | 0.096 | 0.097 | 0.097 | 0.092 |
| 5.12 | 0.099 | 0.062 | 0.096 | 0.092 | 0.091 | 0.090 |
| 5.38 | 0.109 | 0.062 | 0.095 | 0.090 | 0.087 | 0.088 |
| 5.62 | 0.042 | 0.064 | 0.088 | 0.088 | 0.088 | 0.081 |
| 5.88 | 0.044 | 0.061 | 0.077 | 0.084 | 0.087 | 0.074 |
| 6.12 | 0.066 | 0.059 | 0.070 | 0.083 | 0.079 | 0.077 |
| 6.38 | 0.021 | 0.064 | 0.069 | 0.079 | 0.074 | 0.079 |
| 6.62 | 0.016 | 0.073 | 0.073 | 0.073 | 0.071 | 0.075 |
| 6.88 | 0.088 | 0.083 | 0.074 | 0.073 | 0.071 | 0.070 |
| 7.12 | 0.123 | 0.088 | 0.073 | 0.077 | 0.072 | 0.069 |
| 7.38 | 0.067 | 0.093 | 0.074 | 0.077 | 0.075 | 0.068 |
| 7.62 | 0.016 | 0.107 | 0.075 | 0.077 | 0.076 | 0.066 |
| 7.88 | 0.085 | 0.115 | 0.077 | 0.082 | 0.077 | 0.061 |
| 8.12 | 0.174 | 0.107 | 0.079 | 0.085 | 0.078 | 0.055 |
| 8.38 | 0.201 | 0.098 | 0.085 | 0.087 | 0.074 | 0.056 |
| 8.62 | 0.105 | 0.103 | 0.088 | 0.087 | 0.071 | 0.058 |
| 8.88 | 0.022 | 0.124 | 0.087 | 0.083 | 0.071 | 0.057 |
| 9.12 | 0.065 | 0.150 | 0.091 | 0.081 | 0.071 | 0.055 |
| 9.38 | 0.075 | 0.159 | 0.095 | 0.083 | 0.067 | 0.051 |
| 9.62 | 0.091 | 0.150 | 0.101 | 0.085 | 0.066 | 0.051 |
| 9.88 | 0.270 | 0.154 | 0.100 | 0.089 | 0.065 | 0.051 |
| 10.12 | 0.327 | 0.161 | 0.096 | 0.091 | 0.061 | 0.050 |
| 10.38 | 0.276 | 0.140 | 0.096 | 0.087 | 0.059 | 0.049 |
| 10.62 | 0.080 | 0.116 | 0.089 | 0.078 | 0.061 | 0.049 |
| 10.88 | 0.076 | 0.099 | 0.082 | 0.070 | 0.060 | 0.049 |
| 11.12 | 0.224 | 0.074 | 0.077 | 0.062 | 0.054 | 0.047 |
| 11.38 | 0.222 | 0.053 | 0.067 | 0.056 | 0.050 | 0.042 |
| 11.62 | 0.043 | 0.048 | 0.057 | 0.050 | 0.046 | 0.038 |
| 11.88 | 0.001 | 0.052 | 0.053 | 0.043 | 0.042 | 0.035 |
| 12.12 | 0.000 | 0.057 | 0.049 | 0.039 | 0.041 | 0.035 |
| 12.38 | 0.000 | 0.059 | 0.047 | 0.035 | 0.038 | 0.034 |
| 12.62 | 0.002 | 0.050 | 0.043 | 0.031 | 0.033 | 0.031 |
| 12.88 | 0.075 | 0.032 | 0.038 | 0.028 | 0.029 | 0.029 |
| 13.12 | 0.178 | 0.019 | 0.030 | 0.025 | 0.027 | 0.026 |
| 13.38 | 0.033 | 0.013 | 0.025 | 0.022 | 0.025 | 0.024 |
| 13.62 | 0.000 | 0.009 | 0.024 | 0.019 | 0.022 | 0.022 |
| 13.88 | 0.000 | 0.007 | 0.022 | 0.017 | 0.019 | 0.021 |
| 14.12 | 0.000 | 0.007 | 0.018 | 0.017 | 0.018 | 0.020 |
| 14.38 | 0.000 | 0.006 | 0.014 | 0.014 | 0.018 | 0.018 |
| 14.62 | 0.000 | 0.006 | 0.011 | 0.012 | 0.016 | 0.016 |
| 14.88 | 0.000 | 0.005 | 0.010 | 0.011 | 0.014 | 0.015 |

The spectrum of Cl in 1/THz, smoothed by a Gaussian of σ = 0.15 THz, up to 14.9 THz and without the empty rows:

| THz | Harmonic | 300 K | 525 K | 750 K | 950 K | 1175 K |
| --- | --- | --- | --- | --- | --- | --- |
| 0.12 | 0.004 | 0.021 | 0.056 | 0.073 | 0.108 | 0.101 |
| 0.38 | 0.006 | 0.054 | 0.094 | 0.097 | 0.146 | 0.137 |
| 0.62 | 0.045 | 0.118 | 0.134 | 0.127 | 0.167 | 0.167 |
| 0.88 | 0.141 | 0.164 | 0.159 | 0.149 | 0.175 | 0.187 |
| 1.12 | 0.143 | 0.176 | 0.167 | 0.156 | 0.172 | 0.196 |
| 1.38 | 0.245 | 0.178 | 0.177 | 0.163 | 0.173 | 0.199 |
| 1.62 | 0.227 | 0.170 | 0.188 | 0.169 | 0.177 | 0.204 |
| 1.88 | 0.142 | 0.145 | 0.187 | 0.171 | 0.172 | 0.195 |
| 2.12 | 0.092 | 0.113 | 0.167 | 0.170 | 0.166 | 0.177 |
| 2.38 | 0.071 | 0.103 | 0.153 | 0.164 | 0.150 | 0.159 |
| 2.62 | 0.070 | 0.107 | 0.157 | 0.157 | 0.131 | 0.147 |
| 2.88 | 0.136 | 0.104 | 0.153 | 0.138 | 0.126 | 0.140 |
| 3.12 | 0.155 | 0.116 | 0.133 | 0.119 | 0.127 | 0.131 |
| 3.38 | 0.119 | 0.150 | 0.107 | 0.115 | 0.125 | 0.115 |
| 3.62 | 0.164 | 0.157 | 0.092 | 0.113 | 0.121 | 0.105 |
| 3.88 | 0.143 | 0.140 | 0.089 | 0.108 | 0.109 | 0.105 |
| 4.12 | 0.144 | 0.148 | 0.101 | 0.106 | 0.100 | 0.098 |
| 4.38 | 0.198 | 0.159 | 0.110 | 0.105 | 0.094 | 0.089 |
| 4.62 | 0.204 | 0.127 | 0.108 | 0.108 | 0.094 | 0.085 |
| 4.88 | 0.055 | 0.078 | 0.102 | 0.110 | 0.096 | 0.076 |
| 5.12 | 0.052 | 0.063 | 0.093 | 0.103 | 0.090 | 0.067 |
| 5.38 | 0.068 | 0.093 | 0.081 | 0.093 | 0.082 | 0.066 |
| 5.62 | 0.142 | 0.126 | 0.076 | 0.082 | 0.076 | 0.064 |
| 5.88 | 0.161 | 0.114 | 0.078 | 0.072 | 0.073 | 0.062 |
| 6.12 | 0.123 | 0.106 | 0.077 | 0.073 | 0.071 | 0.063 |
| 6.38 | 0.041 | 0.126 | 0.083 | 0.084 | 0.072 | 0.066 |
| 6.62 | 0.041 | 0.121 | 0.110 | 0.094 | 0.076 | 0.069 |
| 6.88 | 0.174 | 0.112 | 0.114 | 0.094 | 0.078 | 0.068 |
| 7.12 | 0.177 | 0.128 | 0.089 | 0.084 | 0.080 | 0.067 |
| 7.38 | 0.154 | 0.102 | 0.079 | 0.076 | 0.076 | 0.070 |
| 7.62 | 0.036 | 0.051 | 0.078 | 0.071 | 0.066 | 0.069 |
| 7.88 | 0.006 | 0.030 | 0.067 | 0.063 | 0.054 | 0.060 |
| 8.12 | 0.009 | 0.022 | 0.045 | 0.050 | 0.045 | 0.049 |
| 8.38 | 0.029 | 0.016 | 0.031 | 0.037 | 0.038 | 0.040 |
| 8.62 | 0.015 | 0.016 | 0.025 | 0.029 | 0.029 | 0.034 |
| 8.88 | 0.002 | 0.018 | 0.020 | 0.027 | 0.024 | 0.030 |
| 9.12 | 0.001 | 0.021 | 0.017 | 0.025 | 0.022 | 0.023 |
| 9.38 | 0.002 | 0.022 | 0.016 | 0.021 | 0.017 | 0.016 |
| 9.62 | 0.011 | 0.019 | 0.014 | 0.018 | 0.013 | 0.013 |
| 9.88 | 0.039 | 0.018 | 0.013 | 0.016 | 0.011 | 0.011 |
| 10.12 | 0.038 | 0.017 | 0.013 | 0.014 | 0.010 | 0.010 |
| 10.38 | 0.027 | 0.015 | 0.012 | 0.011 | 0.009 | 0.009 |
| 10.62 | 0.009 | 0.014 | 0.011 | 0.010 | 0.009 | 0.008 |
| 10.88 | 0.013 | 0.013 | 0.010 | 0.009 | 0.008 | 0.008 |
| 11.12 | 0.039 | 0.010 | 0.009 | 0.008 | 0.007 | 0.007 |
| 11.38 | 0.034 | 0.007 | 0.008 | 0.007 | 0.006 | 0.006 |
| 11.62 | 0.006 | 0.006 | 0.007 | 0.007 | 0.006 | 0.006 |
| 11.88 | 0.000 | 0.007 | 0.006 | 0.006 | 0.006 | 0.006 |
| 12.12 | 0.000 | 0.007 | 0.006 | 0.005 | 0.006 | 0.005 |
| 12.38 | 0.000 | 0.007 | 0.005 | 0.004 | 0.005 | 0.005 |
| 12.62 | 0.000 | 0.007 | 0.005 | 0.004 | 0.005 | 0.005 |
| 12.88 | 0.011 | 0.004 | 0.004 | 0.004 | 0.004 | 0.004 |
| 13.12 | 0.026 | 0.003 | 0.004 | 0.003 | 0.004 | 0.004 |
| 13.38 | 0.005 | 0.002 | 0.003 | 0.003 | 0.003 | 0.004 |
| 13.62 | 0.000 | 0.001 | 0.003 | 0.003 | 0.003 | 0.003 |
| 13.88 | 0.000 | 0.001 | 0.003 | 0.002 | 0.003 | 0.003 |
| 14.12 | 0.000 | 0.001 | 0.002 | 0.002 | 0.003 | 0.003 |
| 14.38 | 0.000 | 0.001 | 0.002 | 0.002 | 0.002 | 0.002 |
| 14.62 | 0.000 | 0.001 | 0.002 | 0.002 | 0.002 | 0.002 |
| 14.88 | 0.000 | 0.001 | 0.001 | 0.002 | 0.002 | 0.002 |

The spectrum of Ge in 1/THz, smoothed by a Gaussian of σ = 0.15 THz, up to 14.9 THz and without the empty rows:

| THz | Harmonic | 300 K | 525 K | 750 K | 950 K | 1175 K |
| --- | --- | --- | --- | --- | --- | --- |
| 0.12 | 0.008 | 0.003 | 0.007 | 0.004 | 0.007 | 0.006 |
| 0.38 | 0.010 | 0.012 | 0.016 | 0.010 | 0.013 | 0.013 |
| 0.62 | 0.019 | 0.023 | 0.028 | 0.024 | 0.025 | 0.026 |
| 0.88 | 0.034 | 0.038 | 0.046 | 0.046 | 0.048 | 0.051 |
| 1.12 | 0.059 | 0.059 | 0.066 | 0.065 | 0.071 | 0.074 |
| 1.38 | 0.069 | 0.079 | 0.083 | 0.079 | 0.089 | 0.087 |
| 1.62 | 0.078 | 0.101 | 0.104 | 0.109 | 0.115 | 0.117 |
| 1.88 | 0.146 | 0.143 | 0.135 | 0.155 | 0.151 | 0.159 |
| 2.12 | 0.190 | 0.170 | 0.147 | 0.177 | 0.161 | 0.164 |
| 2.38 | 0.158 | 0.140 | 0.125 | 0.147 | 0.129 | 0.134 |
| 2.62 | 0.108 | 0.099 | 0.101 | 0.108 | 0.100 | 0.116 |
| 2.88 | 0.088 | 0.093 | 0.103 | 0.111 | 0.112 | 0.127 |
| 3.12 | 0.109 | 0.123 | 0.128 | 0.138 | 0.139 | 0.142 |
| 3.38 | 0.161 | 0.150 | 0.140 | 0.138 | 0.137 | 0.136 |
| 3.62 | 0.138 | 0.137 | 0.121 | 0.114 | 0.107 | 0.113 |
| 3.88 | 0.102 | 0.098 | 0.086 | 0.084 | 0.073 | 0.078 |
| 4.12 | 0.053 | 0.058 | 0.053 | 0.055 | 0.047 | 0.049 |
| 4.38 | 0.032 | 0.036 | 0.032 | 0.032 | 0.030 | 0.033 |
| 4.62 | 0.020 | 0.021 | 0.018 | 0.019 | 0.023 | 0.028 |
| 4.88 | 0.009 | 0.011 | 0.012 | 0.015 | 0.022 | 0.031 |
| 5.12 | 0.006 | 0.009 | 0.011 | 0.015 | 0.028 | 0.041 |
| 5.38 | 0.006 | 0.009 | 0.014 | 0.023 | 0.044 | 0.055 |
| 5.62 | 0.007 | 0.014 | 0.024 | 0.042 | 0.066 | 0.067 |
| 5.88 | 0.015 | 0.031 | 0.046 | 0.064 | 0.077 | 0.070 |
| 6.12 | 0.038 | 0.062 | 0.076 | 0.068 | 0.076 | 0.076 |
| 6.38 | 0.083 | 0.077 | 0.076 | 0.070 | 0.088 | 0.094 |
| 6.62 | 0.068 | 0.067 | 0.072 | 0.108 | 0.121 | 0.115 |
| 6.88 | 0.041 | 0.096 | 0.129 | 0.152 | 0.133 | 0.119 |
| 7.12 | 0.141 | 0.143 | 0.181 | 0.140 | 0.111 | 0.106 |
| 7.38 | 0.218 | 0.130 | 0.152 | 0.101 | 0.093 | 0.103 |
| 7.62 | 0.118 | 0.101 | 0.109 | 0.094 | 0.105 | 0.118 |
| 7.88 | 0.094 | 0.108 | 0.113 | 0.117 | 0.138 | 0.134 |
| 8.12 | 0.117 | 0.147 | 0.143 | 0.146 | 0.151 | 0.139 |
| 8.38 | 0.163 | 0.186 | 0.162 | 0.150 | 0.144 | 0.141 |
| 8.62 | 0.219 | 0.168 | 0.152 | 0.152 | 0.177 | 0.163 |
| 8.88 | 0.120 | 0.177 | 0.183 | 0.206 | 0.224 | 0.190 |
| 9.12 | 0.202 | 0.234 | 0.239 | 0.240 | 0.206 | 0.176 |
| 9.38 | 0.247 | 0.253 | 0.224 | 0.194 | 0.145 | 0.130 |
| 9.62 | 0.238 | 0.194 | 0.155 | 0.117 | 0.088 | 0.082 |
| 9.88 | 0.141 | 0.100 | 0.081 | 0.056 | 0.046 | 0.045 |
| 10.12 | 0.073 | 0.044 | 0.032 | 0.025 | 0.023 | 0.025 |
| 10.38 | 0.038 | 0.018 | 0.013 | 0.013 | 0.014 | 0.017 |
| 10.62 | 0.006 | 0.007 | 0.007 | 0.008 | 0.010 | 0.012 |
| 10.88 | 0.000 | 0.003 | 0.005 | 0.006 | 0.008 | 0.009 |
| 11.12 | 0.001 | 0.002 | 0.004 | 0.005 | 0.007 | 0.007 |
| 11.38 | 0.000 | 0.001 | 0.003 | 0.004 | 0.006 | 0.006 |
| 11.62 | 0.000 | 0.001 | 0.002 | 0.004 | 0.005 | 0.006 |
| 11.88 | 0.000 | 0.001 | 0.002 | 0.003 | 0.005 | 0.005 |
| 12.12 | 0.000 | 0.001 | 0.002 | 0.003 | 0.004 | 0.005 |
| 12.38 | 0.000 | 0.001 | 0.002 | 0.003 | 0.004 | 0.004 |
| 12.62 | 0.000 | 0.001 | 0.002 | 0.003 | 0.003 | 0.004 |
| 12.88 | 0.000 | 0.001 | 0.002 | 0.003 | 0.003 | 0.003 |
| 13.12 | 0.000 | 0.001 | 0.002 | 0.002 | 0.003 | 0.003 |
| 13.38 | 0.000 | 0.001 | 0.002 | 0.002 | 0.002 | 0.003 |
| 13.62 | 0.000 | 0.001 | 0.002 | 0.002 | 0.002 | 0.003 |
| 13.88 | 0.000 | 0.001 | 0.002 | 0.002 | 0.002 | 0.003 |
| 14.12 | 0.000 | 0.001 | 0.002 | 0.002 | 0.002 | 0.002 |
| 14.38 | 0.000 | 0.001 | 0.001 | 0.001 | 0.002 | 0.002 |
| 14.62 | 0.000 | 0.001 | 0.001 | 0.001 | 0.002 | 0.002 |
| 14.88 | 0.000 | 0.001 | 0.001 | 0.001 | 0.002 | 0.002 |

The spectrum of Se in 1/THz, smoothed by a Gaussian of σ = 0.15 THz, up to 14.9 THz and without the empty rows:

| THz | Harmonic | 300 K | 525 K | 750 K | 950 K | 1175 K |
| --- | --- | --- | --- | --- | --- | --- |
| 0.12 | 0.009 | 0.004 | 0.010 | 0.007 | 0.010 | 0.008 |
| 0.38 | 0.011 | 0.016 | 0.026 | 0.019 | 0.022 | 0.020 |
| 0.62 | 0.025 | 0.038 | 0.053 | 0.047 | 0.048 | 0.046 |
| 0.88 | 0.058 | 0.069 | 0.088 | 0.087 | 0.088 | 0.086 |
| 1.12 | 0.100 | 0.106 | 0.113 | 0.114 | 0.120 | 0.120 |
| 1.38 | 0.107 | 0.133 | 0.131 | 0.131 | 0.139 | 0.140 |
| 1.62 | 0.114 | 0.157 | 0.157 | 0.162 | 0.162 | 0.171 |
| 1.88 | 0.181 | 0.189 | 0.178 | 0.193 | 0.184 | 0.202 |
| 2.12 | 0.225 | 0.201 | 0.173 | 0.196 | 0.183 | 0.199 |
| 2.38 | 0.207 | 0.176 | 0.161 | 0.177 | 0.165 | 0.180 |
| 2.62 | 0.173 | 0.149 | 0.158 | 0.163 | 0.156 | 0.174 |
| 2.88 | 0.149 | 0.143 | 0.160 | 0.170 | 0.169 | 0.185 |
| 3.12 | 0.147 | 0.174 | 0.178 | 0.189 | 0.193 | 0.197 |
| 3.38 | 0.212 | 0.214 | 0.195 | 0.197 | 0.200 | 0.199 |
| 3.62 | 0.211 | 0.212 | 0.192 | 0.188 | 0.186 | 0.197 |
| 3.88 | 0.182 | 0.186 | 0.181 | 0.184 | 0.171 | 0.182 |
| 4.12 | 0.164 | 0.180 | 0.175 | 0.179 | 0.160 | 0.157 |
| 4.38 | 0.175 | 0.174 | 0.164 | 0.157 | 0.144 | 0.135 |
| 4.62 | 0.143 | 0.139 | 0.133 | 0.128 | 0.128 | 0.123 |
| 4.88 | 0.107 | 0.104 | 0.104 | 0.108 | 0.113 | 0.114 |
| 5.12 | 0.101 | 0.095 | 0.090 | 0.094 | 0.102 | 0.110 |
| 5.38 | 0.106 | 0.089 | 0.082 | 0.090 | 0.112 | 0.119 |
| 5.62 | 0.074 | 0.083 | 0.098 | 0.116 | 0.145 | 0.130 |
| 5.88 | 0.087 | 0.121 | 0.143 | 0.141 | 0.152 | 0.119 |
| 6.12 | 0.172 | 0.156 | 0.160 | 0.122 | 0.114 | 0.091 |
| 6.38 | 0.170 | 0.120 | 0.110 | 0.080 | 0.072 | 0.065 |
| 6.62 | 0.079 | 0.059 | 0.055 | 0.054 | 0.053 | 0.050 |
| 6.88 | 0.020 | 0.036 | 0.045 | 0.048 | 0.045 | 0.042 |
| 7.12 | 0.037 | 0.038 | 0.049 | 0.039 | 0.036 | 0.035 |
| 7.38 | 0.049 | 0.031 | 0.039 | 0.029 | 0.031 | 0.034 |
| 7.62 | 0.026 | 0.025 | 0.030 | 0.029 | 0.033 | 0.037 |
| 7.88 | 0.024 | 0.029 | 0.033 | 0.035 | 0.040 | 0.038 |
| 8.12 | 0.033 | 0.040 | 0.039 | 0.040 | 0.041 | 0.037 |
| 8.38 | 0.042 | 0.047 | 0.041 | 0.038 | 0.036 | 0.035 |
| 8.62 | 0.054 | 0.040 | 0.036 | 0.036 | 0.041 | 0.037 |
| 8.88 | 0.027 | 0.040 | 0.040 | 0.045 | 0.050 | 0.042 |
| 9.12 | 0.045 | 0.050 | 0.050 | 0.051 | 0.045 | 0.038 |
| 9.38 | 0.052 | 0.052 | 0.046 | 0.041 | 0.031 | 0.028 |
| 9.62 | 0.047 | 0.039 | 0.032 | 0.024 | 0.019 | 0.018 |
| 9.88 | 0.027 | 0.020 | 0.017 | 0.012 | 0.011 | 0.010 |
| 10.12 | 0.014 | 0.009 | 0.007 | 0.006 | 0.006 | 0.006 |
| 10.38 | 0.007 | 0.004 | 0.003 | 0.003 | 0.004 | 0.005 |
| 10.62 | 0.001 | 0.002 | 0.002 | 0.002 | 0.003 | 0.003 |
| 10.88 | 0.000 | 0.001 | 0.001 | 0.002 | 0.003 | 0.003 |
| 11.12 | 0.000 | 0.001 | 0.001 | 0.002 | 0.002 | 0.002 |
| 11.38 | 0.000 | 0.000 | 0.001 | 0.001 | 0.002 | 0.002 |
| 11.62 | 0.000 | 0.000 | 0.001 | 0.001 | 0.002 | 0.002 |
| 11.88 | 0.000 | 0.000 | 0.001 | 0.001 | 0.002 | 0.002 |
| 12.12 | 0.000 | 0.000 | 0.001 | 0.001 | 0.001 | 0.001 |
| 12.38 | 0.000 | 0.000 | 0.001 | 0.001 | 0.001 | 0.001 |
| 12.62 | 0.000 | 0.000 | 0.001 | 0.001 | 0.001 | 0.001 |
| 12.88 | 0.000 | 0.000 | 0.001 | 0.001 | 0.001 | 0.001 |
| 13.12 | 0.000 | 0.000 | 0.001 | 0.001 | 0.001 | 0.001 |
| 13.38 | 0.000 | 0.000 | 0.001 | 0.001 | 0.001 | 0.001 |
| 13.62 | 0.000 | 0.000 | 0.000 | 0.001 | 0.001 | 0.001 |
| 13.88 | 0.000 | 0.000 | 0.000 | 0.001 | 0.001 | 0.001 |
| 14.12 | 0.000 | 0.000 | 0.000 | 0.000 | 0.001 | 0.001 |
| 14.38 | 0.000 | 0.000 | 0.000 | 0.000 | 0.001 | 0.001 |
| 14.62 | 0.000 | 0.000 | 0.000 | 0.000 | 0.001 | 0.001 |
| 14.88 | 0.000 | 0.000 | 0.000 | 0.000 | 0.001 | 0.001 |

The spectrum of Y in 1/THz, smoothed by a Gaussian of σ = 0.15 THz, up to 14.9 THz and without the empty rows:

| THz | Harmonic | 300 K | 525 K | 750 K | 950 K | 1175 K |
| --- | --- | --- | --- | --- | --- | --- |
| 0.12 | 0.010 | 0.007 | 0.016 | 0.010 | 0.015 | 0.011 |
| 0.38 | 0.014 | 0.023 | 0.038 | 0.028 | 0.031 | 0.027 |
| 0.62 | 0.030 | 0.052 | 0.077 | 0.073 | 0.067 | 0.063 |
| 0.88 | 0.079 | 0.093 | 0.127 | 0.137 | 0.120 | 0.118 |
| 1.12 | 0.136 | 0.138 | 0.151 | 0.162 | 0.144 | 0.150 |
| 1.38 | 0.143 | 0.156 | 0.139 | 0.141 | 0.130 | 0.140 |
| 1.62 | 0.114 | 0.145 | 0.135 | 0.130 | 0.125 | 0.133 |
| 1.88 | 0.119 | 0.144 | 0.140 | 0.144 | 0.146 | 0.153 |
| 2.12 | 0.135 | 0.157 | 0.137 | 0.157 | 0.162 | 0.172 |
| 2.38 | 0.160 | 0.154 | 0.138 | 0.155 | 0.159 | 0.173 |
| 2.62 | 0.159 | 0.146 | 0.140 | 0.148 | 0.148 | 0.157 |
| 2.88 | 0.148 | 0.124 | 0.117 | 0.124 | 0.127 | 0.137 |
| 3.12 | 0.077 | 0.100 | 0.092 | 0.100 | 0.113 | 0.125 |
| 3.38 | 0.089 | 0.101 | 0.089 | 0.092 | 0.107 | 0.117 |
| 3.62 | 0.086 | 0.098 | 0.083 | 0.086 | 0.092 | 0.109 |
| 3.88 | 0.081 | 0.082 | 0.072 | 0.082 | 0.086 | 0.100 |
| 4.12 | 0.059 | 0.063 | 0.071 | 0.087 | 0.097 | 0.104 |
| 4.38 | 0.041 | 0.062 | 0.099 | 0.119 | 0.132 | 0.136 |
| 4.62 | 0.055 | 0.094 | 0.163 | 0.188 | 0.198 | 0.194 |
| 4.88 | 0.122 | 0.178 | 0.248 | 0.264 | 0.258 | 0.239 |
| 5.12 | 0.324 | 0.303 | 0.298 | 0.277 | 0.261 | 0.242 |
| 5.38 | 0.407 | 0.355 | 0.272 | 0.240 | 0.236 | 0.210 |
| 5.62 | 0.337 | 0.287 | 0.229 | 0.199 | 0.206 | 0.171 |
| 5.88 | 0.241 | 0.215 | 0.199 | 0.165 | 0.177 | 0.155 |
| 6.12 | 0.200 | 0.186 | 0.174 | 0.165 | 0.154 | 0.145 |
| 6.38 | 0.221 | 0.169 | 0.153 | 0.149 | 0.117 | 0.113 |
| 6.62 | 0.201 | 0.118 | 0.110 | 0.092 | 0.077 | 0.078 |
| 6.88 | 0.083 | 0.055 | 0.063 | 0.054 | 0.051 | 0.056 |
| 7.12 | 0.016 | 0.030 | 0.038 | 0.037 | 0.038 | 0.039 |
| 7.38 | 0.021 | 0.023 | 0.027 | 0.026 | 0.030 | 0.032 |
| 7.62 | 0.010 | 0.014 | 0.019 | 0.021 | 0.027 | 0.031 |
| 7.88 | 0.005 | 0.014 | 0.017 | 0.020 | 0.026 | 0.027 |
| 8.12 | 0.009 | 0.019 | 0.019 | 0.020 | 0.023 | 0.021 |
| 8.38 | 0.016 | 0.020 | 0.019 | 0.018 | 0.019 | 0.018 |
| 8.62 | 0.014 | 0.014 | 0.014 | 0.014 | 0.016 | 0.018 |
| 8.88 | 0.003 | 0.010 | 0.012 | 0.014 | 0.017 | 0.016 |
| 9.12 | 0.005 | 0.011 | 0.013 | 0.013 | 0.015 | 0.013 |
| 9.38 | 0.010 | 0.012 | 0.011 | 0.010 | 0.011 | 0.010 |
| 9.62 | 0.007 | 0.009 | 0.007 | 0.007 | 0.007 | 0.007 |
| 9.88 | 0.003 | 0.004 | 0.005 | 0.005 | 0.005 | 0.005 |
| 10.12 | 0.001 | 0.002 | 0.003 | 0.004 | 0.004 | 0.004 |
| 10.38 | 0.000 | 0.002 | 0.002 | 0.003 | 0.003 | 0.004 |
| 10.62 | 0.000 | 0.001 | 0.002 | 0.002 | 0.003 | 0.003 |
| 10.88 | 0.000 | 0.001 | 0.002 | 0.002 | 0.002 | 0.003 |
| 11.12 | 0.000 | 0.001 | 0.001 | 0.001 | 0.002 | 0.002 |
| 11.38 | 0.000 | 0.000 | 0.001 | 0.001 | 0.001 | 0.002 |
| 11.62 | 0.000 | 0.000 | 0.001 | 0.001 | 0.001 | 0.001 |
| 11.88 | 0.000 | 0.000 | 0.001 | 0.001 | 0.001 | 0.001 |
| 12.12 | 0.000 | 0.000 | 0.000 | 0.001 | 0.001 | 0.001 |
| 12.38 | 0.000 | 0.000 | 0.000 | 0.000 | 0.001 | 0.001 |
| 12.62 | 0.000 | 0.000 | 0.000 | 0.000 | 0.001 | 0.001 |
| 12.88 | 0.000 | 0.000 | 0.000 | 0.000 | 0.000 | 0.001 |

The spectrum of La in 1/THz, smoothed by a Gaussian of σ = 0.15 THz, up to 14.9 THz and without the empty rows:

| THz | Harmonic | 300 K | 525 K | 750 K | 950 K | 1175 K |
| --- | --- | --- | --- | --- | --- | --- |
| 0.12 | 0.015 | 0.010 | 0.050 | 0.035 | 0.065 | 0.063 |
| 0.38 | 0.021 | 0.035 | 0.105 | 0.071 | 0.111 | 0.100 |
| 0.62 | 0.047 | 0.085 | 0.174 | 0.142 | 0.177 | 0.152 |
| 0.88 | 0.100 | 0.161 | 0.223 | 0.218 | 0.240 | 0.208 |
| 1.12 | 0.206 | 0.225 | 0.222 | 0.239 | 0.248 | 0.234 |
| 1.38 | 0.216 | 0.227 | 0.200 | 0.222 | 0.217 | 0.224 |
| 1.62 | 0.170 | 0.214 | 0.201 | 0.222 | 0.206 | 0.223 |
| 1.88 | 0.220 | 0.240 | 0.227 | 0.250 | 0.228 | 0.256 |
| 2.12 | 0.266 | 0.276 | 0.245 | 0.256 | 0.235 | 0.275 |
| 2.38 | 0.303 | 0.267 | 0.234 | 0.209 | 0.194 | 0.238 |
| 2.62 | 0.271 | 0.200 | 0.186 | 0.156 | 0.146 | 0.175 |
| 2.88 | 0.141 | 0.127 | 0.126 | 0.118 | 0.125 | 0.133 |
| 3.12 | 0.090 | 0.104 | 0.100 | 0.100 | 0.117 | 0.122 |
| 3.38 | 0.103 | 0.116 | 0.095 | 0.101 | 0.114 | 0.121 |
| 3.62 | 0.112 | 0.122 | 0.092 | 0.116 | 0.114 | 0.123 |
| 3.88 | 0.129 | 0.126 | 0.102 | 0.137 | 0.127 | 0.129 |
| 4.12 | 0.142 | 0.147 | 0.128 | 0.162 | 0.150 | 0.142 |
| 4.38 | 0.170 | 0.193 | 0.189 | 0.202 | 0.182 | 0.158 |
| 4.62 | 0.255 | 0.232 | 0.235 | 0.213 | 0.193 | 0.162 |
| 4.88 | 0.276 | 0.220 | 0.198 | 0.180 | 0.177 | 0.142 |
| 5.12 | 0.219 | 0.179 | 0.142 | 0.140 | 0.139 | 0.108 |
| 5.38 | 0.192 | 0.128 | 0.106 | 0.094 | 0.087 | 0.075 |
| 5.62 | 0.085 | 0.072 | 0.068 | 0.056 | 0.056 | 0.055 |
| 5.88 | 0.033 | 0.042 | 0.043 | 0.040 | 0.044 | 0.044 |
| 6.12 | 0.027 | 0.035 | 0.034 | 0.035 | 0.035 | 0.037 |
| 6.38 | 0.017 | 0.032 | 0.031 | 0.034 | 0.029 | 0.033 |
| 6.62 | 0.013 | 0.027 | 0.035 | 0.032 | 0.026 | 0.029 |
| 6.88 | 0.030 | 0.024 | 0.035 | 0.029 | 0.025 | 0.026 |
| 7.12 | 0.026 | 0.027 | 0.027 | 0.026 | 0.024 | 0.023 |
| 7.38 | 0.035 | 0.022 | 0.022 | 0.022 | 0.021 | 0.021 |
| 7.62 | 0.010 | 0.012 | 0.019 | 0.019 | 0.018 | 0.021 |
| 7.88 | 0.004 | 0.008 | 0.016 | 0.017 | 0.015 | 0.019 |
| 8.12 | 0.004 | 0.007 | 0.012 | 0.014 | 0.013 | 0.016 |
| 8.38 | 0.003 | 0.006 | 0.009 | 0.011 | 0.012 | 0.013 |
| 8.62 | 0.004 | 0.006 | 0.007 | 0.010 | 0.011 | 0.012 |
| 8.88 | 0.003 | 0.006 | 0.006 | 0.010 | 0.010 | 0.011 |
| 9.12 | 0.003 | 0.006 | 0.007 | 0.010 | 0.009 | 0.009 |
| 9.38 | 0.004 | 0.006 | 0.006 | 0.008 | 0.006 | 0.006 |
| 9.62 | 0.004 | 0.005 | 0.005 | 0.005 | 0.004 | 0.005 |
| 9.88 | 0.004 | 0.003 | 0.003 | 0.004 | 0.003 | 0.004 |
| 10.12 | 0.004 | 0.002 | 0.002 | 0.003 | 0.002 | 0.003 |
| 10.38 | 0.003 | 0.002 | 0.002 | 0.002 | 0.002 | 0.002 |
| 10.62 | 0.001 | 0.001 | 0.001 | 0.001 | 0.002 | 0.002 |
| 10.88 | 0.001 | 0.001 | 0.001 | 0.001 | 0.001 | 0.001 |
| 11.12 | 0.002 | 0.001 | 0.001 | 0.001 | 0.001 | 0.001 |
| 11.38 | 0.001 | 0.001 | 0.001 | 0.001 | 0.001 | 0.001 |
| 11.62 | 0.000 | 0.000 | 0.001 | 0.001 | 0.001 | 0.001 |
| 11.88 | 0.000 | 0.000 | 0.001 | 0.001 | 0.001 | 0.001 |
| 12.12 | 0.000 | 0.000 | 0.000 | 0.000 | 0.001 | 0.001 |
| 12.38 | 0.000 | 0.000 | 0.000 | 0.000 | 0.001 | 0.001 |

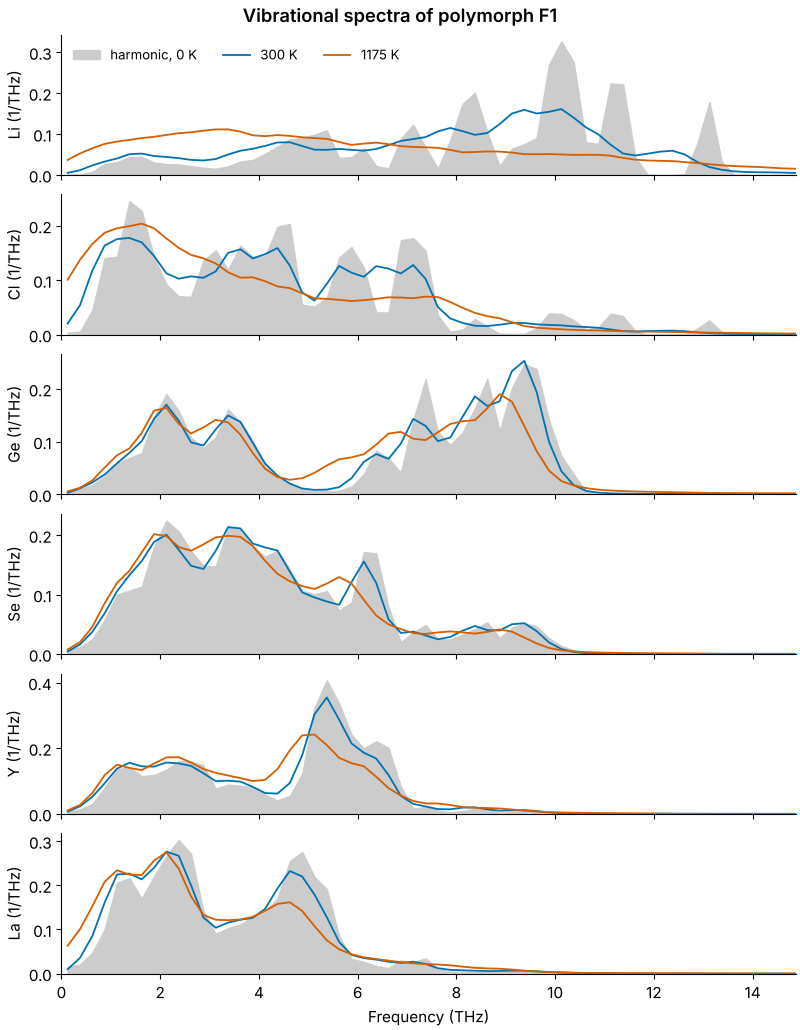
Each element's vibrational spectrum in polymorph F1, from its velocities at 300 and 1175 K, over the harmonic spectrum of the same box at 0 K (grey). Each curve has an area of 1.

Each element's mean frequency is the first moment of its spectrum before smoothing, from 0.2 THz to a quarter above the highest harmonic mode. Broad tails count in it, so it can rise while the peaks fall. The table has it in THz, with the error from the scatter between parts of the run, and its change from the harmonic one.

| Element | Harmonic | 300 K | 525 K | 750 K | 950 K | 1175 K |
| --- | --- | --- | --- | --- | --- | --- |
| Li | 8.35 | 7.70 ± 0.08 (−7.8%) | 7.19 ± 0.08 (−13.9%) | 6.85 ± 0.06 (−18.0%) | 6.53 ± 0.05 (−21.8%) | 6.08 ± 0.05 (−27.1%) |
| Cl | 4.46 | 4.26 ± 0.04 (−4.6%) | 4.05 ± 0.04 (−9.4%) | 4.09 ± 0.04 (−8.4%) | 3.86 ± 0.03 (−13.6%) | 3.74 ± 0.05 (−16.1%) |
| Ge | 6.12 | 6.08 ± 0.04 (−0.6%) | 6.04 ± 0.08 (−1.3%) | 5.88 ± 0.07 (−3.8%) | 5.85 ± 0.04 (−4.3%) | 5.72 ± 0.08 (−6.5%) |
| Se | 4.24 | 4.17 ± 0.02 (−1.7%) | 4.15 ± 0.04 (−2.1%) | 4.08 ± 0.04 (−3.8%) | 4.10 ± 0.03 (−3.3%) | 4.00 ± 0.04 (−5.7%) |
| Y | 4.37 | 4.23 ± 0.07 (−3.3%) | 4.18 ± 0.04 (−4.4%) | 4.10 ± 0.07 (−6.2%) | 4.13 ± 0.05 (−5.5%) | 4.06 ± 0.07 (−7.0%) |
| La | 3.36 | 3.25 ± 0.03 (−3.3%) | 3.12 ± 0.01 (−7.2%) | 3.17 ± 0.03 (−5.9%) | 3.06 ± 0.02 (−9.0%) | 3.04 ± 0.04 (−9.5%) |

## The melt of LiLaYGe3Se9Cl

Classical molecular dynamics of the melt in a learned interatomic potential, with diffusion from mean squared displacements and viscosity from the Green–Kubo relation. A melt has no memory of a polymorph, so this holds for the composition. The box holds 256 atoms for 82 ps, so the melt cannot part into two liquids or lose a gas as a real one might, and diffusion in so small a box is somewhat too slow. The nuclei are classical, and the potential has no explicit electrons.

A box of 256 atoms was melted at 2000 K and drawn out into a cube. Copies were run at 1.05, 1.2 and 1.35 times 1290 K, a working value that was set from the runs on polymorph F1 and is not a melting point. Each settled for 12 ps and was measured for 20 ps at zero pressure, and then ran for 50 ps at its mean volume with a weak thermostat. The time step was 2 fs.

A run is left out if it swelled to over 2.5 times the volume of the crystal at rest, as when something boils off, or if its volume drifted steadily by over 6% from the first three tenths of the measured stretch to the last three. So is any run hotter than one that swelled.

| T (K) | Volume over the crystal's | Drift (%) | Kept |
| --- | --- | --- | --- |
| 1350 | 0.97 ± 0.01 | 1.5 | yes |
| 1550 | 0.98 ± 0.01 | -0.3 | yes |
| 1740 | 1.02 ± 0.02 | -0.7 | yes |

### Density and heat capacity

The enthalpy is measured from the crystal at rest, whose volume is 30.70 Å³ per atom. Errors are from five blocks, and are doubled, since a melt's blocks are correlated. The density is 1.66054 × 74.927/V, where 74.927 is the mean atomic mass.

| T set (K) | T found (K) | Enthalpy (meV/atom) | V (Å³/atom) | Density (g/cm³) |
| --- | --- | --- | --- | --- |
| 1350 | 1354 | 533.9 ± 4.5 | 29.65 ± 0.44 | 4.197 ± 0.062 |
| 1550 | 1544 | 630.3 ± 9.7 | 30.24 ± 0.13 | 4.115 ± 0.018 |
| 1740 | 1744 | 721.4 ± 10.0 | 31.21 ± 0.49 | 3.986 ± 0.062 |

A melt that is still settling, or boiling, shows a drift. These are successive tenths of each measured stretch, as the enthalpy and V.

| Tenth | 1350 K | 1550 K | 1740 K |
| --- | --- | --- | --- |
| 1 | 534.9, 29.82 | 642.7, 30.62 | 702.3, 30.78 |
| 2 | 520.9, 29.80 | 600.0, 30.29 | 716.5, 31.13 |
| 3 | 538.3, 29.83 | 611.5, 30.08 | 705.1, 32.62 |
| 4 | 526.8, 29.01 | 622.5, 30.42 | 720.0, 31.04 |
| 5 | 530.0, 28.62 | 614.9, 30.73 | 723.4, 30.39 |
| 6 | 552.0, 29.28 | 649.9, 29.81 | 719.5, 30.59 |
| 7 | 523.9, 29.33 | 654.1, 29.74 | 743.3, 31.72 |
| 8 | 539.8, 30.24 | 624.0, 30.47 | 731.2, 31.62 |
| 9 | 535.6, 30.33 | 651.9, 29.87 | 713.9, 30.58 |
| 10 | 537.2, 30.21 | 632.0, 30.35 | 738.8, 31.68 |

A straight line's slope is Σ (T − T̄) y / Σ (T − T̄)², with the temperatures found, and its error is from the points' errors or their scatter, whichever is larger. With y = ln V the expansion is 10.07/76067 = 132 ± 55 × 10⁻⁶/K, and with y the enthalpy the heat capacity is 36548/76067 = 0.4805 meV/K per atom, or 5.58 ± 0.33 k.

### Structure

g(r) is the density of one element's atoms at a distance r from another's, over their mean density. It was gathered in steps of 0.05 Å, and is printed in steps of 0.1 Å from the first that isn't empty.

At 1350 K:

| r (Å) | Li–Li | Li–Cl | Li–Ge | Li–Se | Li–Y | Li–La | Cl–Cl | Cl–Ge | Cl–Se | Cl–Y | Cl–La | Ge–Ge | Ge–Se | Ge–Y | Ge–La | Se–Se | Se–Y | Se–La | Y–Y | Y–La | La–La |
| --- | --- | --- | --- | --- | --- | --- | --- | --- | --- | --- | --- | --- | --- | --- | --- | --- | --- | --- | --- | --- | --- |
| 1.85 | 0 | 0.11 | 0 | 0 | 0 | 0 | 0 | 0 | 0 | 0 | 0 | 0 | 0 | 0 | 0 | 0 | 0 | 0 | 0 | 0 | 0 |
| 1.95 | 0 | 1.07 | 0 | 0.01 | 0 | 0 | 0 | 0 | 0 | 0 | 0 | 0 | 0 | 0 | 0 | 0 | 0 | 0 | 0 | 0 | 0 |
| 2.05 | 0 | 3.62 | 0 | 0.03 | 0 | 0 | 0 | 0.02 | 0 | 0 | 0 | 0 | 0.05 | 0 | 0 | 0 | 0 | 0 | 0 | 0 | 0 |
| 2.15 | 0 | 6.27 | 0 | 0.21 | 0 | 0 | 0 | 0.05 | 0 | 0.04 | 0 | 0.01 | 0.81 | 0 | 0 | 0.06 | 0 | 0 | 0 | 0 | 0 |
| 2.25 | 0 | 6.82 | 0.02 | 0.75 | 0 | 0 | 0 | 0.15 | 0 | 0.19 | 0 | 0.07 | 3.47 | 0 | 0 | 0.38 | 0 | 0 | 0 | 0 | 0 |
| 2.35 | 0 | 8.41 | 0.02 | 1.46 | 0 | 0 | 0 | 0.16 | 0 | 1.35 | 0.03 | 0.29 | 5.61 | 0 | 0 | 0.67 | 0.02 | 0 | 0 | 0 | 0 |
| 2.45 | 0.12 | 6.26 | 0.04 | 1.99 | 0 | 0 | 0 | 0.20 | 0 | 4.84 | 0.40 | 0.47 | 5.08 | 0 | 0 | 0.63 | 0.16 | 0 | 0 | 0 | 0 |
| 2.55 | 0.23 | 5.18 | 0.14 | 2.29 | 0 | 0 | 0 | 0.12 | 0 | 8.03 | 2.08 | 0.49 | 3.47 | 0 | 0 | 0.36 | 0.92 | 0.05 | 0 | 0 | 0 |
| 2.65 | 0.11 | 3.99 | 0.23 | 2.26 | 0 | 0 | 0.05 | 0.12 | 0.01 | 9.14 | 4.42 | 0.36 | 2.20 | 0.01 | 0 | 0.18 | 2.53 | 0.38 | 0 | 0 | 0 |
| 2.75 | 0.20 | 2.99 | 0.30 | 1.89 | 0.03 | 0 | 0.10 | 0.12 | 0.04 | 7.02 | 5.41 | 0.47 | 1.36 | 0.02 | 0.03 | 0.16 | 4.49 | 1.38 | 0 | 0 | 0 |
| 2.85 | 0.65 | 2.17 | 0.43 | 1.60 | 0.02 | 0 | 0.32 | 0.22 | 0.11 | 4.84 | 5.92 | 0.28 | 0.89 | 0.08 | 0.06 | 0.18 | 5.01 | 3.07 | 0 | 0 | 0 |
| 2.95 | 0.48 | 1.67 | 0.61 | 1.43 | 0.17 | 0.04 | 0.65 | 0.25 | 0.18 | 3.35 | 5.01 | 0.36 | 0.67 | 0.09 | 0.10 | 0.26 | 4.35 | 4.29 | 0 | 0 | 0 |
| 3.05 | 1.06 | 1.79 | 0.75 | 1.17 | 0.14 | 0.12 | 1.34 | 0.33 | 0.36 | 1.81 | 3.41 | 0.56 | 0.61 | 0.24 | 0.18 | 0.37 | 3.28 | 4.31 | 0 | 0 | 0 |
| 3.15 | 0.99 | 1.29 | 0.82 | 1.00 | 0.38 | 0.17 | 2.36 | 0.33 | 0.67 | 0.87 | 2.46 | 0.78 | 0.52 | 0.46 | 0.23 | 0.53 | 2.29 | 3.96 | 0 | 0 | 0 |
| 3.25 | 0.96 | 0.97 | 1.07 | 0.80 | 0.50 | 0.23 | 2.68 | 0.36 | 0.94 | 0.86 | 1.32 | 1.09 | 0.53 | 0.65 | 0.42 | 0.75 | 1.38 | 3.09 | 0 | 0 | 0 |
| 3.35 | 0.84 | 0.91 | 1.15 | 0.85 | 0.52 | 0.42 | 3.17 | 0.41 | 1.26 | 0.55 | 1.19 | 1.18 | 0.56 | 0.95 | 0.61 | 0.99 | 0.99 | 2.13 | 0.03 | 0 | 0 |
| 3.45 | 1.30 | 0.73 | 1.36 | 0.82 | 0.74 | 0.51 | 3.93 | 0.48 | 1.46 | 0.38 | 0.73 | 1.46 | 0.64 | 1.32 | 0.77 | 1.35 | 0.68 | 1.61 | 0.03 | 0 | 0 |
| 3.55 | 1.32 | 0.96 | 1.30 | 0.79 | 0.90 | 0.76 | 3.98 | 0.42 | 1.61 | 0.46 | 0.34 | 1.69 | 0.64 | 1.65 | 1.15 | 1.65 | 0.52 | 1.12 | 0.06 | 0 | 0 |
| 3.65 | 1.16 | 0.81 | 1.36 | 0.71 | 1.03 | 0.74 | 3.42 | 0.47 | 1.71 | 0.40 | 0.27 | 1.45 | 0.66 | 1.84 | 1.37 | 1.90 | 0.41 | 0.83 | 0.20 | 0.08 | 0 |
| 3.75 | 1.39 | 0.81 | 1.45 | 0.65 | 1.33 | 1.00 | 3.00 | 0.62 | 1.73 | 0.32 | 0.38 | 1.69 | 0.72 | 1.82 | 1.50 | 1.97 | 0.40 | 0.67 | 0.59 | 0.34 | 0.03 |
| 3.85 | 0.97 | 0.60 | 1.43 | 0.76 | 1.22 | 1.46 | 2.59 | 0.62 | 1.73 | 0.31 | 0.46 | 1.40 | 0.71 | 1.97 | 1.74 | 2.03 | 0.38 | 0.57 | 0.82 | 0.52 | 0.13 |
| 3.95 | 1.38 | 0.70 | 1.35 | 0.76 | 1.32 | 1.59 | 2.20 | 0.54 | 1.56 | 0.24 | 0.24 | 1.35 | 0.76 | 1.71 | 1.78 | 1.94 | 0.39 | 0.48 | 1.13 | 0.78 | 0.31 |
| 4.05 | 1.06 | 0.87 | 1.48 | 0.74 | 1.72 | 1.40 | 2.14 | 0.70 | 1.43 | 0.26 | 0.29 | 1.31 | 0.78 | 1.63 | 1.70 | 1.76 | 0.40 | 0.47 | 1.17 | 1.19 | 0.76 |
| 4.15 | 1.21 | 0.78 | 1.43 | 0.73 | 1.51 | 1.31 | 2.24 | 0.69 | 1.38 | 0.37 | 0.27 | 1.25 | 0.76 | 1.77 | 1.55 | 1.57 | 0.41 | 0.48 | 1.75 | 1.42 | 1.05 |
| 4.25 | 1.08 | 0.76 | 1.32 | 0.76 | 1.49 | 1.49 | 1.65 | 0.72 | 1.23 | 0.37 | 0.29 | 1.16 | 0.78 | 1.46 | 1.60 | 1.35 | 0.42 | 0.43 | 1.57 | 1.75 | 1.46 |
| 4.35 | 1.26 | 0.85 | 1.28 | 0.72 | 1.61 | 1.23 | 1.66 | 0.69 | 1.04 | 0.36 | 0.34 | 1.00 | 0.78 | 1.32 | 1.48 | 1.13 | 0.49 | 0.45 | 1.74 | 1.80 | 1.65 |
| 4.45 | 1.29 | 0.95 | 1.22 | 0.80 | 1.40 | 1.60 | 1.28 | 0.75 | 0.99 | 0.65 | 0.40 | 1.01 | 0.78 | 1.27 | 1.44 | 0.98 | 0.53 | 0.52 | 1.91 | 1.72 | 1.39 |
| 4.55 | 1.13 | 0.79 | 1.18 | 0.77 | 1.32 | 1.45 | 1.28 | 0.80 | 0.94 | 0.48 | 0.39 | 0.80 | 0.81 | 1.18 | 1.26 | 0.90 | 0.53 | 0.49 | 1.40 | 1.88 | 1.51 |
| 4.65 | 1.14 | 1.01 | 1.04 | 0.79 | 1.38 | 1.54 | 1.15 | 0.87 | 0.92 | 0.58 | 0.44 | 0.81 | 0.85 | 1.18 | 1.31 | 0.80 | 0.63 | 0.59 | 1.40 | 1.77 | 1.41 |
| 4.75 | 1.19 | 1.04 | 1.06 | 0.84 | 1.23 | 1.63 | 0.97 | 0.94 | 0.89 | 0.57 | 0.52 | 0.76 | 0.84 | 1.00 | 1.33 | 0.76 | 0.66 | 0.59 | 1.41 | 1.77 | 1.40 |
| 4.85 | 1.12 | 0.95 | 1.03 | 0.85 | 1.56 | 1.40 | 0.95 | 0.94 | 0.84 | 0.64 | 0.55 | 0.77 | 0.88 | 0.91 | 1.21 | 0.74 | 0.73 | 0.68 | 1.22 | 1.35 | 1.38 |
| 4.95 | 0.85 | 1.10 | 0.97 | 0.94 | 1.34 | 1.62 | 0.99 | 1.03 | 0.84 | 0.79 | 0.68 | 0.70 | 0.94 | 0.87 | 1.13 | 0.72 | 0.83 | 0.68 | 1.46 | 1.63 | 1.43 |
| 5.05 | 1.07 | 0.96 | 0.99 | 0.94 | 1.44 | 1.44 | 1.04 | 1.10 | 0.81 | 0.98 | 0.70 | 0.72 | 0.98 | 0.75 | 1.06 | 0.74 | 0.85 | 0.73 | 1.42 | 1.39 | 1.26 |
| 5.15 | 0.94 | 1.02 | 0.96 | 0.95 | 1.42 | 1.38 | 1.04 | 1.19 | 0.80 | 1.05 | 0.68 | 0.76 | 1.01 | 0.82 | 0.99 | 0.79 | 0.82 | 0.79 | 1.19 | 1.35 | 1.36 |
| 5.25 | 0.82 | 1.25 | 0.85 | 1.00 | 1.41 | 1.36 | 0.99 | 1.21 | 0.89 | 0.96 | 0.95 | 0.84 | 1.08 | 0.66 | 0.93 | 0.80 | 0.92 | 0.84 | 0.96 | 1.60 | 1.38 |
| 5.35 | 0.84 | 1.23 | 0.89 | 1.05 | 1.28 | 1.44 | 1.16 | 1.19 | 0.96 | 1.15 | 0.95 | 0.83 | 1.15 | 0.65 | 0.80 | 0.85 | 0.99 | 0.89 | 1.16 | 1.44 | 0.96 |
| 5.45 | 0.70 | 1.09 | 0.83 | 1.10 | 1.12 | 1.25 | 0.83 | 1.23 | 0.97 | 1.17 | 1.07 | 0.82 | 1.20 | 0.67 | 0.82 | 0.92 | 1.01 | 0.95 | 1.28 | 1.56 | 1.26 |
| 5.55 | 0.88 | 0.98 | 0.86 | 1.15 | 1.17 | 1.10 | 0.91 | 1.34 | 0.97 | 1.15 | 1.15 | 0.88 | 1.23 | 0.61 | 0.83 | 0.93 | 1.10 | 1.00 | 1.19 | 1.45 | 1.15 |
| 5.65 | 0.77 | 1.05 | 0.83 | 1.13 | 1.01 | 1.05 | 0.72 | 1.39 | 0.95 | 1.35 | 1.25 | 0.85 | 1.25 | 0.59 | 0.67 | 0.96 | 1.09 | 1.01 | 1.04 | 1.38 | 0.96 |
| 5.75 | 0.86 | 1.23 | 0.81 | 1.09 | 0.87 | 1.11 | 0.83 | 1.32 | 0.91 | 1.34 | 1.39 | 0.90 | 1.27 | 0.64 | 0.74 | 0.98 | 1.16 | 1.06 | 0.77 | 1.22 | 0.92 |
| 5.85 | 0.92 | 1.23 | 0.87 | 1.19 | 0.88 | 0.95 | 0.94 | 1.15 | 0.86 | 1.32 | 1.31 | 0.98 | 1.21 | 0.63 | 0.74 | 0.97 | 1.25 | 1.10 | 0.88 | 1.16 | 1.18 |
| 5.95 | 0.85 | 1.23 | 0.82 | 1.15 | 0.87 | 0.85 | 0.95 | 1.14 | 0.89 | 1.54 | 1.36 | 0.94 | 1.19 | 0.67 | 0.69 | 0.97 | 1.19 | 1.13 | 0.58 | 1.13 | 0.83 |

At 1550 K:

| r (Å) | Li–Li | Li–Cl | Li–Ge | Li–Se | Li–Y | Li–La | Cl–Cl | Cl–Ge | Cl–Se | Cl–Y | Cl–La | Ge–Ge | Ge–Se | Ge–Y | Ge–La | Se–Se | Se–Y | Se–La | Y–Y | Y–La | La–La |
| --- | --- | --- | --- | --- | --- | --- | --- | --- | --- | --- | --- | --- | --- | --- | --- | --- | --- | --- | --- | --- | --- |
| 1.75 | 0 | 0.06 | 0 | 0 | 0 | 0 | 0 | 0 | 0 | 0 | 0 | 0 | 0 | 0 | 0 | 0 | 0 | 0 | 0 | 0 | 0 |
| 1.85 | 0 | 0.33 | 0 | 0 | 0 | 0 | 0 | 0 | 0 | 0 | 0 | 0 | 0 | 0 | 0 | 0 | 0 | 0 | 0 | 0 | 0 |
| 1.95 | 0 | 1.55 | 0 | 0.02 | 0 | 0 | 0 | 0 | 0 | 0 | 0 | 0 | 0 | 0 | 0 | 0 | 0 | 0 | 0 | 0 | 0 |
| 2.05 | 0 | 3.79 | 0 | 0.07 | 0 | 0 | 0 | 0 | 0 | 0 | 0 | 0 | 0.07 | 0 | 0 | 0.01 | 0 | 0 | 0 | 0 | 0 |
| 2.15 | 0.08 | 6.15 | 0 | 0.26 | 0 | 0 | 0 | 0.12 | 0 | 0 | 0 | 0 | 0.68 | 0 | 0 | 0.10 | 0 | 0 | 0 | 0 | 0 |
| 2.25 | 0 | 7.64 | 0.04 | 0.87 | 0 | 0 | 0 | 0.14 | 0 | 0.15 | 0 | 0.08 | 2.68 | 0 | 0 | 0.46 | 0 | 0 | 0 | 0 | 0 |
| 2.35 | 0.07 | 7.83 | 0.05 | 1.41 | 0 | 0 | 0 | 0.27 | 0 | 1.35 | 0.03 | 0.21 | 4.54 | 0 | 0 | 0.83 | 0.02 | 0 | 0 | 0 | 0 |
| 2.45 | 0.19 | 5.39 | 0.11 | 1.99 | 0 | 0 | 0 | 0.36 | 0 | 3.84 | 0.45 | 0.46 | 4.51 | 0 | 0 | 0.77 | 0.23 | 0 | 0 | 0 | 0 |
| 2.55 | 0.12 | 4.43 | 0.30 | 1.95 | 0 | 0 | 0 | 0.21 | 0.01 | 6.83 | 2.39 | 0.46 | 3.40 | 0 | 0 | 0.50 | 1.12 | 0.08 | 0 | 0 | 0 |
| 2.65 | 0.66 | 3.79 | 0.25 | 2.07 | 0 | 0 | 0.05 | 0.24 | 0.01 | 6.44 | 5.30 | 0.52 | 2.34 | 0.01 | 0 | 0.29 | 3.07 | 0.57 | 0 | 0 | 0 |
| 2.75 | 0.31 | 2.80 | 0.47 | 1.89 | 0 | 0 | 0.10 | 0.33 | 0.04 | 5.13 | 6.57 | 0.56 | 1.62 | 0.03 | 0.03 | 0.22 | 4.44 | 1.62 | 0 | 0 | 0 |
| 2.85 | 0.57 | 2.04 | 0.60 | 1.64 | 0.09 | 0.02 | 0.33 | 0.20 | 0.13 | 3.22 | 6.60 | 0.45 | 1.12 | 0.14 | 0.06 | 0.24 | 4.95 | 3.01 | 0 | 0 | 0 |
| 2.95 | 0.66 | 1.84 | 0.71 | 1.35 | 0.16 | 0.02 | 1.02 | 0.44 | 0.28 | 2.13 | 4.43 | 0.66 | 0.86 | 0.14 | 0.04 | 0.32 | 4.20 | 4.16 | 0 | 0 | 0 |
| 3.05 | 0.83 | 1.80 | 0.81 | 1.10 | 0.17 | 0.02 | 1.23 | 0.43 | 0.37 | 1.66 | 3.89 | 0.71 | 0.77 | 0.33 | 0.19 | 0.43 | 3.32 | 4.27 | 0 | 0 | 0 |
| 3.15 | 1.44 | 1.22 | 0.83 | 1.03 | 0.37 | 0.08 | 1.78 | 0.45 | 0.64 | 0.81 | 2.25 | 0.81 | 0.74 | 0.51 | 0.28 | 0.58 | 2.25 | 3.67 | 0 | 0 | 0 |
| 3.25 | 1.09 | 0.89 | 1.09 | 0.92 | 0.56 | 0.18 | 2.95 | 0.52 | 0.88 | 0.53 | 1.73 | 1.11 | 0.68 | 0.80 | 0.36 | 0.79 | 1.50 | 2.85 | 0 | 0 | 0 |
| 3.35 | 1.20 | 1.18 | 1.19 | 0.91 | 0.81 | 0.64 | 3.12 | 0.53 | 1.08 | 0.51 | 1.23 | 1.08 | 0.72 | 0.89 | 0.53 | 1.04 | 1.14 | 2.08 | 0.07 | 0.02 | 0 |
| 3.45 | 1.23 | 1.02 | 1.35 | 0.85 | 0.73 | 0.59 | 2.81 | 0.47 | 1.38 | 0.40 | 1.02 | 1.30 | 0.69 | 1.20 | 0.75 | 1.31 | 0.81 | 1.61 | 0.16 | 0.05 | 0 |
| 3.55 | 1.44 | 1.04 | 1.22 | 0.78 | 0.97 | 0.82 | 3.68 | 0.72 | 1.45 | 0.27 | 0.86 | 1.15 | 0.73 | 1.23 | 0.96 | 1.49 | 0.62 | 1.11 | 0.18 | 0.03 | 0 |
| 3.65 | 1.85 | 0.76 | 1.23 | 0.71 | 1.07 | 0.76 | 3.30 | 0.59 | 1.52 | 0.48 | 0.59 | 1.36 | 0.74 | 1.39 | 1.38 | 1.72 | 0.51 | 0.83 | 0.70 | 0.29 | 0 |
| 3.75 | 1.83 | 0.70 | 1.35 | 0.73 | 1.19 | 0.91 | 3.31 | 0.60 | 1.55 | 0.12 | 0.30 | 1.39 | 0.75 | 1.67 | 1.46 | 1.80 | 0.51 | 0.71 | 0.74 | 0.44 | 0.03 |
| 3.85 | 1.30 | 0.88 | 1.36 | 0.71 | 1.31 | 1.03 | 2.89 | 0.59 | 1.43 | 0.32 | 0.48 | 1.30 | 0.72 | 1.57 | 1.48 | 1.82 | 0.45 | 0.61 | 1.01 | 0.78 | 0.13 |
| 3.95 | 1.63 | 0.84 | 1.31 | 0.75 | 1.44 | 1.28 | 2.57 | 0.74 | 1.57 | 0.27 | 0.38 | 1.33 | 0.78 | 1.55 | 1.53 | 1.74 | 0.45 | 0.59 | 1.26 | 1.08 | 0.25 |
| 4.05 | 1.50 | 0.91 | 1.30 | 0.71 | 1.60 | 1.17 | 2.88 | 0.68 | 1.30 | 0.25 | 0.43 | 1.23 | 0.81 | 1.45 | 1.49 | 1.65 | 0.46 | 0.48 | 1.31 | 1.34 | 0.47 |
| 4.15 | 1.32 | 0.87 | 1.30 | 0.76 | 1.49 | 1.24 | 2.24 | 0.66 | 1.30 | 0.29 | 0.32 | 1.14 | 0.79 | 1.46 | 1.48 | 1.49 | 0.51 | 0.49 | 1.16 | 1.60 | 0.78 |
| 4.25 | 1.32 | 0.79 | 1.32 | 0.78 | 1.56 | 1.45 | 1.83 | 0.77 | 1.19 | 0.28 | 0.35 | 1.15 | 0.76 | 1.37 | 1.47 | 1.34 | 0.49 | 0.50 | 1.47 | 2.20 | 0.77 |
| 4.35 | 1.10 | 0.86 | 1.22 | 0.74 | 1.36 | 1.49 | 1.69 | 0.81 | 1.13 | 0.38 | 0.38 | 1.09 | 0.78 | 1.35 | 1.44 | 1.16 | 0.52 | 0.51 | 1.10 | 1.87 | 1.09 |
| 4.45 | 1.32 | 1.09 | 1.06 | 0.80 | 1.46 | 1.42 | 1.67 | 0.91 | 1.04 | 0.40 | 0.56 | 0.96 | 0.80 | 1.26 | 1.42 | 1.04 | 0.57 | 0.54 | 1.63 | 2.10 | 1.36 |
| 4.55 | 1.08 | 0.82 | 1.08 | 0.79 | 1.57 | 1.43 | 1.58 | 0.80 | 0.98 | 0.52 | 0.47 | 0.91 | 0.81 | 1.23 | 1.33 | 0.95 | 0.63 | 0.59 | 1.04 | 1.89 | 1.19 |
| 4.65 | 1.30 | 0.96 | 1.10 | 0.81 | 1.37 | 1.34 | 1.05 | 1.01 | 0.90 | 0.49 | 0.47 | 0.96 | 0.80 | 1.19 | 1.33 | 0.86 | 0.67 | 0.56 | 1.16 | 1.96 | 1.42 |
| 4.75 | 1.06 | 1.01 | 1.12 | 0.81 | 1.33 | 1.32 | 1.11 | 0.88 | 0.90 | 0.51 | 0.52 | 0.94 | 0.86 | 1.14 | 1.27 | 0.83 | 0.72 | 0.67 | 1.31 | 1.78 | 1.74 |
| 4.85 | 0.97 | 0.88 | 0.97 | 0.85 | 1.50 | 1.44 | 1.21 | 0.99 | 0.88 | 0.66 | 0.69 | 0.95 | 0.88 | 1.16 | 1.13 | 0.79 | 0.71 | 0.64 | 1.07 | 1.73 | 1.77 |
| 4.95 | 1.22 | 1.11 | 1.05 | 0.87 | 1.37 | 1.40 | 1.07 | 1.01 | 0.87 | 0.78 | 0.68 | 0.81 | 0.94 | 0.98 | 1.20 | 0.78 | 0.80 | 0.68 | 1.29 | 1.49 | 1.46 |
| 5.05 | 0.94 | 1.12 | 0.97 | 0.87 | 1.09 | 1.28 | 0.98 | 1.06 | 0.88 | 0.88 | 0.85 | 0.88 | 0.97 | 0.93 | 1.05 | 0.82 | 0.81 | 0.76 | 1.04 | 1.60 | 1.64 |
| 5.15 | 1.05 | 0.96 | 0.89 | 0.93 | 1.22 | 1.29 | 0.97 | 1.14 | 0.89 | 0.81 | 0.82 | 0.85 | 0.99 | 1.05 | 1.03 | 0.85 | 0.84 | 0.78 | 1.13 | 1.54 | 1.37 |
| 5.25 | 0.95 | 1.28 | 0.86 | 0.99 | 1.19 | 1.42 | 0.95 | 1.14 | 0.89 | 0.90 | 0.78 | 0.88 | 1.05 | 0.90 | 1.02 | 0.89 | 0.88 | 0.80 | 1.40 | 1.60 | 1.30 |
| 5.35 | 0.85 | 1.10 | 0.92 | 1.01 | 1.08 | 1.08 | 0.74 | 1.21 | 0.91 | 0.94 | 0.88 | 0.86 | 1.09 | 0.77 | 0.99 | 0.92 | 0.98 | 0.89 | 1.12 | 1.40 | 1.34 |
| 5.45 | 0.92 | 1.20 | 0.95 | 1.05 | 1.14 | 1.28 | 0.89 | 1.25 | 0.97 | 1.11 | 0.89 | 0.83 | 1.13 | 0.80 | 0.95 | 0.95 | 0.98 | 0.88 | 1.13 | 1.37 | 1.24 |
| 5.55 | 0.81 | 1.18 | 0.90 | 1.03 | 1.01 | 1.19 | 0.78 | 1.40 | 0.99 | 1.11 | 0.97 | 0.91 | 1.17 | 0.81 | 0.89 | 0.98 | 1.06 | 0.92 | 1.33 | 1.54 | 1.08 |
| 5.65 | 0.95 | 1.09 | 0.96 | 1.07 | 0.96 | 1.10 | 0.68 | 1.23 | 0.90 | 1.29 | 1.04 | 0.95 | 1.18 | 0.77 | 0.81 | 1.00 | 1.09 | 0.93 | 1.19 | 1.31 | 1.00 |
| 5.75 | 0.83 | 1.33 | 0.84 | 1.12 | 0.96 | 1.07 | 0.85 | 1.30 | 0.94 | 1.27 | 1.12 | 0.94 | 1.18 | 0.72 | 0.85 | 1.00 | 1.16 | 1.06 | 1.07 | 1.32 | 1.34 |
| 5.85 | 0.91 | 1.02 | 0.85 | 1.12 | 1.00 | 0.85 | 0.80 | 1.22 | 0.91 | 1.27 | 1.14 | 0.93 | 1.16 | 0.79 | 0.79 | 0.98 | 1.15 | 1.06 | 0.90 | 1.06 | 1.09 |
| 5.95 | 0.75 | 1.10 | 0.94 | 1.13 | 0.88 | 0.96 | 0.80 | 1.18 | 0.87 | 1.48 | 1.15 | 0.97 | 1.14 | 0.82 | 0.79 | 0.98 | 1.21 | 1.13 | 0.75 | 1.18 | 1.10 |

At 1740 K:

| r (Å) | Li–Li | Li–Cl | Li–Ge | Li–Se | Li–Y | Li–La | Cl–Cl | Cl–Ge | Cl–Se | Cl–Y | Cl–La | Ge–Ge | Ge–Se | Ge–Y | Ge–La | Se–Se | Se–Y | Se–La | Y–Y | Y–La | La–La |
| --- | --- | --- | --- | --- | --- | --- | --- | --- | --- | --- | --- | --- | --- | --- | --- | --- | --- | --- | --- | --- | --- |
| 1.85 | 0 | 0.51 | 0 | 0 | 0 | 0 | 0 | 0 | 0 | 0 | 0 | 0 | 0 | 0 | 0 | 0 | 0 | 0 | 0 | 0 | 0 |
| 1.95 | 0 | 1.04 | 0 | 0.02 | 0 | 0 | 0 | 0 | 0 | 0 | 0 | 0 | 0 | 0 | 0 | 0 | 0 | 0 | 0 | 0 | 0 |
| 2.05 | 0 | 4.00 | 0 | 0.13 | 0 | 0 | 0 | 0.02 | 0.01 | 0 | 0 | 0 | 0.08 | 0 | 0 | 0 | 0 | 0 | 0 | 0 | 0 |
| 2.15 | 0 | 4.88 | 0.01 | 0.41 | 0 | 0 | 0 | 0.27 | 0 | 0 | 0 | 0.01 | 0.72 | 0 | 0 | 0.14 | 0 | 0 | 0 | 0 | 0 |
| 2.25 | 0.15 | 7.33 | 0.04 | 0.97 | 0 | 0 | 0 | 0.35 | 0 | 0.43 | 0 | 0.08 | 2.28 | 0 | 0 | 0.54 | 0 | 0 | 0 | 0 | 0 |
| 2.35 | 0 | 6.65 | 0.08 | 1.60 | 0 | 0 | 0 | 0.43 | 0 | 2.18 | 0.07 | 0.18 | 3.72 | 0 | 0 | 0.91 | 0.06 | 0 | 0 | 0 | 0 |
| 2.45 | 0.06 | 4.80 | 0.17 | 1.87 | 0 | 0 | 0 | 0.51 | 0 | 5.01 | 0.75 | 0.43 | 4.22 | 0 | 0 | 0.85 | 0.33 | 0.02 | 0 | 0 | 0 |
| 2.55 | 0.30 | 4.10 | 0.26 | 2.14 | 0 | 0 | 0 | 0.35 | 0 | 6.25 | 2.28 | 0.53 | 3.41 | 0.01 | 0 | 0.58 | 1.49 | 0.14 | 0 | 0 | 0 |
| 2.65 | 0.17 | 3.01 | 0.40 | 1.97 | 0 | 0 | 0.11 | 0.26 | 0.03 | 6.70 | 5.29 | 0.70 | 2.47 | 0.01 | 0 | 0.38 | 2.96 | 0.62 | 0 | 0 | 0 |
| 2.75 | 0.58 | 2.24 | 0.55 | 1.81 | 0.05 | 0 | 0.05 | 0.35 | 0.04 | 5.48 | 6.02 | 0.64 | 1.84 | 0.05 | 0.03 | 0.28 | 4.59 | 1.76 | 0 | 0 | 0 |
| 2.85 | 0.83 | 2.35 | 0.52 | 1.66 | 0.07 | 0.02 | 0.63 | 0.29 | 0.13 | 4.04 | 5.75 | 0.65 | 1.38 | 0.11 | 0.09 | 0.29 | 4.64 | 3.35 | 0 | 0 | 0 |
| 2.95 | 0.78 | 1.63 | 0.68 | 1.47 | 0.07 | 0.05 | 1.23 | 0.40 | 0.28 | 2.21 | 4.27 | 0.67 | 1.02 | 0.22 | 0.11 | 0.34 | 4.07 | 3.94 | 0 | 0 | 0 |
| 3.05 | 0.47 | 1.48 | 0.81 | 1.23 | 0.23 | 0.13 | 1.66 | 0.48 | 0.45 | 1.60 | 3.23 | 0.85 | 0.83 | 0.42 | 0.24 | 0.49 | 3.13 | 4.14 | 0 | 0 | 0 |
| 3.15 | 1.04 | 1.18 | 0.92 | 1.05 | 0.20 | 0.24 | 1.99 | 0.53 | 0.65 | 1.28 | 3.09 | 0.92 | 0.76 | 0.60 | 0.39 | 0.60 | 2.21 | 3.45 | 0 | 0 | 0 |
| 3.25 | 0.79 | 1.05 | 1.17 | 1.02 | 0.47 | 0.32 | 2.67 | 0.53 | 1.02 | 0.68 | 1.81 | 0.99 | 0.73 | 0.63 | 0.51 | 0.76 | 1.49 | 2.83 | 0.04 | 0 | 0 |
| 3.35 | 1.10 | 0.73 | 0.94 | 0.94 | 0.75 | 0.30 | 2.34 | 0.53 | 1.14 | 0.53 | 1.36 | 1.16 | 0.75 | 0.89 | 0.62 | 0.98 | 1.16 | 2.12 | 0.18 | 0.02 | 0 |
| 3.45 | 1.44 | 0.99 | 1.18 | 0.89 | 0.98 | 0.55 | 2.43 | 0.52 | 1.42 | 0.53 | 0.82 | 1.24 | 0.76 | 1.15 | 0.97 | 1.16 | 0.83 | 1.56 | 0.20 | 0.05 | 0 |
| 3.55 | 0.94 | 0.98 | 1.15 | 0.79 | 1.04 | 0.85 | 3.10 | 0.66 | 1.48 | 0.30 | 0.84 | 1.18 | 0.72 | 1.26 | 1.08 | 1.41 | 0.65 | 1.12 | 0.22 | 0.13 | 0 |
| 3.65 | 0.99 | 0.75 | 1.24 | 0.82 | 1.12 | 0.84 | 3.04 | 0.55 | 1.50 | 0.27 | 0.64 | 1.25 | 0.77 | 1.50 | 1.30 | 1.55 | 0.54 | 0.95 | 0.42 | 0.21 | 0.06 |
| 3.75 | 1.50 | 0.71 | 1.18 | 0.76 | 1.27 | 1.03 | 2.58 | 0.64 | 1.56 | 0.27 | 0.52 | 1.23 | 0.79 | 1.47 | 1.43 | 1.65 | 0.48 | 0.73 | 0.82 | 0.45 | 0.14 |
| 3.85 | 0.88 | 0.85 | 1.21 | 0.75 | 1.48 | 1.00 | 2.47 | 0.59 | 1.60 | 0.32 | 0.44 | 1.43 | 0.75 | 1.76 | 1.37 | 1.65 | 0.53 | 0.64 | 1.10 | 0.67 | 0.27 |
| 3.95 | 1.23 | 0.96 | 1.18 | 0.80 | 1.42 | 1.21 | 2.32 | 0.62 | 1.54 | 0.38 | 0.49 | 1.16 | 0.76 | 1.47 | 1.55 | 1.60 | 0.42 | 0.57 | 1.30 | 0.80 | 0.59 |
| 4.05 | 1.14 | 0.82 | 1.18 | 0.79 | 1.24 | 1.31 | 2.16 | 0.67 | 1.36 | 0.36 | 0.35 | 1.26 | 0.80 | 1.57 | 1.61 | 1.51 | 0.45 | 0.56 | 1.33 | 1.19 | 0.70 |
| 4.15 | 1.22 | 0.74 | 1.30 | 0.80 | 1.53 | 1.16 | 2.05 | 0.71 | 1.33 | 0.29 | 0.30 | 1.11 | 0.79 | 1.45 | 1.42 | 1.39 | 0.52 | 0.54 | 1.57 | 1.28 | 0.60 |
| 4.25 | 1.23 | 0.87 | 1.18 | 0.77 | 1.38 | 1.32 | 1.41 | 0.74 | 1.27 | 0.58 | 0.51 | 1.15 | 0.84 | 1.47 | 1.41 | 1.29 | 0.54 | 0.48 | 1.30 | 1.77 | 1.28 |
| 4.35 | 1.20 | 0.90 | 1.06 | 0.80 | 1.56 | 1.50 | 0.99 | 0.66 | 1.17 | 0.44 | 0.46 | 1.04 | 0.80 | 1.35 | 1.44 | 1.16 | 0.51 | 0.47 | 1.58 | 1.48 | 1.05 |
| 4.45 | 1.08 | 0.86 | 1.09 | 0.79 | 1.41 | 1.33 | 1.14 | 0.74 | 1.06 | 0.31 | 0.52 | 1.10 | 0.83 | 1.24 | 1.25 | 1.07 | 0.57 | 0.57 | 1.33 | 1.61 | 1.44 |
| 4.55 | 1.15 | 0.89 | 1.11 | 0.78 | 1.46 | 1.37 | 1.33 | 0.76 | 1.10 | 0.53 | 0.59 | 0.99 | 0.82 | 1.21 | 1.29 | 0.99 | 0.63 | 0.53 | 1.33 | 1.76 | 1.48 |
| 4.65 | 1.08 | 1.08 | 1.17 | 0.92 | 1.57 | 1.17 | 1.03 | 0.79 | 1.09 | 0.55 | 0.39 | 0.99 | 0.80 | 1.15 | 1.22 | 0.95 | 0.64 | 0.58 | 1.49 | 1.57 | 1.60 |
| 4.75 | 1.10 | 0.79 | 1.09 | 0.90 | 1.63 | 1.27 | 1.04 | 0.82 | 1.02 | 0.70 | 0.52 | 0.95 | 0.83 | 1.22 | 1.26 | 0.88 | 0.68 | 0.63 | 1.15 | 1.47 | 1.45 |
| 4.85 | 1.01 | 0.93 | 1.01 | 0.87 | 1.32 | 1.33 | 1.28 | 0.92 | 0.97 | 0.62 | 0.57 | 0.95 | 0.88 | 1.15 | 1.17 | 0.86 | 0.70 | 0.64 | 1.17 | 1.41 | 1.47 |
| 4.95 | 1.10 | 1.03 | 0.96 | 0.93 | 1.28 | 1.36 | 0.89 | 1.02 | 0.94 | 0.53 | 0.63 | 0.92 | 0.90 | 1.02 | 1.17 | 0.85 | 0.73 | 0.67 | 1.22 | 1.45 | 1.33 |
| 5.05 | 0.97 | 0.79 | 0.98 | 0.95 | 1.31 | 1.43 | 0.82 | 0.98 | 0.96 | 0.90 | 0.65 | 0.93 | 0.96 | 1.06 | 1.15 | 0.85 | 0.82 | 0.72 | 1.15 | 1.32 | 1.37 |
| 5.15 | 0.91 | 1.07 | 0.94 | 0.92 | 1.48 | 1.49 | 0.96 | 1.10 | 0.92 | 0.88 | 0.85 | 0.90 | 0.99 | 0.99 | 1.09 | 0.87 | 0.79 | 0.77 | 1.33 | 1.44 | 1.38 |
| 5.25 | 0.79 | 1.08 | 0.96 | 0.94 | 1.03 | 1.42 | 0.96 | 1.07 | 0.95 | 1.00 | 0.88 | 0.91 | 1.01 | 0.98 | 1.02 | 0.93 | 0.90 | 0.83 | 1.18 | 1.36 | 1.63 |
| 5.35 | 0.92 | 1.01 | 0.87 | 1.00 | 1.29 | 1.27 | 0.80 | 1.17 | 0.97 | 0.74 | 0.78 | 0.97 | 1.05 | 0.86 | 1.01 | 0.96 | 0.91 | 0.83 | 1.00 | 1.48 | 1.44 |
| 5.45 | 0.87 | 1.11 | 0.87 | 1.01 | 1.14 | 1.08 | 0.80 | 1.19 | 0.99 | 1.04 | 0.90 | 0.99 | 1.10 | 0.82 | 1.02 | 0.98 | 0.95 | 0.90 | 1.03 | 1.40 | 1.42 |
| 5.55 | 1.07 | 1.13 | 0.93 | 1.05 | 1.06 | 1.05 | 0.67 | 1.25 | 1.01 | 1.12 | 0.95 | 0.92 | 1.11 | 0.85 | 0.95 | 0.97 | 1.03 | 0.94 | 1.01 | 1.48 | 1.11 |
| 5.65 | 1.02 | 1.08 | 0.83 | 1.09 | 1.16 | 1.24 | 0.91 | 1.16 | 0.94 | 1.14 | 1.08 | 0.91 | 1.13 | 0.83 | 0.89 | 0.98 | 1.11 | 0.96 | 1.07 | 1.36 | 1.38 |
| 5.75 | 0.84 | 1.25 | 0.80 | 1.07 | 1.08 | 1.05 | 0.90 | 1.15 | 0.95 | 1.10 | 1.12 | 1.02 | 1.17 | 0.76 | 0.88 | 0.99 | 1.12 | 0.99 | 0.67 | 1.29 | 1.09 |
| 5.85 | 0.77 | 1.36 | 0.94 | 1.12 | 0.92 | 1.01 | 0.92 | 1.13 | 0.92 | 1.38 | 1.22 | 0.97 | 1.16 | 0.75 | 0.87 | 0.99 | 1.11 | 1.08 | 0.93 | 1.20 | 1.08 |
| 5.95 | 0.88 | 1.15 | 0.89 | 1.08 | 0.96 | 1.05 | 0.80 | 1.19 | 0.94 | 1.21 | 1.36 | 1.03 | 1.16 | 0.75 | 0.89 | 0.98 | 1.20 | 1.09 | 0.92 | 0.99 | 1.03 |

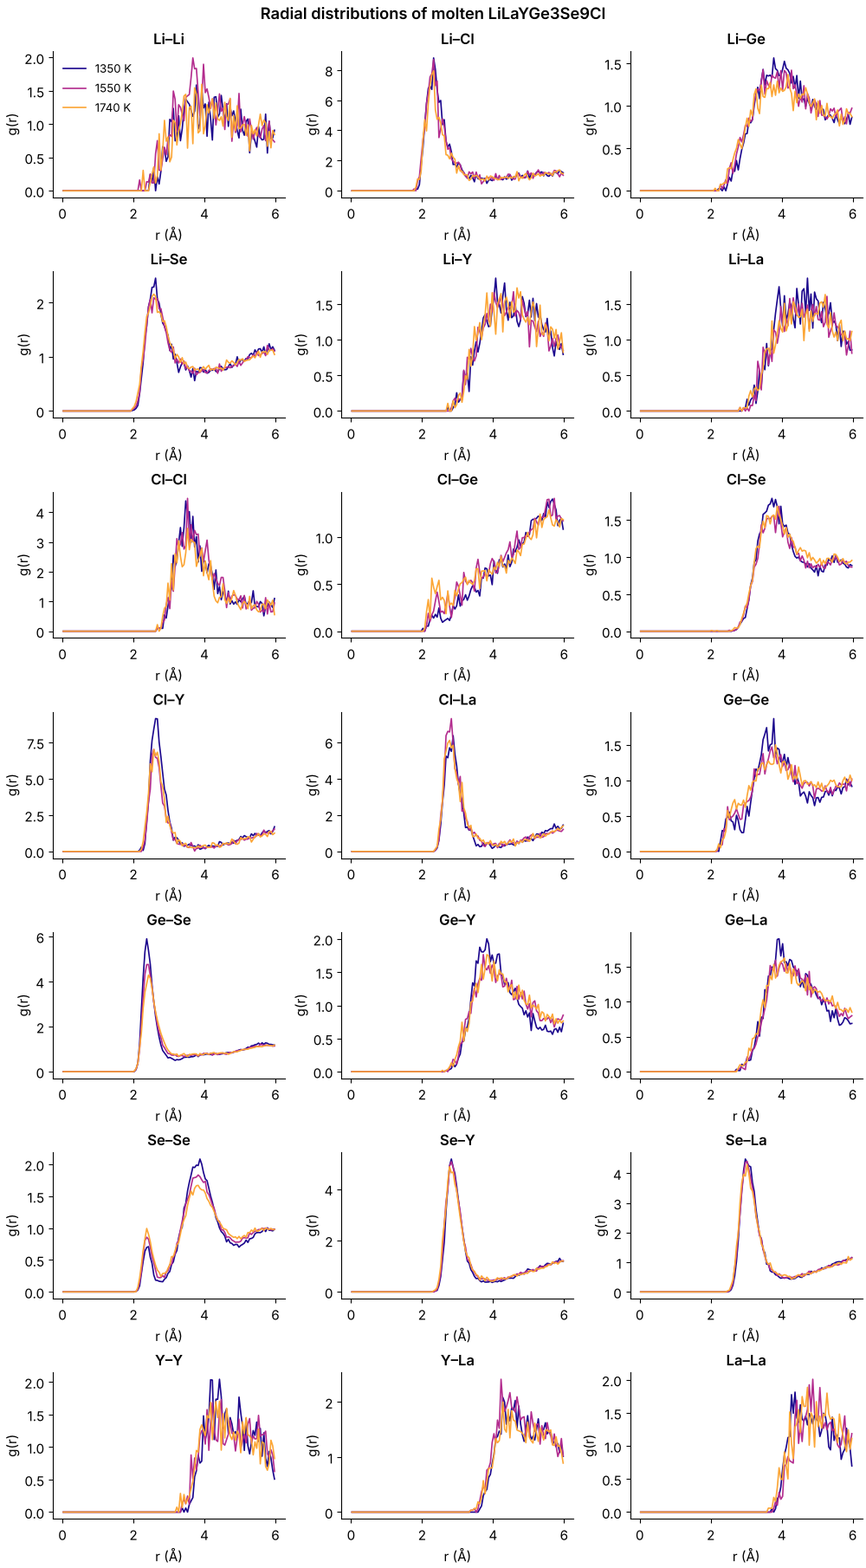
The radial distribution of each pair of elements in molten LiLaYGe3Se9Cl, at 1350, 1550 and 1740 K.

The number of neighbours is the integral of 4πr²ρ g(r) out to the minimum after the first peak, on the finer steps. A peak under 0.8 doesn't count, and a pair is left out unless g(r), smoothed, then falls to under 1 and under 0.6 of the peak within the range gathered.

| T (K) | Pair | Peak (Å) | Height | Minimum (Å) | Of the second round the first | Of the first round the second |
| --- | --- | --- | --- | --- | --- | --- |
| 1350 | Li–Li | 3.48 | 1.4 | 5.40 | 1.28 | 1.28 |
| 1350 | Li–Cl | 2.33 | 8.8 | 3.85 | 1.01 | 1.01 |
| 1550 | Li–Cl | 2.33 | 8.7 | 3.75 | 0.95 | 0.95 |
| 1740 | Li–Cl | 2.33 | 7.9 | 3.75 | 0.83 | 0.83 |
| 1350 | Li–Ge | 3.78 | 1.6 | 5.75 | 4.75 | 1.58 |
| 1350 | Li–Se | 2.62 | 2.5 | 3.75 | 3.99 | 0.44 |
| 1550 | Li–Se | 2.58 | 2.1 | 3.80 | 4.03 | 0.45 |
| 1740 | Li–Se | 2.58 | 2.2 | 3.85 | 4.22 | 0.47 |
| 1350 | Li–Y | 4.08 | 1.9 | 5.80 | 1.81 | 1.81 |
| 1350 | Cl–Cl | 3.48 | 4.4 | 5.70 | 2.22 | 2.22 |
| 1740 | Cl–Cl | 3.53 | 3.5 | 5.55 | 1.80 | 1.80 |
| 1350 | Cl–Se | 3.73 | 1.8 | 5.05 | 9.29 | 1.03 |
| 1550 | Cl–Se | 3.78 | 1.6 | 5.00 | 8.58 | 0.95 |
| 1740 | Cl–Se | 3.88 | 1.7 | 5.85 | 14.27 | 1.59 |
| 1350 | Cl–Y | 2.62 | 9.1 | 3.95 | 0.91 | 0.91 |
| 1550 | Cl–Y | 2.58 | 7.0 | 3.80 | 0.66 | 0.66 |
| 1740 | Cl–Y | 2.58 | 7.0 | 3.70 | 0.71 | 0.71 |
| 1350 | Cl–La | 2.88 | 6.3 | 4.05 | 0.79 | 0.79 |
| 1550 | Cl–La | 2.83 | 7.3 | 4.15 | 0.90 | 0.90 |
| 1740 | Cl–La | 2.78 | 6.1 | 4.10 | 0.85 | 0.85 |
| 1350 | Ge–Ge | 3.58 | 1.7 | 4.95 | 2.87 | 2.87 |
| 1350 | Ge–Se | 2.38 | 5.9 | 3.25 | 3.77 | 1.26 |
| 1550 | Ge–Se | 2.38 | 4.8 | 3.35 | 3.79 | 1.26 |
| 1740 | Ge–Se | 2.43 | 4.3 | 3.55 | 4.06 | 1.35 |
| 1350 | Ge–Y | 3.83 | 2.0 | 5.65 | 1.44 | 4.32 |
| 1550 | Ge–Y | 3.73 | 1.8 | 5.75 | 1.52 | 4.55 |
| 1740 | Ge–Y | 3.83 | 1.8 | 5.85 | 1.57 | 4.72 |
| 1350 | Ge–La | 3.93 | 1.9 | 5.70 | 1.56 | 4.67 |
| 1350 | Se–Se | 3.88 | 2.1 | 5.00 | 9.66 | 9.66 |
| 1550 | Se–Se | 3.83 | 1.8 | 4.95 | 9.23 | 9.23 |
| 1740 | Se–Se | 2.38 | 1.0 | 2.85 | 0.52 | 0.52 |
| 1350 | Se–Y | 2.83 | 5.2 | 3.90 | 0.66 | 5.91 |
| 1550 | Se–Y | 2.83 | 5.1 | 3.95 | 0.69 | 6.17 |
| 1740 | Se–Y | 2.78 | 4.9 | 4.00 | 0.67 | 6.05 |
| 1350 | Se–La | 2.98 | 4.5 | 4.30 | 0.81 | 7.27 |
| 1550 | Se–La | 3.03 | 4.4 | 4.15 | 0.76 | 6.81 |
| 1740 | Se–La | 3.03 | 4.3 | 4.30 | 0.77 | 6.97 |
| 1740 | Y–Y | 4.42 | 1.7 | 5.80 | 1.45 | 1.45 |
| 1350 | La–La | 4.38 | 1.8 | 5.70 | 1.38 | 1.38 |

The same integral, out to about a covalent bond's length, shows bonds between elements that were given negative nominal charges, which those charges don't allow for. The crystal's are counted for as many atoms. All runs began from one melt, so any beyond the crystal's may have formed while that was made.

| T (K) | Pair | Within (Å) | Bonds in the box |
| --- | --- | --- | --- |
| crystal at rest | Se–Se | 2.75 | 0.0 |
| 1350 | Se–Se | 2.75 | 23.9 |
| 1550 | Se–Se | 2.75 | 30.4 |
| 1740 | Se–Se | 2.75 | 34.4 |

### Diffusion

The mean squared displacement of Li, in Å²:

| Time (ps) | 1350 K | 1550 K | 1740 K |
| --- | --- | --- | --- |
| 0.1 | 1.69 | 2.06 | 2.37 |
| 0.2 | 2.90 | 3.71 | 4.42 |
| 0.3 | 3.83 | 5.03 | 6.17 |
| 0.4 | 4.63 | 6.21 | 7.80 |
| 0.7 | 6.95 | 9.47 | 12.46 |
| 1.2 | 10.30 | 14.48 | 20.17 |
| 1.9 | 14.88 | 21.07 | 30.55 |
| 3.1 | 22.60 | 32.04 | 47.20 |
| 5.0 | 35.81 | 50.54 | 72.38 |
| 7.5 | 54.70 | 75.85 | 105.05 |
| 10.0 | 75.22 | 103.73 | 140.19 |
| 12.5 | 94.56 | 135.13 | 176.75 |
| 15.0 | 113.34 | 164.48 | 218.41 |
| 17.5 | 136.31 | 197.17 | 260.19 |
| 20.0 | 163.98 | 230.18 | 302.58 |

The mean squared displacement of Cl, in Å²:

| Time (ps) | 1350 K | 1550 K | 1740 K |
| --- | --- | --- | --- |
| 0.1 | 0.51 | 0.62 | 0.69 |
| 0.2 | 0.92 | 1.20 | 1.38 |
| 0.3 | 1.12 | 1.54 | 1.83 |
| 0.4 | 1.30 | 1.85 | 2.24 |
| 0.7 | 1.78 | 2.77 | 3.47 |
| 1.2 | 2.39 | 4.13 | 5.40 |
| 1.9 | 3.03 | 5.91 | 7.94 |
| 3.1 | 4.18 | 8.68 | 12.28 |
| 5.0 | 5.85 | 13.00 | 20.13 |
| 7.5 | 8.19 | 18.90 | 30.92 |
| 10.0 | 9.82 | 24.90 | 41.93 |
| 12.5 | 11.68 | 31.41 | 51.99 |
| 15.0 | 13.42 | 39.57 | 63.38 |
| 17.5 | 15.72 | 47.56 | 73.43 |
| 20.0 | 17.98 | 55.72 | 86.54 |

The mean squared displacement of Ge, in Å²:

| Time (ps) | 1350 K | 1550 K | 1740 K |
| --- | --- | --- | --- |
| 0.1 | 0.23 | 0.30 | 0.36 |
| 0.2 | 0.52 | 0.71 | 0.88 |
| 0.3 | 0.74 | 1.07 | 1.38 |
| 0.4 | 0.92 | 1.39 | 1.86 |
| 0.7 | 1.35 | 2.26 | 3.17 |
| 1.2 | 1.94 | 3.57 | 5.21 |
| 1.9 | 2.67 | 5.29 | 7.89 |
| 3.1 | 3.91 | 8.17 | 12.33 |
| 5.0 | 5.81 | 12.42 | 19.37 |
| 7.5 | 8.29 | 18.21 | 28.90 |
| 10.0 | 10.53 | 23.81 | 38.34 |
| 12.5 | 12.87 | 29.94 | 47.92 |
| 15.0 | 15.49 | 36.10 | 58.75 |
| 17.5 | 18.00 | 42.86 | 68.93 |
| 20.0 | 20.12 | 48.99 | 79.45 |

The mean squared displacement of Se, in Å²:

| Time (ps) | 1350 K | 1550 K | 1740 K |
| --- | --- | --- | --- |
| 0.1 | 0.26 | 0.31 | 0.37 |
| 0.2 | 0.58 | 0.72 | 0.89 |
| 0.3 | 0.81 | 1.06 | 1.37 |
| 0.4 | 1.00 | 1.36 | 1.81 |
| 0.7 | 1.43 | 2.13 | 3.03 |
| 1.2 | 1.97 | 3.23 | 4.88 |
| 1.9 | 2.63 | 4.72 | 7.30 |
| 3.1 | 3.77 | 7.20 | 11.41 |
| 5.0 | 5.47 | 10.99 | 18.11 |
| 7.5 | 7.49 | 15.93 | 26.65 |
| 10.0 | 9.44 | 20.82 | 35.37 |
| 12.5 | 11.26 | 26.12 | 44.16 |
| 15.0 | 13.25 | 31.24 | 53.84 |
| 17.5 | 14.81 | 36.39 | 63.46 |
| 20.0 | 16.57 | 41.41 | 75.82 |

The mean squared displacement of Y, in Å²:

| Time (ps) | 1350 K | 1550 K | 1740 K |
| --- | --- | --- | --- |
| 0.1 | 0.22 | 0.26 | 0.30 |
| 0.2 | 0.45 | 0.55 | 0.65 |
| 0.3 | 0.64 | 0.80 | 0.97 |
| 0.4 | 0.78 | 0.99 | 1.25 |
| 0.7 | 1.13 | 1.52 | 2.05 |
| 1.2 | 1.57 | 2.30 | 3.31 |
| 1.9 | 2.07 | 3.32 | 5.01 |
| 3.1 | 2.93 | 4.98 | 7.86 |
| 5.0 | 4.14 | 7.16 | 12.01 |
| 7.5 | 5.70 | 10.16 | 17.60 |
| 10.0 | 7.59 | 13.06 | 23.28 |
| 12.5 | 9.59 | 15.75 | 29.15 |
| 15.0 | 11.61 | 19.04 | 35.24 |
| 17.5 | 13.09 | 22.80 | 41.01 |
| 20.0 | 14.76 | 25.63 | 47.58 |

The mean squared displacement of La, in Å²:

| Time (ps) | 1350 K | 1550 K | 1740 K |
| --- | --- | --- | --- |
| 0.1 | 0.18 | 0.21 | 0.24 |
| 0.2 | 0.43 | 0.52 | 0.60 |
| 0.3 | 0.64 | 0.80 | 0.96 |
| 0.4 | 0.80 | 1.04 | 1.29 |
| 0.7 | 1.17 | 1.66 | 2.14 |
| 1.2 | 1.60 | 2.61 | 3.44 |
| 1.9 | 2.13 | 3.84 | 5.17 |
| 3.1 | 3.09 | 5.82 | 8.11 |
| 5.0 | 4.27 | 8.97 | 12.61 |
| 7.5 | 6.04 | 13.28 | 17.95 |
| 10.0 | 7.69 | 17.82 | 23.67 |
| 12.5 | 9.01 | 22.09 | 30.26 |
| 15.0 | 11.06 | 27.43 | 35.94 |
| 17.5 | 12.42 | 32.17 | 41.91 |
| 20.0 | 14.95 | 36.37 | 47.73 |

D is a sixth of the slope between a tenth and four tenths of the run, with an error from resampling the atoms. The table has it in 10⁻⁵ cm²/s, which is a tenth of an Å²/ps.

| Element | 1350 K | 1550 K | 1740 K |
| --- | --- | --- | --- |
| Li | 13.95 ± 3.55 | 20.05 ± 3.27 | 25.69 ± 3.93 |
| Cl | 1.31 ± 0.21 | 4.77 ± 0.56 | 7.28 ± 1.28 |
| Ge | 1.60 ± 0.20 | 4.08 ± 0.34 | 6.68 ± 0.59 |
| Se | 1.23 ± 0.07 | 3.40 ± 0.19 | 6.32 ± 0.35 |
| Y | 1.21 ± 0.16 | 2.06 ± 0.25 | 3.94 ± 0.34 |
| La | 1.15 ± 0.21 | 3.09 ± 0.38 | 3.94 ± 0.63 |

### Viscosity

The viscosity is V/kT times the integral of a shear stress's correlation with itself. Five independent shear stresses were followed, each in two halves of the run, and the error is the standard error of those ten. The table has the integral in mPa s against its upper limit.

| Limit (ps) | 1350 K | 1550 K | 1740 K |
| --- | --- | --- | --- |
| 0.2 | 1.81 ± 0.10 | 1.42 ± 0.07 | 1.11 ± 0.07 |
| 0.4 | 2.58 ± 0.20 | 1.88 ± 0.12 | 1.38 ± 0.12 |
| 0.6 | 3.19 ± 0.28 | 2.13 ± 0.17 | 1.51 ± 0.15 |
| 0.8 | 3.68 ± 0.36 | 2.41 ± 0.24 | 1.59 ± 0.19 |
| 1.0 | 4.14 ± 0.45 | 2.68 ± 0.29 | 1.73 ± 0.21 |
| 1.2 | 4.57 ± 0.49 | 2.89 ± 0.34 | 1.84 ± 0.24 |
| 1.4 | 4.87 ± 0.57 | 3.10 ± 0.38 | 1.94 ± 0.27 |
| 1.6 | 5.21 ± 0.63 | 3.16 ± 0.43 | 2.06 ± 0.28 |
| 1.8 | 5.41 ± 0.67 | 3.24 ± 0.46 | 2.07 ± 0.30 |
| 2.0 | 5.68 ± 0.73 | 3.20 ± 0.52 | 2.03 ± 0.35 |
| 2.2 | 5.91 ± 0.80 | 3.22 ± 0.59 | 1.99 ± 0.41 |
| 2.4 | 6.12 ± 0.90 | 3.24 ± 0.66 | 2.01 ± 0.44 |
| 2.6 | 6.29 ± 0.99 | 3.22 ± 0.72 | 2.05 ± 0.45 |
| 2.8 | 6.40 ± 1.06 | 3.25 ± 0.78 | 2.02 ± 0.45 |
| 3.0 | 6.48 ± 1.14 | 3.22 ± 0.83 | 2.04 ± 0.46 |
| 3.2 | 6.49 ± 1.22 | 3.20 ± 0.90 | 2.05 ± 0.48 |
| 3.4 | 6.49 ± 1.29 | 3.16 ± 0.95 | 2.02 ± 0.49 |
| 3.6 | 6.46 ± 1.31 | 3.16 ± 1.01 | 2.07 ± 0.50 |
| 3.8 | 6.54 ± 1.36 | 3.20 ± 1.04 | 2.13 ± 0.50 |
| 4.0 | 6.48 ± 1.44 | 3.16 ± 1.10 | 2.25 ± 0.50 |

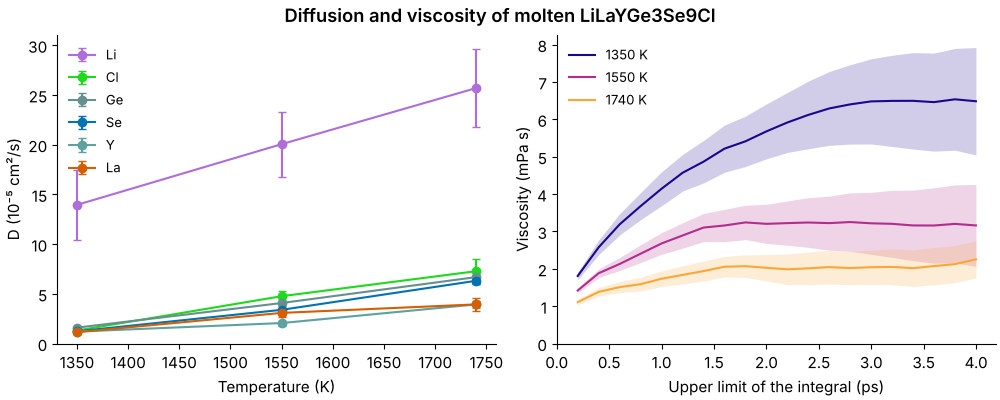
Each element's diffusion coefficient in molten LiLaYGe3Se9Cl against temperature (left), and the Green–Kubo integral of its shear stress with its standard error (right). Its noise grows with the limit, so a viscosity is read from the first stretch that rises by under 15%, if there is one, and leaves out any later drift.

Noise grows with the limit, so the value taken is the mean over the first stretch, from 0.6, 1, 1.4 or 2 ps to twice that, in which the integral rises by under 15%. Half that stretch's change is added to its error in quadrature. Failing such a stretch the last is used, and gives only a lower limit if the rise is larger than the error. At 1350 K it is 6.30 ± 1.18 mPa s, from 2 to 4 ps. At 1550 K it is 3.21 ± 0.57 mPa s, from 1.4 to 2.8 ps. At 1740 K it is 2.02 ± 0.37 mPa s, from 1.4 to 2.8 ps.

## Field gradients at the nuclei of LiLaYGe3Se9Cl, polymorph F1

A nucleus with a spin above 1/2 isn't spherical, so its energy depends on its direction in the gradient of the electric field at its site. That gradient is a traceless tensor, zero at a cubic site, and comes mostly from the atom's own p and d electrons close to the nucleus. It is therefore a sensitive mark of how a site is bonded. Its principal values are ordered so that |Vxx| ≤ |Vyy| ≤ |Vzz|, and it is described by Vzz and the asymmetry η = |Vxx − Vyy|/|Vzz|. The sign of Vzz means little where η is near 1.

VASP finds the tensor from the all-electron density that the PAW method rebuilds inside each atom. The structures are held as they were relaxed in r²SCAN+rVV10, and the dispersion term, which hardly touches the density, is left out here. Each run is made in r²SCAN and again in LAK, a meta-GGA of another design, and the difference is the error bar. Each functional has its own zero of total energy, so the two energies can't be compared. The bar shows how far a value hangs on the functional, and leaves out the error of the structure, vibrations and spin–orbit coupling. Like atoms' values are averaged. A gradient under 0.005×10²¹ V/m² is within the numerical noise, and gets no η or coupling.

The coupling C_Q = eQVzz/h sets the levels of H = h C_Q [3Iz² − I(I + 1) + η(Ix² − Iy²)]/(4I(2I − 1)), whose transitions in no magnetic field are the lines of quadrupole resonance. Nuclear constants, which are inputs: ⁷Li, spin 3/2, Q = -40 mb; ³⁵Cl, spin 3/2, Q = -81.7 mb; ⁷³Ge, spin 9/2, Q = -196 mb; ¹³⁹La, spin 7/2, Q = 206 mb. The usual NMR nuclei of Se, Y have no quadrupole moment, so their gradients split no NMR line.

Ordering of polymorph F1: F1-1, P1, 64 atoms, standing for orderings with 84% of the polymorph's weight at 300 K. Within 0.1 Å F1-1 has the symmetry Pm, so small splittings between sites which that makes alike may be left over from the relaxation.

For reference, GeSe2, LaY3Se6, LiLa3GeSe7, LiCl and LaCl3 are relaxed in the same way and put through the same calculation. They made up the lowest mixture of competing phases at 0 K in the learned potential of the structure search. DFT may favour another mixture, so a sample that split could hold other phases, with other spectra.

### LiLaYGe3Se9Cl, polymorph F1, ordering F1-1

Within 0.02 Å its space group is P1, and its cell of 64 atoms has these vectors in Å, which fix x, y and z: a₁ = (12.1710, 0.0515, 0.0027); a₂ = (5.9063, 10.7908, 0.0016); a₃ = (0.0051, 0.0006, 15.3530). Each atom's number in VASP's tables for this cell (a supercell has its own), its site and its fractional coordinates are:

```
  1 Li1   0.02102 0.04327 0.32732
  2 Li2   0.75154 0.13993 0.42182
  3 Li3   0.40887 0.26093 0.42424
  4 Li4   0.02048 0.04345 0.51845
  5 Cl1   0.90801 0.19903 0.42271
  6 Cl2   0.15117 0.88081 0.42349
  7 Cl3   0.87369 0.97981 0.54776
  8 Cl4   0.87436 0.97879 0.29909
  9 Ge1   0.01563 0.51842 0.54709
 10 Ge2   0.01553 0.51813 0.30163
 11 Ge3   0.48618 0.99832 0.55076
 12 Ge4   0.48602 0.99822 0.29792
 13 Ge5   0.53831 0.47260 0.79872
 14 Ge6   0.54695 0.46861 0.54873
 15 Ge7   0.01354 0.52350 0.04982
 16 Ge8   0.01364 0.52357 0.79884
 17 Ge9   0.48377 0.99897 0.05011
 18 Ge10  0.48386 0.99896 0.79852
 19 Ge11  0.54659 0.46896 0.29988
 20 Ge12  0.53815 0.47263 0.04989
 21 Se1   0.62314 0.96943 0.17266
 22 Se2   0.01136 0.39803 0.42450
 23 Se3   0.40870 0.58787 0.92431
 24 Se4   0.41189 0.58686 0.67160
 25 Se5   0.04423 0.38732 0.17630
 26 Se6   0.62126 0.97820 0.42419
 27 Se7   0.82430 0.70850 0.30106
 28 Se8   0.82432 0.70872 0.54751
 29 Se9   0.17068 0.57598 0.54253
 30 Se10  0.18311 0.56010 0.79596
 31 Se11  0.56374 0.27432 0.30282
 32 Se12  0.56419 0.27404 0.54518
 33 Se13  0.73113 0.48099 0.29102
 34 Se14  0.73143 0.48075 0.55758
 35 Se15  0.46148 0.82171 0.54835
 36 Se16  0.45478 0.82441 0.79976
 37 Se17  0.30006 0.18004 0.30636
 38 Se18  0.30026 0.18015 0.54218
 39 Se19  0.62339 0.96923 0.67590
 40 Se20  0.04121 0.38922 0.92434
 41 Se21  0.43862 0.60109 0.42441
 42 Se22  0.41152 0.58689 0.17703
 43 Se23  0.04438 0.38748 0.67239
 44 Se24  0.61908 0.97186 0.92430
 45 Se25  0.82604 0.71217 0.79844
 46 Se26  0.82600 0.71215 0.05017
 47 Se27  0.18297 0.56007 0.05252
 48 Se28  0.17066 0.57561 0.30594
 49 Se29  0.55132 0.27882 0.79537
 50 Se30  0.55120 0.27882 0.05302
 51 Se31  0.72089 0.48974 0.80074
 52 Se32  0.72073 0.48978 0.04796
 53 Se33  0.45468 0.82443 0.04902
 54 Se34  0.46148 0.82156 0.30049
 55 Se35  0.29780 0.18452 0.79420
 56 Se36  0.29761 0.18446 0.05420
 57 Y1    0.65398 0.69104 0.67597
 58 Y2    0.65820 0.66940 0.42438
 59 Y3    0.65384 0.69115 0.17267
 60 Y4    0.65508 0.69166 0.92433
 61 La1   0.33544 0.35694 0.66122
 62 La2   0.97545 0.79298 0.42402
 63 La3   0.33511 0.35682 0.18712
 64 La4   0.33546 0.35271 0.92421
```

| Site | Atoms in the cell | Neighbours (within 1.2 times either atom's nearest, as they are or scaled by covalent radii, with no atom but hydrogen between; a cation among anions lists only those) |
| --- | --- | --- |
| Li1 | 1 | 3 Cl at 2.27–2.37 Å |
| Li2 | 1 | 3 Cl at 2.34–2.64 Å; 2 Se at 2.76–2.80 Å |
| Li3 | 1 | 4 Se at 2.70–2.71 Å; 1 Se at 3.17 Å |
| Li4 | 1 | 3 Cl at 2.27–2.36 Å |
| Cl1 | 1 | 3 Li at 2.27–2.34 Å |
| Cl2 | 1 | 2 Li at 2.36–2.37 Å; 1 La at 2.82 Å |
| Cl3 | 1 | 2 Li at 2.32–2.64 Å; 1 La at 2.77 Å |
| Cl4 | 1 | 2 Li at 2.32–2.62 Å; 1 La at 2.77 Å |
| Ge1 | 1 | 4 Se at 2.32–2.42 Å |
| Ge2 | 1 | 4 Se at 2.32–2.42 Å |
| Ge3 | 1 | 4 Se at 2.29–2.48 Å |
| Ge4 | 1 | 4 Se at 2.29–2.48 Å |
| Ge5 | 1 | 4 Se at 2.31–2.46 Å |
| Ge6 | 1 | 4 Se at 2.30–2.46 Å |
| Ge7 | 1 | 4 Se at 2.31–2.47 Å |
| Ge8 | 1 | 4 Se at 2.31–2.47 Å |
| Ge9 | 1 | 4 Se at 2.31–2.45 Å |
| Ge10 | 1 | 4 Se at 2.31–2.45 Å |
| Ge11 | 1 | 4 Se at 2.30–2.46 Å |
| Ge12 | 1 | 4 Se at 2.31–2.46 Å |
| Se1 | 1 | 2 Ge at 2.44–2.46 Å; 1 Y at 3.26 Å |
| Se2 | 1 | 2 Ge at 2.41 Å |
| Se3 | 1 | 2 Ge at 2.46 Å; 1 La at 3.41 Å; 1 Y at 3.79 Å |
| Se4 | 1 | 2 Ge at 2.46 Å; 1 La at 3.38 Å; 1 Y at 3.74 Å |
| Se5 | 1 | 2 Ge at 2.42–2.47 Å; 1 La at 3.38 Å |
| Se6 | 1 | 2 Ge at 2.48 Å; 1 Li at 3.17 Å; 1 Y at 3.60 Å; 1 La at 3.78 Å |
| Se7 | 1 | 1 Ge at 2.37 Å; 2 Y at 2.94–2.97 Å; 1 La at 3.14 Å |
| Se8 | 1 | 1 Ge at 2.37 Å; 2 Y at 2.94–2.97 Å; 1 La at 3.15 Å |
| Se9 | 1 | 1 Ge at 2.32 Å; 2 La at 3.06–3.15 Å |
| Se10 | 1 | 1 Ge at 2.31 Å; 2 La at 3.04–3.08 Å |
| Se11 | 1 | 1 Ge at 2.30 Å; 2 Li at 2.71–2.76 Å; 1 La at 3.03 Å |
| Se12 | 1 | 1 Ge at 2.30 Å; 2 Li at 2.71–2.80 Å; 1 La at 3.04 Å |
| Se13 | 1 | 1 Ge at 2.33 Å; 2 Y at 2.89–2.92 Å |
| Se14 | 1 | 1 Ge at 2.33 Å; 2 Y at 2.89–2.92 Å |
| Se15 | 1 | 1 Ge at 2.33 Å; 2 Y at 2.88–2.92 Å |
| Se16 | 1 | 1 Ge at 2.34 Å; 2 Y at 2.89–2.90 Å |
| Se17 | 1 | 1 Ge at 2.29 Å; 1 Li at 2.70 Å; 1 La at 3.03 Å |
| Se18 | 1 | 1 Ge at 2.29 Å; 1 Li at 2.70 Å; 1 La at 3.03 Å |
| Se19 | 1 | 2 Ge at 2.44–2.46 Å; 1 Y at 3.26 Å |
| Se20 | 1 | 2 Ge at 2.45 Å; 1 La at 3.39 Å |
| Se21 | 1 | 2 Ge at 2.44 Å; 1 Y at 3.17 Å |
| Se22 | 1 | 2 Ge at 2.46 Å; 1 La at 3.38 Å; 1 Y at 3.74 Å |
| Se23 | 1 | 2 Ge at 2.42–2.47 Å; 1 La at 3.38 Å |
| Se24 | 1 | 2 Ge at 2.45 Å; 1 Y at 3.26 Å |
| Se25 | 1 | 1 Ge at 2.34 Å; 2 Y at 2.92–2.94 Å |
| Se26 | 1 | 1 Ge at 2.34 Å; 2 Y at 2.92–2.94 Å |
| Se27 | 1 | 1 Ge at 2.31 Å; 2 La at 3.04–3.08 Å |
| Se28 | 1 | 1 Ge at 2.32 Å; 2 La at 3.06–3.15 Å |
| Se29 | 1 | 1 Ge at 2.31 Å; 2 La at 3.05–3.10 Å |
| Se30 | 1 | 1 Ge at 2.31 Å; 2 La at 3.05–3.10 Å |
| Se31 | 1 | 1 Ge at 2.33 Å; 2 Y at 2.91 Å |
| Se32 | 1 | 1 Ge at 2.33 Å; 2 Y at 2.91 Å |
| Se33 | 1 | 1 Ge at 2.34 Å; 2 Y at 2.89–2.90 Å |
| Se34 | 1 | 1 Ge at 2.33 Å; 2 Y at 2.88–2.92 Å |
| Se35 | 1 | 1 Ge at 2.31 Å; 2 La at 3.07–3.13 Å |
| Se36 | 1 | 1 Ge at 2.31 Å; 2 La at 3.07–3.13 Å |
| Y1 | 1 | 7 Se at 2.88–3.26 Å; 1 Se at 3.74 Å |
| Y2 | 1 | 7 Se at 2.89–3.17 Å; 1 Se at 3.60 Å |
| Y3 | 1 | 7 Se at 2.88–3.26 Å; 1 Se at 3.74 Å |
| Y4 | 1 | 7 Se at 2.90–3.26 Å; 1 Se at 3.79 Å |
| La1 | 1 | 8 Se at 3.03–3.38 Å |
| La2 | 1 | 3 Cl at 2.77–2.82 Å; 4 Se at 3.14–3.15 Å; 1 Se at 3.78 Å |
| La3 | 1 | 8 Se at 3.03–3.38 Å |
| La4 | 1 | 8 Se at 3.04–3.41 Å |

The main run is in r²SCAN, on a 2×2×2 mesh of k-points. Its settings, its last cycles and its gradients are:

```
ENCUT = 600
LASPH = True
EDIFF = 1.28e-05
ISMEAR = 0
SIGMA = 0.03
METAGGA = R2SCAN
LEFG = True

       N       E                     dE             d eps       ncg     rms          rms(c)
DAV:  16    -0.992100154554E+03   -0.37392E-04   -0.12396E-05  4072   0.358E-02    0.112E-02
DAV:  17    -0.992100178011E+03   -0.23457E-04   -0.19065E-05  4312   0.340E-02    0.584E-03
DAV:  18    -0.992100179878E+03   -0.18672E-05   -0.70881E-06  3968   0.302E-02
   1 F= -.99210018E+03 E0= -.99210018E+03  d E =-.965644E-11

Electric field gradients (V/A^2)
---------------------------------------------------------------------
 ion       V_xx      V_yy      V_zz      V_xy      V_xz      V_yz
---------------------------------------------------------------------
   1       0.143    -0.785     0.642     0.255    -0.761    -0.734
   2      -0.561     0.475     0.086     0.037    -0.033    -0.010
   3      -0.929     1.739    -0.809    -0.973     0.001     0.001
   4       0.138    -0.777     0.639     0.269     0.772     0.723
   5       9.337   -13.255     3.918   -13.793     0.040     0.023
   6       3.716     0.074    -3.790    15.917    -0.214    -0.132
   7      -4.839    -1.143     5.982    -2.027    11.941    12.565
   8      -5.162    -0.818     5.980    -2.303   -12.521   -12.648
   9     -37.658    13.696    23.962    -8.932    -1.025    -5.970
  10     -37.544    13.762    23.781    -8.798     0.950     6.004
  11      17.902   -76.881    58.979     8.804   -13.362     4.677
  12      17.801   -76.814    59.012     8.737    12.809    -4.461
  13     -39.122   -15.313    54.434   -45.980    -1.467    -3.018
  14     -35.003   -18.680    53.683   -43.837   -13.434     1.804
  15     -56.169     4.833    51.336    20.614    -4.784    -6.109
  16     -56.225     4.912    51.313    20.613     4.715     5.939
  17      11.554   -59.151    47.597     2.779    -3.670    -2.061
  18      11.649   -59.302    47.653     2.734     3.568     2.232
  19     -34.988   -18.124    53.112   -43.349    13.198    -2.281
  20     -39.116   -15.287    54.402   -45.974     1.203     2.979
  21      17.508  -281.792   264.284  -113.738     6.621     6.373
  22    -263.332   -45.783   309.115   244.135     0.560    -0.167
  23    -185.589   -88.694   274.283  -173.235     0.173     0.152
  24    -177.394   -86.625   264.019  -165.622     4.146     4.359
  25    -339.508    54.672   284.835    68.719    21.827    21.181
  26      33.594  -293.666   260.072   -67.403     0.603     0.177
  27     -30.523   185.489  -154.966  -193.124    27.747    33.859
  28     -30.143   184.826  -154.683  -193.316   -27.471   -34.647
  29     317.542  -100.433  -217.109   142.097    17.859   -62.365
  30     338.505  -136.176  -202.329    62.559   -14.243     4.211
  31     -67.334   287.059  -219.725   205.720    25.850    -5.611
  32     -68.359   287.707  -219.349   205.790   -24.891     9.602
  33     320.475  -139.274  -181.202    69.332    -9.654   -12.268
  34     320.063  -138.788  -181.274    69.144    10.186    12.212
  35     -11.103   195.621  -184.518   211.681    -1.974     9.241
  36      -8.509   199.456  -190.947   206.397    -0.136    -1.969
  37     -11.028   230.530  -219.502  -255.071   -34.184    35.758
  38     -11.117   230.576  -219.459  -255.312    35.131   -36.622
  39      17.105  -281.602   264.497  -114.855    -6.054    -6.945
  40    -339.914    50.799   289.114    75.582    -0.129     0.039
  41    -310.432    46.645   263.788   -76.724     0.844     0.971
  42    -176.385   -87.986   264.371  -166.478    -2.868    -3.666
  43    -339.516    54.947   284.569    68.408   -21.622   -21.382
  44      12.699  -279.493   266.794  -111.512     0.036    -0.040
  45     -51.061   232.167  -181.106  -224.734     0.630     1.371
  46     -51.456   232.648  -181.192  -224.506    -0.236    -1.982
  47     338.386  -136.037  -202.349    62.776    13.265    -4.381
  48     317.669  -100.487  -217.182   142.022   -18.609    61.664
  49     -29.267   243.003  -213.736   213.878    17.755    12.519
  50     -29.206   243.251  -214.045   213.868   -17.240   -10.853
  51     337.016  -142.541  -194.475    81.465    10.065    -2.121
  52     337.093  -142.557  -194.537    81.499    -9.494     2.135
  53      -8.352   199.231  -190.879   206.388    -0.268     1.848
  54     -11.596   195.876  -184.280   211.529     1.437    -9.842
  55     -32.521   233.938  -201.417  -237.253     6.992   -24.846
  56     -31.988   233.524  -201.536  -237.365    -6.251    23.673
  57      39.943    13.000   -52.943    21.209   -11.843     2.080
  58      24.731    28.379   -53.110    12.009    -0.013     0.064
  59      39.903    13.139   -53.042    21.295    12.003    -1.767
  60      32.637    20.959   -53.595    16.216     0.007     0.087
  61      23.478    18.523   -42.001     1.089     2.286   -32.755
  62      34.735   -20.413   -14.322   -19.037     0.379    -1.101
  63      23.408    18.595   -42.003     1.126    -2.259    32.517
  64      36.217    34.876   -71.093     7.106    -0.043     0.015
```

For an error bar it is repeated in LAK, on a 2×2×2 mesh of k-points. Its settings, its last cycles and its gradients are:

```
ENCUT = 600
LASPH = True
EDIFF = 1.28e-05
ISMEAR = 0
SIGMA = 0.03
METAGGA = LAK
LEFG = True

       N       E                     dE             d eps       ncg     rms          rms(c)
DAV:  18     0.816927901835E+03    0.21440E-04   -0.22695E-05  4552   0.307E-02    0.935E-03
DAV:  19     0.816927887544E+03   -0.14291E-04   -0.61721E-06  3968   0.283E-02    0.454E-03
DAV:  20     0.816927886493E+03   -0.10517E-05   -0.43849E-06  3968   0.235E-02
   1 F= 0.81692789E+03 E0= 0.81692789E+03  d E =-.807553E-27

Electric field gradients (V/A^2)
---------------------------------------------------------------------
 ion       V_xx      V_yy      V_zz      V_xy      V_xz      V_yz
---------------------------------------------------------------------
   1       0.165    -1.009     0.844     0.325    -1.117    -0.829
   2      -0.607     0.526     0.080    -0.039    -0.031    -0.005
   3      -1.086     2.017    -0.931    -1.102     0.001     0.002
   4       0.159    -0.993     0.834     0.343     1.117     0.821
   5       9.021   -16.131     7.110   -16.414    -0.013     0.018
   6       1.664    -0.806    -0.859    17.460    -0.210    -0.093
   7      -4.993    -0.321     5.314    -2.605    11.906    12.480
   8      -5.280    -0.043     5.323    -2.897   -12.500   -12.539
   9     -38.416    14.216    24.199    -8.990    -1.424    -5.388
  10     -38.299    14.303    23.996    -8.851     1.331     5.423
  11      19.333   -80.999    61.666     9.086   -13.630     4.822
  12      19.234   -80.925    61.691     9.023    13.055    -4.587
  13     -40.827   -14.931    55.759   -48.747    -1.553    -3.135
  14     -36.681   -18.883    55.564   -46.370   -13.633     1.581
  15     -58.908     5.431    53.477    22.322    -5.018    -6.368
  16     -58.956     5.541    53.415    22.318     4.946     6.184
  17      13.005   -62.548    49.543     3.113    -3.800    -2.182
  18      13.132   -62.691    49.559     3.072     3.696     2.359
  19     -36.651   -18.361    55.012   -45.870    13.380    -2.064
  20     -40.846   -14.923    55.769   -48.736     1.270     3.100
  21      18.544  -292.291   273.748  -111.646     5.749     6.284
  22    -274.182   -47.581   321.763   247.938     0.587    -0.167
  23    -196.724   -89.241   285.965  -181.751     0.172     0.167
  24    -187.734   -87.720   275.454  -174.073     3.968     4.467
  25    -347.062    51.335   295.728    76.232    21.917    19.907
  26      34.360  -308.357   273.997   -66.429     0.661     0.206
  27     -26.914   185.805  -158.891  -197.374    24.186    32.706
  28     -26.493   185.137  -158.644  -197.533   -23.899   -33.485
  29     320.737   -97.593  -223.144   144.154    16.392   -60.478
  30     337.607  -133.782  -203.825    60.802   -14.494     3.735
  31     -64.737   288.071  -223.334   206.638    25.924    -5.298
  32     -65.683   288.627  -222.944   206.685   -25.006     9.243
  33     317.587  -137.228  -180.358    72.641   -11.547    -9.649
  34     317.123  -136.647  -180.476    72.427    12.066     9.630
  35     -11.370   197.794  -186.424   208.623    -1.342     8.948
  36      -8.423   199.902  -191.478   204.169    -0.212    -1.794
  37     -10.632   235.389  -224.756  -252.112   -35.952    34.767
  38     -10.744   235.472  -224.728  -252.359    36.880   -35.644
  39      18.157  -292.105   273.948  -112.738    -5.192    -6.869
  40    -347.410    47.651   299.758    82.953    -0.135     0.033
  41    -313.709    42.340   271.370   -80.826     0.862     0.979
  42    -186.726   -89.098   275.824  -174.910    -2.662    -3.718
  43    -347.094    51.620   295.474    75.922   -21.705   -20.130
  44      14.110  -290.442   276.332  -109.039     0.042    -0.043
  45     -46.300   229.488  -183.188  -227.751     0.763     1.416
  46     -46.708   229.993  -183.285  -227.541    -0.371    -2.025
  47     337.475  -133.630  -203.845    61.021    13.533    -3.913
  48     320.878   -97.680  -223.199   144.082   -17.149    59.807
  49     -27.616   241.325  -213.709   214.800    17.383    12.568
  50     -27.542   241.586  -214.044   214.787   -16.855   -10.944
  51     335.612  -140.916  -194.696    84.913    10.036    -2.149
  52     335.712  -140.936  -194.776    84.950    -9.473     2.158
  53      -8.260   199.676  -191.416   204.162    -0.174     1.675
  54     -11.872   198.018  -186.147   208.468     0.856    -9.546
  55     -34.013   238.404  -204.392  -235.290     7.135   -24.625
  56     -33.476   237.987  -204.511  -235.399    -6.395    23.457
  57      44.118    15.290   -59.408    24.193   -13.210     2.174
  58      30.381    29.204   -59.585    13.760    -0.022     0.078
  59      44.129    15.442   -59.571    24.254    13.397    -1.785
  60      36.312    23.853   -60.165    17.964     0.005     0.102
  61      24.592    19.316   -43.908     1.255     2.398   -32.154
  62      33.817   -17.597   -16.220   -19.425     0.372    -1.050
  63      24.478    19.427   -43.905     1.306    -2.391    31.907
  64      37.508    36.885   -74.393     6.389    -0.038     0.006
```

At La4, atom 64 of the table, the tensor's principal values are 28.41, 42.68 and -71.09 V/Å². As 1 V/Å² is 10²⁰ V/m², Vzz = -7.109×10²¹ V/m², and η = |2.841 − (4.268)|/7.109 = 0.20. Its coupling is C_Q = eQVzz/h = 0.02418 × (206) × (-7.109) = -35.412 MHz.

| Site | Atoms | Vzz (10²¹ V/m²) | η |
| --- | --- | --- | --- |
| Li1 | 1 | +0.144 ± 0.048 | 0.52 ± 0.13 |
| Li2 | 1 | -0.056 ± 0.005 | 0.69 ± 0.04 |
| Li3 | 1 | +0.206 ± 0.031 | 0.21 ± <0.01 |
| Li4 | 1 | +0.145 ± 0.047 | 0.49 ± 0.13 |
| Cl1 | 1 | -1.979 ± 0.445 | 0.60 ± 0.19 |
| Cl2 | 1 | +1.792 ± 0.002 | 0.58 ± 0.33 |
| Cl3 | 1 | +1.877 ± 0.054 | 0.90 ± 0.10 |
| Cl4 | 1 | +1.911 ± 0.024 | 0.94 ± 0.03 |
| Ge1 | 1 | -3.923 ± 0.076 | 0.37 ± 0.04 |
| Ge2 | 1 | -3.907 ± 0.075 | 0.37 ± 0.04 |
| Ge3 | 1 | -7.795 ± 0.412 | 0.62 ± 0.01 |
| Ge4 | 1 | -7.785 ± 0.412 | 0.61 ± 0.01 |
| Ge5 | 1 | -7.478 ± 0.361 | 0.46 ± 0.03 |
| Ge6 | 1 | -7.211 ± 0.358 | 0.58 ± 0.03 |
| Ge7 | 1 | -6.255 ± 0.341 | 0.68 ± 0.02 |
| Ge8 | 1 | -6.259 ± 0.340 | 0.68 ± 0.02 |
| Ge9 | 1 | -5.929 ± 0.342 | 0.62 ± 0.03 |
| Ge10 | 1 | -5.945 ± 0.341 | 0.62 ± 0.03 |
| Ge11 | 1 | -7.134 ± 0.358 | 0.58 ± 0.03 |
| Ge12 | 1 | -7.475 ± 0.362 | 0.46 ± 0.03 |
| Se1 | 1 | -32.022 ± 0.811 | 0.65 ± 0.02 |
| Se2 | 1 | -42.183 ± 1.165 | 0.47 ± 0.02 |
| Se3 | 1 | -31.702 ± 1.549 | 0.73 ± 0.01 |
| Se4 | 1 | -30.380 ± 1.510 | 0.74 ± 0.01 |
| Se5 | 1 | -35.165 ± 0.999 | 0.64 ± 0.01 |
| Se6 | 1 | -30.700 ± 1.378 | 0.69 ± 0.01 |
| Se7 | 1 | +29.927 ± 0.492 | 0.28 ± 0.03 |
| Se8 | 1 | +29.909 ± 0.491 | 0.28 ± 0.03 |
| Se9 | 1 | +36.128 ± 0.433 | 0.41 ± <0.01 |
| Se10 | 1 | +34.695 ± 0.127 | 0.17 ± 0.01 |
| Se11 | 1 | +38.143 ± 0.199 | 0.20 ± 0.01 |
| Se12 | 1 | +38.179 ± 0.191 | 0.20 ± 0.01 |
| Se13 | 1 | +33.095 ± 0.172 | 0.12 ± 0.01 |
| Se14 | 1 | +33.053 ± 0.177 | 0.12 ± 0.01 |
| Se15 | 1 | +32.792 ± 0.124 | 0.13 ± 0.01 |
| Se16 | 1 | +32.659 ± 0.164 | 0.17 ± 0.01 |
| Se17 | 1 | +39.580 ± 0.090 | 0.14 ± 0.03 |
| Se18 | 1 | +39.622 ± 0.092 | 0.14 ± 0.03 |
| Se19 | 1 | -32.078 ± 0.807 | 0.65 ± 0.02 |
| Se20 | 1 | -35.403 ± 1.010 | 0.63 ± 0.01 |
| Se21 | 1 | -32.622 ± 0.498 | 0.62 ± 0.02 |
| Se22 | 1 | -30.447 ± 1.507 | 0.74 ± 0.01 |
| Se23 | 1 | -35.154 ± 1.000 | 0.64 ± 0.01 |
| Se24 | 1 | -31.719 ± 0.827 | 0.68 ± 0.02 |
| Se25 | 1 | +35.619 ± 0.165 | 0.02 ± 0.01 |
| Se26 | 1 | +35.627 ± 0.167 | 0.02 ± 0.01 |
| Se27 | 1 | +34.684 ± 0.129 | 0.17 ± 0.01 |
| Se28 | 1 | +36.134 ± 0.434 | 0.41 ± <0.01 |
| Se29 | 1 | +36.106 ± 0.013 | 0.19 ± <0.01 |
| Se30 | 1 | +36.114 ± 0.012 | 0.20 ± <0.01 |
| Se31 | 1 | +35.065 ± 0.019 | 0.11 ± <0.01 |
| Se32 | 1 | +35.071 ± 0.016 | 0.11 ± <0.01 |
| Se33 | 1 | +32.646 ± 0.164 | 0.17 ± 0.01 |
| Se34 | 1 | +32.785 ± 0.127 | 0.13 ± 0.01 |
| Se35 | 1 | +37.389 ± 0.124 | 0.09 ± 0.01 |
| Se36 | 1 | +37.370 ± 0.123 | 0.09 ± 0.01 |
| Y1 | 1 | -5.478 ± 0.666 | 0.91 ± <0.01 |
| Y2 | 1 | -5.311 ± 0.648 | 0.46 ± <0.01 |
| Y3 | 1 | -5.488 ± 0.672 | 0.92 ± <0.01 |
| Y4 | 1 | -5.360 ± 0.657 | 0.64 ± 0.01 |
| La1 | 1 | -5.641 ± 0.106 | 0.16 ± 0.02 |
| La2 | 1 | +4.068 ± 0.034 | 0.30 ± 0.10 |
| La3 | 1 | -5.623 ± 0.105 | 0.16 ± 0.02 |
| La4 | 1 | -7.109 ± 0.330 | 0.20 ± 0.03 |

| Site | Nucleus | C_Q (MHz) | Lines with no applied or hyperfine field (MHz) |
| --- | --- | --- | --- |
| Li1 | ⁷Li | -0.140 ± 0.047 | 0.073 |
| Li2 | ⁷Li | +0.055 ± 0.004 | 0.029 |
| Li3 | ⁷Li | -0.199 ± 0.030 | 0.100 |
| Li4 | ⁷Li | -0.140 ± 0.045 | 0.073 |
| Cl1 | ³⁵Cl | +3.91 ± 0.88 | 2.07 |
| Cl2 | ³⁵Cl | -3.54 ± <0.01 | 1.87 |
| Cl3 | ³⁵Cl | -3.71 ± 0.11 | 2.09 |
| Cl4 | ³⁵Cl | -3.77 ± 0.05 | 2.14 |
| Ge1 | ⁷³Ge | +18.59 ± 0.36 | 1.40, 1.43, 2.26, 3.06 |
| Ge2 | ⁷³Ge | +18.52 ± 0.36 | 1.40, 1.43, 2.25, 3.05 |
| Ge3 | ⁷³Ge | +36.9 ± 2.0 | 4.0, 3.0, 4.3, 6.0 |
| Ge4 | ⁷³Ge | +36.9 ± 2.0 | 4.0, 3.0, 4.3, 6.0 |
| Ge5 | ⁷³Ge | +35.4 ± 1.7 | 3.1, 2.7, 4.2, 5.8 |
| Ge6 | ⁷³Ge | +34.2 ± 1.7 | 3.5, 2.7, 4.0, 5.5 |
| Ge7 | ⁷³Ge | +29.64 ± 1.62 | 3.45, 2.48, 3.36, 4.75 |
| Ge8 | ⁷³Ge | +29.66 ± 1.61 | 3.44, 2.47, 3.36, 4.75 |
| Ge9 | ⁷³Ge | +28.10 ± 1.62 | 3.05, 2.27, 3.24, 4.53 |
| Ge10 | ⁷³Ge | +28.17 ± 1.62 | 3.04, 2.28, 3.25, 4.55 |
| Ge11 | ⁷³Ge | +33.8 ± 1.7 | 3.5, 2.7, 3.9, 5.5 |
| Ge12 | ⁷³Ge | +35.4 ± 1.7 | 3.1, 2.7, 4.2, 5.8 |
| La1 | ¹³⁹La | -28.10 ± 0.53 | 2.20, 3.96, 6.00 |
| La2 | ¹³⁹La | +20.26 ± 0.17 | 1.85, 2.78, 4.30 |
| La3 | ¹³⁹La | -28.01 ± 0.52 | 2.19, 3.94, 5.99 |
| La4 | ¹³⁹La | -35.4 ± 1.6 | 2.9, 5.0, 7.6 |

### GeSe2, a competing phase

Within 0.02 Å its space group is I-42d, and its cell of 6 atoms has these vectors in Å, which fix x, y and z: a₁ = (-5.8098, 0.0000, 0.0000); a₂ = (0.0000, 5.8098, 0.0000); a₃ = (2.9049, -2.9049, -4.8164). Each atom's number in VASP's tables for this cell (a supercell has its own), its site and its fractional coordinates are:

```
  1 Ge1   0.25000 0.75000 0.50000
  2 Ge1   0.50000 0.50000 0.00000
  3 Se1   0.87500 0.37784 0.25000
  4 Se1   0.62216 0.62500 0.75000
  5 Se1   0.12784 0.12500 0.75000
  6 Se1   0.37500 0.87216 0.25000
```

| Site | Atoms in the cell | Neighbours (within 1.2 times either atom's nearest, as they are or scaled by covalent radii, with no atom but hydrogen between; a cation among anions lists only those) |
| --- | --- | --- |
| Ge1 | 2 | 4 Se at 2.37 Å |
| Se1 | 4 | 2 Ge at 2.37 Å |

The main run is in r²SCAN, on a 5×5×5 mesh of k-points. Its settings, its last cycles and its gradients are:

```
ENCUT = 600
LASPH = True
EDIFF = 1.2e-06
ISMEAR = 0
SIGMA = 0.03
METAGGA = R2SCAN
LEFG = True

       N       E                     dE             d eps       ncg     rms          rms(c)
DAV:   6    -0.868471561421E+02    0.15858E-04   -0.24587E-05  1832   0.432E-02    0.196E-02
DAV:   7    -0.868471546516E+02    0.14906E-05   -0.14509E-06  1124   0.179E-02    0.708E-03
DAV:   8    -0.868471537242E+02    0.92738E-06   -0.76455E-07   840   0.167E-02
   1 F= -.86847154E+02 E0= -.86847154E+02  d E =-.101609E-18

Electric field gradients (V/A^2)
---------------------------------------------------------------------
 ion       V_xx      V_yy      V_zz      V_xy      V_xz      V_yz
---------------------------------------------------------------------
   1      -7.408    -7.408    14.815    -0.001    -0.004     0.004
   2      -7.411    -7.411    14.821    -0.001     0.002    -0.002
   3      15.814   110.258  -126.071     0.000   351.875    -0.000
   4     110.258    15.814  -126.071     0.000     0.000   351.874
   5     110.258    15.814  -126.071     0.000     0.000  -351.875
   6      15.814   110.258  -126.071     0.000  -351.874    -0.000
```

For an error bar it is repeated in LAK, on a 5×5×5 mesh of k-points. Its settings, its last cycles and its gradients are:

```
ENCUT = 600
LASPH = True
EDIFF = 1.2e-06
ISMEAR = 0
SIGMA = 0.03
METAGGA = LAK
LEFG = True

       N       E                     dE             d eps       ncg     rms          rms(c)
DAV:   8     0.830402454189E+02    0.27210E-04   -0.45033E-06  1280   0.235E-02    0.401E-03
DAV:   9     0.830402371253E+02   -0.82936E-05   -0.60606E-07   828   0.101E-02    0.256E-03
DAV:  10     0.830402363192E+02   -0.80609E-06   -0.35334E-07   828   0.110E-02
   1 F= 0.83040236E+02 E0= 0.83040236E+02  d E =-.449834E-15

Electric field gradients (V/A^2)
---------------------------------------------------------------------
 ion       V_xx      V_yy      V_zz      V_xy      V_xz      V_yz
---------------------------------------------------------------------
   1      -8.238    -8.238    16.477    -0.001    -0.004     0.004
   2      -8.241    -8.241    16.483    -0.001     0.002    -0.002
   3      20.982   105.253  -126.235     0.000   358.283    -0.000
   4     105.253    20.982  -126.235     0.000     0.000   358.283
   5     105.253    20.982  -126.235     0.000     0.000  -358.283
   6      20.982   105.253  -126.235     0.000  -358.283    -0.000
```

At Ge1, atom 1 of the table, the tensor's principal values are -7.41, -7.41 and 14.82 V/Å². As 1 V/Å² is 10²⁰ V/m², Vzz = 1.482×10²¹ V/m², and η = |-0.741 − (-0.741)|/1.482 = 0.00. Its coupling is C_Q = eQVzz/h = 0.02418 × (-196) × (1.482) = -7.023 MHz.

| Site | Atoms | Vzz (10²¹ V/m²) | η |
| --- | --- | --- | --- |
| Ge1 | 2 | +1.482 ± 0.166 | 0.00 ± <0.01 |
| Se1 | 4 | -41.408 ± 0.431 | 0.47 ± 0.03 |

| Site | Nucleus | C_Q (MHz) | Lines with no applied or hyperfine field (MHz) |
| --- | --- | --- | --- |
| Ge1 | ⁷³Ge | -7.02 ± 0.79 | 0.29, 0.59, 0.88, 1.17 |

### LaY3Se6, a competing phase

Within 0.02 Å its space group is P21/m, and its cell of 20 atoms has these vectors in Å, which fix x, y and z: a₁ = (0.0000, -4.1538, 0.0000); a₂ = (-11.5892, 0.0000, 0.0045); a₃ = (3.8960, 0.0000, -11.2243). Each atom's number in VASP's tables for this cell (a supercell has its own), its site and its fractional coordinates are:

```
  1 Se1   0.75000 0.51885 0.88609
  2 Se1   0.25000 0.48115 0.11391
  3 Se2   0.75000 0.08373 0.40692
  4 Se2   0.25000 0.91627 0.59308
  5 Se3   0.75000 0.60837 0.44340
  6 Se3   0.25000 0.39163 0.55660
  7 Se4   0.75000 0.26582 0.22901
  8 Se4   0.25000 0.73418 0.77099
  9 Se5   0.75000 0.88076 0.03560
 10 Se5   0.25000 0.11924 0.96440
 11 Se6   0.75000 0.19770 0.74998
 12 Se6   0.25000 0.80230 0.25002
 13 Y1    0.75000 0.55760 0.66605
 14 Y1    0.25000 0.44240 0.33395
 15 Y2    0.75000 0.31989 0.00022
 16 Y2    0.25000 0.68011 0.99978
 17 Y3    0.75000 0.84034 0.41312
 18 Y3    0.25000 0.15966 0.58688
 19 La1   0.75000 0.95024 0.80396
 20 La1   0.25000 0.04975 0.19604
```

| Site | Atoms in the cell | Neighbours (within 1.2 times either atom's nearest, as they are or scaled by covalent radii, with no atom but hydrogen between; a cation among anions lists only those) |
| --- | --- | --- |
| Se1 | 2 | 4 Y at 2.79–3.03 Å |
| Se2 | 2 | 3 Y at 2.85–2.90 Å; 2 La at 3.18 Å; 1 Se at 3.44 Å |
| Se3 | 2 | 4 Y at 2.83–2.89 Å |
| Se4 | 2 | 3 Y at 2.89–2.98 Å; 2 La at 3.18 Å; 1 Se at 3.44 Å |
| Se5 | 2 | 2 Y at 3.04 Å; 3 La at 3.05–3.11 Å; 2 Se at 3.63 Å |
| Se6 | 2 | 3 Y at 2.78–2.84 Å; 1 La at 3.14 Å; 2 Se at 3.63 Å |
| Y1 | 2 | 6 Se at 2.79–2.89 Å |
| Y2 | 2 | 7 Se at 2.82–3.04 Å |
| Y3 | 2 | 6 Se at 2.78–2.90 Å |
| La1 | 2 | 8 Se at 3.05–3.18 Å |

The main run is in r²SCAN, on a 6×2×2 mesh of k-points. Its settings, its last cycles and its gradients are:

```
ENCUT = 600
LASPH = True
EDIFF = 4e-06
ISMEAR = 0
SIGMA = 0.03
METAGGA = R2SCAN
LEFG = True

       N       E                     dE             d eps       ncg     rms          rms(c)
DAV:  10    -0.397525772230E+03   -0.64773E-05   -0.33874E-05  3184   0.441E-02    0.337E-02
DAV:  11    -0.397525768059E+03    0.41708E-05   -0.29735E-06  2432   0.532E-02    0.168E-02
DAV:  12    -0.397525767359E+03    0.70062E-06   -0.81696E-06  2752   0.257E-02
   1 F= -.39752577E+03 E0= -.39752577E+03  d E =-.299883E-35

Electric field gradients (V/A^2)
---------------------------------------------------------------------
 ion       V_xx      V_yy      V_zz      V_xy      V_xz      V_yz
---------------------------------------------------------------------
   1      21.452   -14.675    -6.777     0.000     7.066     0.000
   2      21.452   -14.675    -6.777     0.000     7.066     0.000
   3     -63.448    34.688    28.760    -0.000    -9.337    -0.000
   4     -63.448    34.688    28.760     0.000    -9.337    -0.000
   5       8.741   -15.088     6.347     0.000     6.090     0.000
   6       8.741   -15.088     6.347    -0.000     6.090    -0.000
   7       7.292    28.364   -35.657     0.000    18.993    -0.000
   8       7.292    28.364   -35.657     0.000    18.993    -0.000
   9       9.129    27.304   -36.433     0.000    40.386    -0.000
  10       9.129    27.304   -36.433    -0.000    40.386    -0.000
  11      12.983   -31.931    18.948    -0.000   -11.660    -0.000
  12      12.983   -31.931    18.948    -0.000   -11.660    -0.000
  13      18.885     0.751   -19.637     0.000     4.446     0.000
  14      18.885     0.751   -19.637    -0.000     4.446    -0.000
  15       4.057    13.519   -17.576     0.000   -22.165    -0.000
  16       4.057    13.519   -17.576     0.000   -22.165     0.000
  17      -6.310    -4.780    11.090     0.000    16.391     0.000
  18      -6.310    -4.780    11.090     0.000    16.391     0.000
  19     -18.151     3.634    14.517     0.000    19.231     0.000
  20     -18.151     3.634    14.517     0.000    19.231    -0.000
```

For an error bar it is repeated in LAK, on a 6×2×2 mesh of k-points. Its settings, its last cycles and its gradients are:

```
ENCUT = 600
LASPH = True
EDIFF = 4e-06
ISMEAR = 0
SIGMA = 0.03
METAGGA = LAK
LEFG = True

       N       E                     dE             d eps       ncg     rms          rms(c)
DAV:  11     0.307069650106E+03    0.13749E-04   -0.41775E-06  2312   0.321E-02    0.540E-02
DAV:  12     0.307069666346E+03    0.16240E-04   -0.28075E-06  2432   0.330E-02    0.175E-02
DAV:  13     0.307069668431E+03    0.20843E-05   -0.24976E-06  2432   0.327E-02
   1 F= 0.30706967E+03 E0= 0.30706967E+03  d E =-.117656E-34

Electric field gradients (V/A^2)
---------------------------------------------------------------------
 ion       V_xx      V_yy      V_zz      V_xy      V_xz      V_yz
---------------------------------------------------------------------
   1      18.373   -13.850    -4.523    -0.000    10.083     0.000
   2      18.373   -13.850    -4.523     0.000    10.083     0.000
   3     -60.902    33.983    26.918    -0.000    -9.664     0.000
   4     -60.902    33.983    26.918     0.000    -9.664    -0.000
   5       6.618   -13.306     6.688     0.000     4.957     0.000
   6       6.618   -13.306     6.688    -0.000     4.957     0.000
   7       5.568    28.702   -34.270    -0.000    18.934    -0.000
   8       5.568    28.702   -34.270     0.000    18.934    -0.000
   9       8.866    26.097   -34.963     0.000    40.599    -0.000
  10       8.866    26.097   -34.963    -0.000    40.599     0.000
  11      10.318   -27.943    17.625    -0.000   -12.487    -0.000
  12      10.318   -27.943    17.625    -0.000   -12.487    -0.000
  13      26.683     0.180   -26.863    -0.000     5.644     0.000
  14      26.683     0.180   -26.863    -0.000     5.644    -0.000
  15       8.128    10.790   -18.917    -0.000   -27.529    -0.000
  16       8.128    10.790   -18.917     0.000   -27.529     0.000
  17      -6.518    -7.323    13.840     0.000    22.021     0.000
  18      -6.518    -7.323    13.840     0.000    22.021     0.000
  19     -18.614     3.485    15.129     0.000    21.194     0.000
  20     -18.614     3.485    15.129    -0.000    21.194    -0.000
```

At La1, atom 19 of the table, the tensor's principal values are 3.63, 23.41 and -27.05 V/Å². As 1 V/Å² is 10²⁰ V/m², Vzz = -2.705×10²¹ V/m², and η = |0.363 − (2.341)|/2.705 = 0.73. Its coupling is C_Q = eQVzz/h = 0.02418 × (206) × (-2.705) = -13.473 MHz.

| Site | Atoms | Vzz (10²¹ V/m²) | η |
| --- | --- | --- | --- |
| Se1 | 2 | +2.312 ± 0.094 | 0.27 ± 0.02 |
| Se2 | 2 | -6.438 ± 0.243 | 0.08 ± 0.02 |
| Se3 | 2 | -1.509 ± 0.178 | 0.82 ± 0.08 |
| Se4 | 2 | -4.285 ± 0.102 | 0.32 ± 0.05 |
| Se5 | 2 | -6.002 ± 0.084 | 0.09 ± 0.03 |
| Se6 | 2 | -3.193 ± 0.399 | 0.75 ± 0.18 |
| Y1 | 2 | -2.014 ± 0.731 | 0.93 ± 0.06 |
| Y2 | 2 | -3.142 ± 0.464 | 0.14 ± 0.26 |
| Y3 | 2 | +2.095 ± 0.697 | 0.54 ± 0.07 |
| La1 | 2 | -2.705 ± 0.178 | 0.73 ± 0.03 |

| Site | Nucleus | C_Q (MHz) | Lines with no applied or hyperfine field (MHz) |
| --- | --- | --- | --- |
| La1 | ¹³⁹La | -13.47 ± 0.89 | 2.05, 1.75, 2.72 |

### LiLa3GeSe7, a competing phase

Within 0.02 Å its space group is P63, and its cell of 24 atoms has these vectors in Å, which fix x, y and z: a₁ = (0.0000, 0.0000, 6.0752); a₂ = (10.7848, 0.0000, 0.0000); a₃ = (-5.3924, 9.3399, 0.0000). Each atom's number in VASP's tables for this cell (a supercell has its own), its site and its fractional coordinates are:

```
  1 Li1   0.38602 0.00000 0.00000
  2 Li1   0.88602 0.00000 0.00000
  3 Ge1   0.54270 0.33333 0.66667
  4 Ge1   0.04270 0.66667 0.33333
  5 Se1   0.92422 0.33333 0.66667
  6 Se1   0.42422 0.66667 0.33333
  7 Se2   0.14501 0.91099 0.75342
  8 Se2   0.64501 0.75342 0.84243
  9 Se2   0.64501 0.15757 0.91099
 10 Se2   0.14501 0.84243 0.08901
 11 Se2   0.14501 0.24658 0.15757
 12 Se2   0.64501 0.08901 0.24658
 13 Se3   0.39137 0.10207 0.58287
 14 Se3   0.89137 0.58287 0.48080
 15 Se3   0.89137 0.51920 0.10207
 16 Se3   0.39137 0.48080 0.89793
 17 Se3   0.39137 0.41713 0.51920
 18 Se3   0.89137 0.89793 0.41713
 19 La1   0.12768 0.22848 0.87115
 20 La1   0.62768 0.87115 0.64268
 21 La1   0.62768 0.35732 0.22848
 22 La1   0.12768 0.64268 0.77152
 23 La1   0.12768 0.12885 0.35732
 24 La1   0.62768 0.77152 0.12885
```

| Site | Atoms in the cell | Neighbours (within 1.2 times either atom's nearest, as they are or scaled by covalent radii, with no atom but hydrogen between; a cation among anions lists only those) |
| --- | --- | --- |
| Li1 | 2 | 6 Se at 2.75–2.81 Å |
| Ge1 | 2 | 4 Se at 2.32–2.37 Å |
| Se1 | 2 | 1 Ge at 2.32 Å; 3 La at 3.19 Å |
| Se2 | 6 | 2 Li at 2.75–2.81 Å; 4 La at 3.00–3.31 Å |
| Se3 | 6 | 1 Ge at 2.37 Å; 3 La at 3.04–3.21 Å |
| La1 | 6 | 8 Se at 3.00–3.31 Å |

The main run is in r²SCAN, on a 4×3×3 mesh of k-points. Its settings, its last cycles and its gradients are:

```
ENCUT = 600
LASPH = True
EDIFF = 4.8e-06
ISMEAR = 0
SIGMA = 0.03
METAGGA = R2SCAN
LEFG = True

       N       E                     dE             d eps       ncg     rms          rms(c)
DAV:  13    -0.456138477814E+03   -0.13997E-04   -0.10150E-04  2472   0.119E-01    0.907E-02
DAV:  14    -0.456138484225E+03   -0.64109E-05   -0.43466E-05  2200   0.540E-02    0.774E-02
DAV:  15    -0.456138484620E+03   -0.39495E-06   -0.10438E-05  2056   0.617E-02
   1 F= -.45613848E+03 E0= -.45613848E+03  d E =-.226542E-21

Electric field gradients (V/A^2)
---------------------------------------------------------------------
 ion       V_xx      V_yy      V_zz      V_xy      V_xz      V_yz
---------------------------------------------------------------------
   1       0.000     0.008    -0.008     0.005     0.000     0.000
   2       0.000     0.008    -0.008     0.005    -0.000    -0.000
   3       9.770     9.766   -19.536    -0.003     0.000     0.000
   4       9.770     9.766   -19.536    -0.003    -0.000    -0.000
   5    -154.077  -154.077   308.154    -0.000     0.000    -0.000
   6    -154.077  -154.077   308.154    -0.000    -0.000     0.000
   7     -18.328   -13.555    31.883     1.559   -12.289    -6.115
   8     -13.399   -18.485    31.883     1.287   -11.440     7.585
   9     -16.098   -15.785    31.883    -2.846    -0.848   -13.700
  10     -16.098   -15.785    31.883    -2.846     0.848    13.700
  11     -13.399   -18.485    31.883     1.287    11.440    -7.585
  12     -18.328   -13.555    31.883     1.559    12.289     6.115
  13     188.650  -104.612   -84.038   128.289   165.789    68.941
  14      79.806     4.232   -84.038  -191.131   142.599  -109.107
  15    -142.398   226.436   -84.038    62.841    23.189   178.048
  16    -142.398   226.436   -84.038    62.841   -23.189  -178.048
  17      79.806     4.232   -84.038  -191.131  -142.599   109.107
  18     188.650  -104.612   -84.038   128.289  -165.789   -68.941
  19     -50.998    16.788    34.210    22.146   -26.850    41.175
  20      19.021   -53.231    34.210    18.278    22.233    43.841
  21     -19.338   -14.872    34.210   -40.426   -49.084    -2.666
  22     -19.338   -14.872    34.210   -40.426    49.084     2.666
  23      19.021   -53.231    34.210    18.278   -22.233   -43.841
  24     -50.998    16.788    34.210    22.146    26.850   -41.175
```

For an error bar it is repeated in LAK, on a 4×3×3 mesh of k-points. Its settings, its last cycles and its gradients are:

```
ENCUT = 600
LASPH = True
EDIFF = 4.8e-06
ISMEAR = 0
SIGMA = 0.03
METAGGA = LAK
LEFG = True

       N       E                     dE             d eps       ncg     rms          rms(c)
DAV:  21     0.401729340268E+03    0.18795E-03   -0.14250E-04  2216   0.151E-01    0.414E-02
DAV:  22     0.401729371124E+03    0.30856E-04   -0.25607E-05  2248   0.561E-02    0.336E-02
DAV:  23     0.401729369032E+03   -0.20915E-05   -0.12905E-05  2232   0.616E-02
   1 F= 0.40172937E+03 E0= 0.40172937E+03  d E =-.442118E-36

Electric field gradients (V/A^2)
---------------------------------------------------------------------
 ion       V_xx      V_yy      V_zz      V_xy      V_xz      V_yz
---------------------------------------------------------------------
   1       0.003     0.011    -0.014     0.005     0.000     0.000
   2       0.003     0.011    -0.014     0.005    -0.000    -0.000
   3       9.938     9.934   -19.872    -0.003    -0.000    -0.000
   4       9.938     9.934   -19.872    -0.003     0.000     0.000
   5    -155.173  -155.173   310.346     0.000     0.000     0.000
   6    -155.173  -155.173   310.346     0.000    -0.000    -0.000
   7     -12.340   -17.099    29.439     3.595   -13.416    -7.748
   8     -12.796   -16.643    29.439    -3.858   -13.418     7.744
   9     -19.022   -10.416    29.439     0.263     0.002   -15.493
  10     -19.022   -10.416    29.439     0.263    -0.002    15.493
  11     -12.796   -16.643    29.439    -3.858    13.418    -7.744
  12     -12.340   -17.099    29.439     3.595    13.416     7.748
  13     191.878  -104.958   -86.919   130.985   172.041    71.889
  14      82.687     4.232   -86.919  -194.026   148.279  -113.047
  15    -144.186   231.105   -86.919    63.041    23.762   184.937
  16    -144.186   231.105   -86.919    63.041   -23.762  -184.937
  17      82.687     4.232   -86.919  -194.026  -148.279   113.047
  18     191.878  -104.958   -86.919   130.985  -172.041   -71.889
  19     -53.260    18.050    35.209    23.283   -27.482    44.534
  20      20.386   -55.595    35.210    19.237    24.827    46.067
  21     -19.941   -15.269    35.210   -42.519   -52.308    -1.533
  22     -19.941   -15.269    35.210   -42.519    52.308     1.533
  23      20.386   -55.595    35.210    19.237   -24.827   -46.067
  24     -53.260    18.050    35.209    23.283    27.482   -44.534
```

At La1, atom 19 of the table, the tensor's principal values are 4.21, 68.04 and -72.25 V/Å². As 1 V/Å² is 10²⁰ V/m², Vzz = -7.225×10²¹ V/m², and η = |0.421 − (6.804)|/7.225 = 0.88. Its coupling is C_Q = eQVzz/h = 0.02418 × (206) × (-7.225) = -35.986 MHz.

| Site | Atoms | Vzz (10²¹ V/m²) | η |
| --- | --- | --- | --- |
| Li1 | 2 | +0.001 ± 0.002 | none |
| Ge1 | 2 | -1.954 ± 0.034 | 0.00 ± <0.01 |
| Se1 | 2 | +30.815 ± 0.219 | 0.00 ± <0.01 |
| Se2 | 6 | +3.554 ± 0.079 | 0.19 ± 0.10 |
| Se3 | 6 | +31.713 ± 0.848 | 0.05 ± 0.01 |
| La1 | 6 | -7.225 ± 0.338 | 0.88 ± 0.03 |

| Site | Nucleus | C_Q (MHz) | Lines with no applied or hyperfine field (MHz) |
| --- | --- | --- | --- |
| Ge1 | ⁷³Ge | +9.26 ± 0.16 | 0.39, 0.77, 1.16, 1.54 |
| La1 | ¹³⁹La | -36.0 ± 1.7 | 6.3, 4.7, 7.1 |

### LiCl, a competing phase

Within 0.02 Å its space group is Fm-3m, and its cell of 2 atoms has these vectors in Å, which fix x, y and z: a₁ = (0.0000, 2.5422, 2.5422); a₂ = (2.5422, 0.0000, 2.5422); a₃ = (2.5422, 2.5422, 0.0000). Each atom's number in VASP's tables for this cell (a supercell has its own), its site and its fractional coordinates are:

```
  1 Li1   0.00000 0.00000 0.00000
  2 Cl1   0.50000 0.50000 0.50000
```

| Site | Atoms in the cell | Neighbours (within 1.2 times either atom's nearest, as they are or scaled by covalent radii, with no atom but hydrogen between; a cation among anions lists only those) |
| --- | --- | --- |
| Li1 | 1 | 6 Cl at 2.54 Å |
| Cl1 | 1 | 6 Li at 2.54 Å |

The main run is in r²SCAN, on a 8×8×8 mesh of k-points. Its settings, its last cycles and its gradients are:

```
ENCUT = 600
LASPH = True
EDIFF = 4e-07
ISMEAR = 0
SIGMA = 0.03
METAGGA = R2SCAN
LEFG = True

       N       E                     dE             d eps       ncg     rms          rms(c)
DAV:   5    -0.143257496868E+02    0.44126E-06   -0.13581E-05  1424   0.405E-02    0.136E-02
DAV:   6    -0.143257468088E+02    0.28780E-05   -0.62984E-07  1184   0.696E-03    0.219E-03
DAV:   7    -0.143257467486E+02    0.60238E-07   -0.13332E-08   752   0.661E-04
   1 F= -.14325747E+02 E0= -.14325747E+02  d E =-.211433E-53

Electric field gradients (V/A^2)
---------------------------------------------------------------------
 ion       V_xx      V_yy      V_zz      V_xy      V_xz      V_yz
---------------------------------------------------------------------
   1       0.000     0.000    -0.000    -0.001    -0.001    -0.001
   2       0.000     0.000    -0.000     0.000     0.000     0.000
```

For an error bar it is repeated in LAK, on a 8×8×8 mesh of k-points. Its settings, its last cycles and its gradients are:

```
ENCUT = 600
LASPH = True
EDIFF = 4e-07
ISMEAR = 0
SIGMA = 0.03
METAGGA = LAK
LEFG = True

       N       E                     dE             d eps       ncg     rms          rms(c)
DAV:   7    -0.769925668921E+01    0.78173E-05   -0.20014E-07  1040   0.345E-03    0.223E-03
DAV:   8    -0.769925740027E+01   -0.71105E-06   -0.30014E-09   640   0.465E-04    0.803E-04
DAV:   9    -0.769925770270E+01   -0.30243E-06   -0.21528E-09   496   0.229E-04
   1 F= -.76992577E+01 E0= -.76992577E+01  d E =-.357883E-23

Electric field gradients (V/A^2)
---------------------------------------------------------------------
 ion       V_xx      V_yy      V_zz      V_xy      V_xz      V_yz
---------------------------------------------------------------------
   1       0.000     0.000    -0.000    -0.001    -0.001    -0.001
   2       0.000     0.000    -0.000     0.000     0.000     0.000
```

Every gradient is under 0.005×10²¹ V/m², which is the numerical noise.

| Site | Atoms | Vzz (10²¹ V/m²) | η |
| --- | --- | --- | --- |
| Li1 | 1 | +0.000 ± <0.001 | none |
| Cl1 | 1 | +0.000 ± <0.001 | none |

### LaCl3, a competing phase

Within 0.02 Å its space group is P63/m, and its cell of 8 atoms has these vectors in Å, which fix x, y and z: a₁ = (0.0000, 0.0000, 4.3664); a₂ = (7.4641, 0.0000, 0.0000); a₃ = (-3.7320, 6.4641, 0.0000). Each atom's number in VASP's tables for this cell (a supercell has its own), its site and its fractional coordinates are:

```
  1 Cl1   0.25000 0.61383 0.91419
  2 Cl1   0.75000 0.91419 0.30037
  3 Cl1   0.75000 0.38618 0.08581
  4 Cl1   0.25000 0.08581 0.69963
  5 Cl1   0.25000 0.30037 0.38618
  6 Cl1   0.75000 0.69963 0.61383
  7 La1   0.25000 0.66667 0.33333
  8 La1   0.75000 0.33333 0.66667
```

| Site | Atoms in the cell | Neighbours (within 1.2 times either atom's nearest, as they are or scaled by covalent radii, with no atom but hydrogen between; a cation among anions lists only those) |
| --- | --- | --- |
| Cl1 | 6 | 3 La at 2.95 Å; 8 Cl at 3.39–3.43 Å |
| La1 | 2 | 9 Cl at 2.95 Å |

The main run is in r²SCAN, on a 5×4×4 mesh of k-points. Its settings, its last cycles and its gradients are:

```
ENCUT = 600
LASPH = True
EDIFF = 1.6e-06
ISMEAR = 0
SIGMA = 0.03
METAGGA = R2SCAN
LEFG = True

       N       E                     dE             d eps       ncg     rms          rms(c)
DAV:   8    -0.117536137562E+03   -0.30187E-05   -0.11934E-04  1920   0.157E-01    0.121E-01
DAV:   9    -0.117536141831E+03   -0.42685E-05   -0.97105E-06  1080   0.181E-02    0.599E-02
DAV:  10    -0.117536141285E+03    0.54613E-06   -0.38730E-07   768   0.258E-02
   1 F= -.11753614E+03 E0= -.11753614E+03  d E =-.134750E-15

Electric field gradients (V/A^2)
---------------------------------------------------------------------
 ion       V_xx      V_yy      V_zz      V_xy      V_xz      V_yz
---------------------------------------------------------------------
   1     -36.862    27.909     8.954     7.394    -0.000    -0.000
   2      18.119   -27.072     8.953    24.351    -0.000     0.000
   3     -36.862    27.909     8.954     7.393     0.000     0.000
   4      18.119   -27.072     8.953    24.351     0.000    -0.000
   5       5.314   -14.266     8.953   -31.743     0.000    -0.000
   6       5.313   -14.266     8.953   -31.743    -0.000     0.000
   7      14.501    14.501   -29.002    -0.001    -0.000    -0.000
   8      14.501    14.501   -29.002    -0.001     0.000     0.000
```

For an error bar it is repeated in LAK, on a 5×4×4 mesh of k-points. Its settings, its last cycles and its gradients are:

```
ENCUT = 600
LASPH = True
EDIFF = 1.6e-06
ISMEAR = 0
SIGMA = 0.03
METAGGA = LAK
LEFG = True

       N       E                     dE             d eps       ncg     rms          rms(c)
DAV:   9     0.531584919413E+02   -0.13787E-05   -0.18156E-05  1288   0.751E-02    0.683E-02
DAV:  10     0.531584903567E+02   -0.15846E-05   -0.30897E-05  1504   0.811E-02    0.360E-02
DAV:  11     0.531584902647E+02   -0.92002E-07   -0.53393E-06   984   0.277E-02
   1 F= 0.53158490E+02 E0= 0.53158490E+02  d E =-.126399E-16

Electric field gradients (V/A^2)
---------------------------------------------------------------------
 ion       V_xx      V_yy      V_zz      V_xy      V_xz      V_yz
---------------------------------------------------------------------
   1     -34.175    25.172     9.003     7.143    -0.000    -0.000
   2      16.522   -25.524     9.002    22.128    -0.000     0.000
   3     -34.175    25.173     9.003     7.143     0.000     0.000
   4      16.522   -25.523     9.002    22.128     0.000    -0.000
   5       4.150   -13.152     9.002   -29.269     0.000    -0.000
   6       4.150   -13.152     9.002   -29.269    -0.000     0.000
   7      14.976    14.976   -29.952    -0.000    -0.000    -0.000
   8      14.976    14.976   -29.952    -0.000     0.000     0.000
```

At La1, atom 7 of the table, the tensor's principal values are 14.50, 14.50 and -29.00 V/Å². As 1 V/Å² is 10²⁰ V/m², Vzz = -2.900×10²¹ V/m², and η = |1.450 − (1.450)|/2.900 = 0.00. Its coupling is C_Q = eQVzz/h = 0.02418 × (206) × (-2.900) = -14.446 MHz.

| Site | Atoms | Vzz (10²¹ V/m²) | η |
| --- | --- | --- | --- |
| Cl1 | 6 | -3.770 ± 0.267 | 0.52 ± 0.04 |
| La1 | 2 | -2.900 ± 0.095 | 0.00 ± <0.01 |

| Site | Nucleus | C_Q (MHz) | Lines with no applied or hyperfine field (MHz) |
| --- | --- | --- | --- |
| Cl1 | ³⁵Cl | +7.45 ± 0.53 | 3.89 |
| La1 | ¹³⁹La | -14.45 ± 0.47 | 1.03, 2.06, 3.10 |

### Mössbauer parameters from our DFT code

A Mössbauer spectrum senses three things at a nucleus. The electrons' density there moves the centre of the lines, which is the isomer shift. An electric field gradient splits them through the nucleus's quadrupole moment, and a magnetic field splits them through its magnetic moment.

The VASP runs don't give the electrons' total density at a nucleus, so a second plane-wave program, our DFT code, was given the same cell and atomic positions for F1-1, GeSe2 and LiLa3GeSe7. It was set to use r²SCAN and HSE06, a cutoff of 500 eV, Gaussian smearing and no spin–orbit coupling, with the atoms held still. Its PAW datasets are its own defaults, not VASP's. It was given no Hubbard U.

Our DFT code returns values at every nucleus. Those at Ge, which this study treats as a Mössbauer element, are listed below, rounded and with the atoms numbered as in VASP's tables. The column 'density' is the electrons' density at the nucleus in e/Å³. The last six columns are the Cartesian components of the electric field gradient in 10²¹ V/m².

```
F1-1, r²SCAN, 2×2×1 k-points, smearing of 0.03 eV
warnings on these values: gradients_without_spin_orbit
atom site       density       xx       yy       zz       xy       xz       yz
   9 Ge1     210060.979   -3.873    1.784    2.090   -0.874   -0.155   -0.653
  10 Ge2     210060.976   -3.861    1.791    2.069   -0.859    0.146    0.657
  11 Ge3     210062.315    2.316   -8.132    5.816    0.933   -1.415    0.504
  12 Ge4     210062.287    2.304   -8.125    5.821    0.927    1.354   -0.480
  13 Ge5     210061.856   -4.030   -1.316    5.347   -5.077   -0.147   -0.313
  14 Ge6     210061.490   -3.553   -1.710    5.263   -4.850   -1.421    0.202
  15 Ge7     210062.941   -5.783    0.853    4.930    2.362   -0.520   -0.649
  16 Ge8     210062.940   -5.790    0.862    4.927    2.363    0.512    0.631
  17 Ge9     210061.825    1.631   -6.212    4.581    0.242   -0.416   -0.206
  18 Ge10    210061.837    1.641   -6.228    4.587    0.237    0.405    0.224
  19 Ge11    210061.495   -3.550   -1.650    5.200   -4.799    1.393   -0.254
  20 Ge12    210061.861   -4.030   -1.314    5.344   -5.076    0.119    0.308

F1-1, HSE06, 2×2×1 k-points, smearing of 0.03 eV
warnings on these values: gradients_without_spin_orbit
atom site       density       xx       yy       zz       xy       xz       yz
   9 Ge1     209993.656   -4.166    1.755    2.411   -1.118   -0.234   -0.715
  10 Ge2     209993.652   -4.151    1.765    2.385   -1.103    0.225    0.722
  11 Ge3     209995.160    2.288   -8.801    6.514    1.114   -1.526    0.549
  12 Ge4     209995.133    2.274   -8.793    6.519    1.106    1.460   -0.522
  13 Ge5     209994.685   -4.385   -1.538    5.922   -5.420   -0.176   -0.342
  14 Ge6     209994.376   -3.843   -2.059    5.903   -5.197   -1.494    0.232
  15 Ge7     209995.604   -6.156    0.682    5.473    2.491   -0.571   -0.700
  16 Ge8     209995.603   -6.163    0.692    5.471    2.492    0.563    0.680
  17 Ge9     209994.613    1.564   -6.690    5.125    0.369   -0.457   -0.241
  18 Ge10    209994.625    1.576   -6.708    5.132    0.364    0.444    0.261
  19 Ge11    209994.374   -3.841   -1.991    5.832   -5.141    1.463   -0.292
  20 Ge12    209994.690   -4.384   -1.535    5.920   -5.418    0.145    0.337
```

```
GeSe2, r²SCAN, 4×4×4 k-points, smearing of 0.03 eV
warnings on these values: none
atom site       density       xx       yy       zz       xy       xz       yz
   1 Ge1     210061.102   -0.791   -0.791    1.581    0.000    0.000    0.000
   2 Ge1     210061.102   -0.791   -0.791    1.581    0.000    0.000    0.000

GeSe2, HSE06, 4×4×4 k-points, smearing of 0.03 eV
warnings on these values: none
atom site       density       xx       yy       zz       xy       xz       yz
   1 Ge1     209993.750   -0.984   -0.984    1.969    0.000    0.000    0.000
   2 Ge1     209993.750   -0.984   -0.984    1.969    0.000    0.000    0.000
```

```
LiLa3GeSe7, r²SCAN, 3×2×2 k-points, smearing of 0.03 eV
warnings on these values: gradients_without_spin_orbit
atom site       density       xx       yy       zz       xy       xz       yz
   3 Ge1     210061.014    0.999    0.999   -1.998    0.000    0.000    0.000
   4 Ge1     210061.014    0.999    0.999   -1.998    0.000    0.000    0.000

LiLa3GeSe7, HSE06, 3×2×2 k-points, smearing of 0.03 eV
warnings on these values: gradients_without_spin_orbit
atom site       density       xx       yy       zz       xy       xz       yz
   3 Ge1     209993.763    1.063    1.063   -2.125    0.000    0.000    0.000
   4 Ge1     209993.763    1.063    1.063   -2.125    0.000    0.000    0.000
```

The warning gradients_without_spin_orbit means that spin–orbit coupling, which was left out, can change the field gradients at and near heavy atoms.

Where a site has several atoms, its value is their mean. Where r²SCAN gives a and HSE06 gives b, the result is (a + b)/2 ± |a − b|/2. That ± shows how much the choice of functional matters. It leaves out any error that both runs share, such as from the structure or from the atoms' vibrations.

The isomer shift between two sites of one isotope is δ = α Δρ, where Δρ is the difference between the electrons' densities at their nuclei. The factor α depends on how the nucleus's size changes when it is excited, and can have either sign. These runs don't give α, so no shift is stated in mm/s, and whether a spectrometer would resolve two sites is left open. The ratios between one element's differences in density are still those between its differences in isomer shift. A measured line also moves with the atoms' vibrations (the second-order Doppler shift), which isn't included.

Nearly all of the density at a nucleus comes from the innermost shells, which bonding hardly changes, and its total depends on the functional. So a difference is only taken within one functional, from a calculated site that serves as the element's zero. The zero for Ge is Ge1 of GeSe2. There r²SCAN's total minus HSE06's is 210061.102 − 209993.750 = +67.352 e/Å³.

| Phase | Site | Atoms | r²SCAN | HSE06 | Density difference Δρ (e/Å³) |
| --- | --- | --- | --- | --- | --- |
| F1-1 | Ge1 | 1 | 210060.979 − 210061.102 = -0.123 | 209993.656 − 209993.750 = -0.094 | -0.11 ± 0.01 |
| F1-1 | Ge2 | 1 | 210060.976 − 210061.102 = -0.126 | 209993.652 − 209993.750 = -0.098 | -0.11 ± 0.01 |
| F1-1 | Ge3 | 1 | 210062.315 − 210061.102 = +1.213 | 209995.160 − 209993.750 = +1.410 | +1.31 ± 0.10 |
| F1-1 | Ge4 | 1 | 210062.287 − 210061.102 = +1.185 | 209995.133 − 209993.750 = +1.383 | +1.28 ± 0.10 |
| F1-1 | Ge5 | 1 | 210061.856 − 210061.102 = +0.754 | 209994.685 − 209993.750 = +0.935 | +0.84 ± 0.09 |
| F1-1 | Ge6 | 1 | 210061.490 − 210061.102 = +0.388 | 209994.376 − 209993.750 = +0.626 | +0.51 ± 0.12 |
| F1-1 | Ge7 | 1 | 210062.941 − 210061.102 = +1.839 | 209995.604 − 209993.750 = +1.854 | +1.85 ± 0.01 |
| F1-1 | Ge8 | 1 | 210062.940 − 210061.102 = +1.838 | 209995.603 − 209993.750 = +1.853 | +1.85 ± 0.01 |
| F1-1 | Ge9 | 1 | 210061.825 − 210061.102 = +0.723 | 209994.613 − 209993.750 = +0.863 | +0.79 ± 0.07 |
| F1-1 | Ge10 | 1 | 210061.837 − 210061.102 = +0.735 | 209994.625 − 209993.750 = +0.875 | +0.80 ± 0.07 |
| F1-1 | Ge11 | 1 | 210061.495 − 210061.102 = +0.393 | 209994.374 − 209993.750 = +0.624 | +0.51 ± 0.12 |
| F1-1 | Ge12 | 1 | 210061.861 − 210061.102 = +0.759 | 209994.690 − 209993.750 = +0.940 | +0.85 ± 0.09 |
| GeSe2 | Ge1 | 2 | 210061.102 − 210061.102 = +0.000 | 209993.750 − 209993.750 = +0.000 | 0 (by definition) |
| LiLa3GeSe7 | Ge1 | 2 | 210061.014 − 210061.102 = -0.088 | 209993.763 − 209993.750 = +0.013 | -0.04 ± 0.05 |

Among the sites of Ge in F1-1, Ge2 and Ge7 lie farthest apart in density, and so in isomer shift. Their difference is 210060.976 − 210062.941 = -1.965 e/Å³ in r²SCAN and 209993.652 − 209995.604 = -1.952 e/Å³ in HSE06, or -1.96 ± 0.01 e/Å³. Between F1-1 and a competing phase, the two sites of Ge in the table that an isomer shift would separate least are Ge1 of F1-1 and Ge1 of LiLa3GeSe7. Their difference is 210060.979 − 210061.014 = -0.035 e/Å³ in r²SCAN and 209993.656 − 209993.763 = -0.107 e/Å³ in HSE06, or -0.07 ± 0.04 e/Å³.

The field gradient sets the quadrupole splitting, and our DFT code's is a second program's value to set beside VASP's. Each atom's tensor above is diagonalised by itself, and the site's eigenvalues are named so that |Vzz| ≥ |Vyy| ≥ |Vxx|. The asymmetry is η = (Vxx − Vyy)/Vzz. The eigenvalues are in 10²¹ V/m².

| Phase | Site | Functional | Vxx | Vyy | Vzz | η |
| --- | --- | --- | --- | --- | --- | --- |
| F1-1 | Ge1 | r²SCAN | +1.379 | +2.637 | -4.015 | (1.379 − 2.637)/(-4.015) = 0.313 |
| F1-1 | Ge1 | HSE06 | +1.493 | +2.896 | -4.389 | (1.493 − 2.896)/(-4.389) = 0.320 |
| F1-1 | Ge2 | r²SCAN | +1.366 | +2.632 | -3.998 | (1.366 − 2.632)/(-3.998) = 0.317 |
| F1-1 | Ge2 | HSE06 | +1.479 | +2.888 | -4.368 | (1.479 − 2.888)/(-4.368) = 0.323 |
| F1-1 | Ge3 | r²SCAN | +1.925 | +6.318 | -8.243 | (1.925 − 6.318)/(-8.243) = 0.533 |
| F1-1 | Ge3 | HSE06 | +1.935 | +7.010 | -8.944 | (1.935 − 7.010)/(-8.944) = 0.567 |
| F1-1 | Ge4 | r²SCAN | +1.949 | +6.284 | -8.232 | (1.949 − 6.284)/(-8.232) = 0.527 |
| F1-1 | Ge4 | HSE06 | +1.957 | +6.975 | -8.931 | (1.957 − 6.975)/(-8.931) = 0.562 |
| F1-1 | Ge5 | r²SCAN | +2.573 | +5.363 | -7.935 | (2.573 − 5.363)/(-7.935) = 0.352 |
| F1-1 | Ge5 | HSE06 | +2.634 | +5.938 | -8.574 | (2.634 − 5.938)/(-8.574) = 0.385 |
| F1-1 | Ge6 | r²SCAN | +1.973 | +5.669 | -7.641 | (1.973 − 5.669)/(-7.641) = 0.484 |
| F1-1 | Ge6 | HSE06 | +1.997 | +6.298 | -8.294 | (1.997 − 6.298)/(-8.294) = 0.519 |
| F1-1 | Ge7 | r²SCAN | +1.436 | +5.110 | -6.546 | (1.436 − 5.110)/(-6.546) = 0.561 |
| F1-1 | Ge7 | HSE06 | +1.323 | +5.652 | -6.976 | (1.323 − 5.652)/(-6.976) = 0.621 |
| F1-1 | Ge8 | r²SCAN | +1.452 | +5.099 | -6.552 | (1.452 − 5.099)/(-6.552) = 0.557 |
| F1-1 | Ge8 | HSE06 | +1.340 | +5.642 | -6.982 | (1.340 − 5.642)/(-6.982) = 0.616 |
| F1-1 | Ge9 | r²SCAN | +1.579 | +4.644 | -6.223 | (1.579 − 4.644)/(-6.223) = 0.493 |
| F1-1 | Ge9 | HSE06 | +1.520 | +5.190 | -6.711 | (1.520 − 5.190)/(-6.711) = 0.547 |
| F1-1 | Ge10 | r²SCAN | +1.592 | +4.648 | -6.239 | (1.592 − 4.648)/(-6.239) = 0.490 |
| F1-1 | Ge10 | HSE06 | +1.535 | +5.194 | -6.729 | (1.535 − 5.194)/(-6.729) = 0.544 |
| F1-1 | Ge11 | r²SCAN | +1.943 | +5.615 | -7.558 | (1.943 − 5.615)/(-7.558) = 0.486 |
| F1-1 | Ge11 | HSE06 | +1.966 | +6.237 | -8.202 | (1.966 − 6.237)/(-8.202) = 0.521 |
| F1-1 | Ge12 | r²SCAN | +2.572 | +5.361 | -7.933 | (2.572 − 5.361)/(-7.933) = 0.352 |
| F1-1 | Ge12 | HSE06 | +2.633 | +5.937 | -8.569 | (2.633 − 5.937)/(-8.569) = 0.386 |
| GeSe2 | Ge1 | r²SCAN | -0.791 | -0.791 | +1.581 | (-0.791 − (-0.791))/1.581 = 0.000 |
| GeSe2 | Ge1 | HSE06 | -0.984 | -0.984 | +1.969 | (-0.984 − (-0.984))/1.969 = 0.000 |
| LiLa3GeSe7 | Ge1 | r²SCAN | +0.999 | +0.999 | -1.998 | (0.999 − 0.999)/(-1.998) = 0.000 |
| LiLa3GeSe7 | Ge1 | HSE06 | +1.063 | +1.063 | -2.125 | (1.063 − 1.063)/(-2.125) = 0.000 |

Taken together, the runs give these gradients.

| Phase | Site | Atoms | Vzz (10²¹ V/m²) | η |
| --- | --- | --- | --- | --- |
| F1-1 | Ge1 | 1 | -4.20 ± 0.19 | 0.32 ± <0.01 |
| F1-1 | Ge2 | 1 | -4.18 ± 0.19 | 0.32 ± <0.01 |
| F1-1 | Ge3 | 1 | -8.59 ± 0.35 | 0.55 ± 0.02 |
| F1-1 | Ge4 | 1 | -8.58 ± 0.35 | 0.54 ± 0.02 |
| F1-1 | Ge5 | 1 | -8.25 ± 0.32 | 0.37 ± 0.02 |
| F1-1 | Ge6 | 1 | -7.97 ± 0.33 | 0.50 ± 0.02 |
| F1-1 | Ge7 | 1 | -6.76 ± 0.21 | 0.59 ± 0.03 |
| F1-1 | Ge8 | 1 | -6.77 ± 0.22 | 0.59 ± 0.03 |
| F1-1 | Ge9 | 1 | -6.47 ± 0.24 | 0.52 ± 0.03 |
| F1-1 | Ge10 | 1 | -6.48 ± 0.25 | 0.52 ± 0.03 |
| F1-1 | Ge11 | 1 | -7.88 ± 0.32 | 0.50 ± 0.02 |
| F1-1 | Ge12 | 1 | -8.25 ± 0.32 | 0.37 ± 0.02 |
| GeSe2 | Ge1 | 2 | +1.77 ± 0.19 | 0.00 ± <0.01 |
| LiLa3GeSe7 | Ge1 | 2 | -2.06 ± 0.06 | 0.00 ± <0.01 |

The DFT code runs printed above had no spin, so they give no magnetic field at a nucleus.

### Pictures

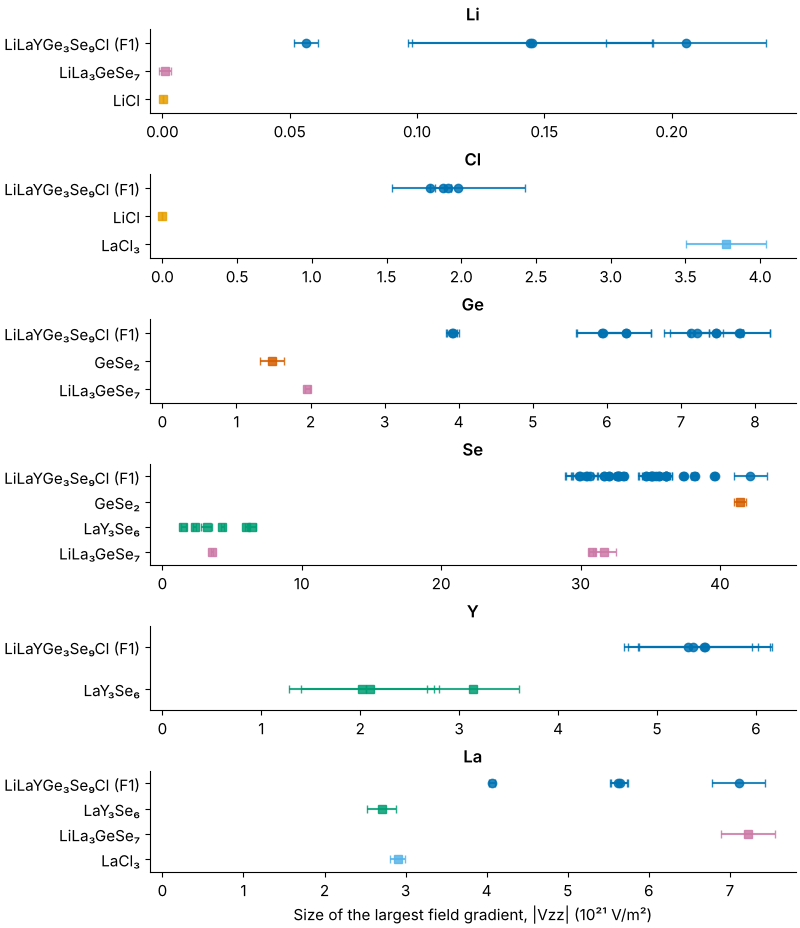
The size of the largest principal field gradient, |Vzz|, at each site of LiLaYGe3Se9Cl (F1), as circles, and of its competing phases, as squares, in VASP's r²SCAN. A bar is the change to LAK. Each element has its own scale.

Each is the whole time from the start to the converged result. Like runs can differ several times over from one machine to another.

```
Our DFT code, r²SCAN, densities at the nuclei, LiLaYGe3Se9Cl (F1-1), 64 atoms, 500 eV, 2×2×1 k-points: 0.93 min on 16 virtual CPU cores (Intel(R) Xeon(R) Processor)
Our DFT code, HSE06, densities at the nuclei, LiLaYGe3Se9Cl (F1-1), 64 atoms, 500 eV, 2×2×1 k-points: 55.0 min on 16 virtual CPU cores (Intel(R) Xeon(R) Processor @ 2.30GHz)
Our DFT code, r²SCAN, densities at the nuclei, GeSe2, 6 atoms, 500 eV, 4×4×4 k-points: 0.05 min on 16 virtual CPU cores (Intel(R) Xeon(R) Processor)
Our DFT code, HSE06, densities at the nuclei, GeSe2, 6 atoms, 500 eV, 4×4×4 k-points: 0.23 min on 16 virtual CPU cores (Intel(R) Xeon(R) Processor)
Our DFT code, r²SCAN, densities at the nuclei, LiLa3GeSe7, 24 atoms, 500 eV, 3×2×2 k-points: 0.13 min on 16 virtual CPU cores (Intel(R) Xeon(R) Processor)
Our DFT code, HSE06, densities at the nuclei, LiLa3GeSe7, 24 atoms, 500 eV, 3×2×2 k-points: 3.0 min on 16 virtual CPU cores (Intel(R) Xeon(R) Processor @ 2.30GHz)
```

Further known sources of error: the PAW files or their frozen cores; the mesh of k-points or wave vectors.

## Core-level photoemission of LiLaYGe3Se9Cl, polymorph F1

A core electron's binding energy is the cost of taking it out, and has two parts. The first is the depth of its level in the ground state, which follows the electrostatic potential at the atom. The second is the energy that the other electrons gain as they screen the hole. The second's change between crystals can outweigh the first's, so both are calculated. What the hole adds to the depth is E(hole) − E(ground) + the level in that supercell + the images' correction, or in a metal less the Fermi level in place of that correction. Softer PAW files move the zero of all levels, so a supercell's level differs from that in the crystal's own cell.

The depths come from the crystal's own cell, in r²SCAN at a cutoff of 500 eV, on the structure that r²SCAN+rVV10 relaxed. They are repeated in LAK, a meta-GGA of another design, for an error bar. A level includes exchange and correlation, and feels the potential over its own shell, so its shifts differ from shell to shell, and from those of the electrostatic potential at the core. The holes are made one at a time in supercells, in the same functional at 450 eV with the atoms held, and with softer PAW files for the atoms that only screen. They are made on sites that are picked to differ in depth and in neighbours, and each other site takes the screening of the one that is most like it in both.

Every energy with a hole holds a constant of that atom's PAW file, so the sums below aren't binding energies, and only their differences between crystals or sites have meaning. Each crystal's energies are counted from its own valence top, or from its Fermi level if it has no gap. A spectrometer counts from the Fermi level, whose place in a gap depends on the sample, so a measurement would shift all of one insulator's lines together, and their spacings are the safer test. Spin–orbit partners, multiplets and satellites aren't calculated.

Ordering of polymorph F1: F1-1, P1, 64 atoms, standing for orderings with 84% of the polymorph's weight at 300 K. Within 0.1 Å F1-1 has the symmetry Pm, so small splittings between sites which that makes alike may be left over from the relaxation.

For reference, GeSe2, LaY3Se6, LiLa3GeSe7, LiCl and LaCl3 are relaxed in the same way and put through the same calculation. They made up the lowest mixture of competing phases at 0 K in the learned potential of the structure search. DFT may favour another mixture, so a sample that split could hold other phases, with other spectra.

### LiLaYGe3Se9Cl, polymorph F1, ordering F1-1

Within 0.02 Å its space group is P1, and its cell of 64 atoms has these vectors in Å, which fix x, y and z: a₁ = (12.1710, 0.0515, 0.0027); a₂ = (5.9063, 10.7908, 0.0016); a₃ = (0.0051, 0.0006, 15.3530). Each atom's number in VASP's tables for this cell (a supercell has its own), its site and its fractional coordinates are:

(This output is printed above, under “Field gradients at the nuclei of LiLaYGe3Se9Cl, polymorph F1”.)

(This table is printed above, under “Field gradients at the nuclei of LiLaYGe3Se9Cl, polymorph F1”.)

The ground state in r²SCAN, on a 2×2×2 mesh, where the highest filled level is at 0.9954 and the lowest empty one at 1.7439 eV. Its core levels, by atom, are:

```
       N       E                     dE             d eps       ncg     rms          rms(c)
DAV:  17    -0.984808689243E+03   -0.12316E-05   -0.73045E-06  3456   0.357E-02
   1 F= -.98480869E+03 E0= -.98480869E+03  d E =-.805187E-21

the core state eigenenergies are
   1-  1s    -48.4669
   2-  1s    -48.1411
   3-  1s    -48.3221
   4-  1s    -48.4451
   5-  1s  -2775.9590  2s   -254.0321  2p   -192.9179
   6-  1s  -2776.6806  2s   -254.7364  2p   -193.6238
   7-  1s  -2776.5489  2s   -254.6070  2p   -193.4943
   8-  1s  -2776.5563  2s   -254.6145  2p   -193.5017
   9-  1s -11023.9633  2s  -1389.3014  2p  -1217.5723  3s   -172.8407  3p   -119.1808
       3d    -30.7606
  10-  1s -11023.9671  2s  -1389.3051  2p  -1217.5760  3s   -172.8441  3p   -119.1842
       3d    -30.7640
  11-  1s -11023.9409  2s  -1389.2712  2p  -1217.5433  3s   -172.7931  3p   -119.1325
       3d    -30.7081
  12-  1s -11023.9377  2s  -1389.2682  2p  -1217.5403  3s   -172.7909  3p   -119.1303
       3d    -30.7060
  13-  1s -11024.0242  2s  -1389.3517  2p  -1217.6242  3s   -172.8644  3p   -119.2034
       3d    -30.7772
  14-  1s -11023.9138  2s  -1389.2467  2p  -1217.5182  3s   -172.7791  3p   -119.1188
       3d    -30.6961
  15-  1s -11024.0248  2s  -1389.3523  2p  -1217.6251  3s   -172.8584  3p   -119.1973
       3d    -30.7709
  16-  1s -11024.0236  2s  -1389.3512  2p  -1217.6239  3s   -172.8573  3p   -119.1961
       3d    -30.7697
  17-  1s -11023.9827  2s  -1389.3128  2p  -1217.5849  3s   -172.8335  3p   -119.1728
       3d    -30.7483
  18-  1s -11023.9833  2s  -1389.3133  2p  -1217.5855  3s   -172.8337  3p   -119.1730
       3d    -30.7484
  19-  1s -11023.9200  2s  -1389.2528  2p  -1217.5243  3s   -172.7847  3p   -119.1244
       3d    -30.7015
  20-  1s -11024.0252  2s  -1389.3526  2p  -1217.6252  3s   -172.8651  3p   -119.2041
       3d    -30.7779
  21-  1s -12571.5291  2s  -1625.5441  2p  -1433.4441  3s   -217.5338  3p   -156.2226
       3d    -54.4758
  22-  1s -12571.3305  2s  -1625.3485  2p  -1433.2481  3s   -217.3464  3p   -156.0355
       3d    -54.2893
  23-  1s -12571.5146  2s  -1625.5303  2p  -1433.4303  3s   -217.5191  3p   -156.2079
       3d    -54.4610
  24-  1s -12571.5194  2s  -1625.5362  2p  -1433.4360  3s   -217.5267  3p   -156.2154
       3d    -54.4688
  25-  1s -12571.6211  2s  -1625.6342  2p  -1433.5345  3s   -217.6202  3p   -156.3089
       3d    -54.5614
  26-  1s -12571.5179  2s  -1625.5378  2p  -1433.4372  3s   -217.5303  3p   -156.2190
       3d    -54.4727
  27-  1s -12570.9527  2s  -1625.0061  2p  -1432.9008  3s   -217.0565  3p   -155.7471
       3d    -54.0081
  28-  1s -12570.9512  2s  -1625.0045  2p  -1432.8992  3s   -217.0547  3p   -155.7452
       3d    -54.0062
  29-  1s -12570.6130  2s  -1624.6551  2p  -1432.5515  3s   -216.6833  3p   -155.3733
       3d    -53.6320
  30-  1s -12570.5143  2s  -1624.5596  2p  -1432.4555  3s   -216.5981  3p   -155.2884
       3d    -53.5482
  31-  1s -12570.5154  2s  -1624.5607  2p  -1432.4567  3s   -216.5938  3p   -155.2839
       3d    -53.5432
  32-  1s -12570.5080  2s  -1624.5525  2p  -1432.4486  3s   -216.5844  3p   -155.2744
       3d    -53.5336
  33-  1s -12570.6028  2s  -1624.6506  2p  -1432.5460  3s   -216.6950  3p   -155.3855
       3d    -53.6459
  34-  1s -12570.6028  2s  -1624.6505  2p  -1432.5459  3s   -216.6946  3p   -155.3851
       3d    -53.6453
  35-  1s -12570.6251  2s  -1624.6720  2p  -1432.5676  3s   -216.7141  3p   -155.4045
       3d    -53.6646
  36-  1s -12570.6604  2s  -1624.7050  2p  -1432.6009  3s   -216.7421  3p   -155.4324
       3d    -53.6921
  37-  1s -12570.4282  2s  -1624.4691  2p  -1432.3656  3s   -216.4975  3p   -155.1875
       3d    -53.4461
  38-  1s -12570.4287  2s  -1624.4696  2p  -1432.3661  3s   -216.4981  3p   -155.1881
       3d    -53.4467
  39-  1s -12571.5294  2s  -1625.5443  2p  -1433.4443  3s   -217.5340  3p   -156.2228
       3d    -54.4759
  40-  1s -12571.5278  2s  -1625.5402  2p  -1433.4406  3s   -217.5236  3p   -156.2121
       3d    -54.4645
  41-  1s -12571.4414  2s  -1625.4621  2p  -1433.3613  3s   -217.4636  3p   -156.1527
       3d    -54.4071
  42-  1s -12571.5209  2s  -1625.5376  2p  -1433.4374  3s   -217.5279  3p   -156.2167
       3d    -54.4700
  43-  1s -12571.6187  2s  -1625.6319  2p  -1433.5321  3s   -217.6179  3p   -156.3065
       3d    -54.5590
  44-  1s -12571.5506  2s  -1625.5647  2p  -1433.4648  3s   -217.5511  3p   -156.2398
       3d    -54.4926
  45-  1s -12570.7687  2s  -1624.8090  2p  -1432.7056  3s   -216.8366  3p   -155.5265
       3d    -53.7849
  46-  1s -12570.7692  2s  -1624.8095  2p  -1432.7060  3s   -216.8372  3p   -155.5271
       3d    -53.7854
  47-  1s -12570.5151  2s  -1624.5605  2p  -1432.4563  3s   -216.5990  3p   -155.2894
       3d    -53.5491
  48-  1s -12570.6137  2s  -1624.6561  2p  -1432.5524  3s   -216.6847  3p   -155.3746
       3d    -53.6334
  49-  1s -12570.5838  2s  -1624.6239  2p  -1432.5205  3s   -216.6516  3p   -155.3415
       3d    -53.6001
  50-  1s -12570.5839  2s  -1624.6240  2p  -1432.5206  3s   -216.6517  3p   -155.3416
       3d    -53.6002
  51-  1s -12570.7094  2s  -1624.7516  2p  -1432.6479  3s   -216.7843  3p   -155.4744
       3d    -53.7333
  52-  1s -12570.7096  2s  -1624.7518  2p  -1432.6480  3s   -216.7844  3p   -155.4745
       3d    -53.7334
  53-  1s -12570.6605  2s  -1624.7052  2p  -1432.6011  3s   -216.7424  3p   -155.4327
       3d    -53.6923
  54-  1s -12570.6241  2s  -1624.6713  2p  -1432.5669  3s   -216.7139  3p   -155.4043
       3d    -53.6645
  55-  1s -12570.6133  2s  -1624.6540  2p  -1432.5506  3s   -216.6817  3p   -155.3716
       3d    -53.6300
  56-  1s -12570.6138  2s  -1624.6545  2p  -1432.5511  3s   -216.6823  3p   -155.3722
       3d    -53.6307
  57-  1s -16946.7906  2s  -2335.7554  2p  -2083.8883  3s   -376.3257  3p   -293.3310
       3d   -156.3095
  58-  1s -16946.7499  2s  -2335.7116  2p  -2083.8449  3s   -376.2769  3p   -293.2821
       3d   -156.2606
  59-  1s -16946.7879  2s  -2335.7528  2p  -2083.8857  3s   -376.3233  3p   -293.3287
       3d   -156.3072
  60-  1s -16946.7538  2s  -2335.7192  2p  -2083.8520  3s   -376.2891  3p   -293.2944
       3d   -156.2730
  61-  1s -38873.7925  2s  -6212.3724  2p  -5574.1077  3s  -1335.5088  3p  -1130.5346
       3d   -836.4974  4s   -269.5085  4p   -202.2244  4d   -104.3753
  62-  1s -38874.2202  2s  -6212.8081  2p  -5574.5435  3s  -1335.9372  3p  -1130.9630
       3d   -836.9273  4s   -269.9293  4p   -202.6456  4d   -104.7980
  63-  1s -38873.7903  2s  -6212.3703  2p  -5574.1056  3s  -1335.5069  3p  -1130.5326
       3d   -836.4954  4s   -269.5068  4p   -202.2228  4d   -104.3737
  64-  1s -38873.5904  2s  -6212.1746  2p  -5573.9091  3s  -1335.3202  3p  -1130.3458
       3d   -836.3077  4s   -269.3253  4p   -202.0412  4d   -104.1921
```

The ground state in LAK, on a 2×2×2 mesh, where the highest filled level is at 1.0909 and the lowest empty one at 2.1083 eV. Its core levels, by atom, are:

```
       N       E                     dE             d eps       ncg     rms          rms(c)
DAV:  16     0.824664975898E+03   -0.79520E-05   -0.10256E-05  3520   0.270E-02
   1 F= 0.82466498E+03 E0= 0.82466498E+03  d E =-.784743E-11

the core state eigenenergies are
   1-  1s    -48.2042
   2-  1s    -47.9366
   3-  1s    -48.1669
   4-  1s    -48.1820
   5-  1s  -2780.7510  2s   -256.6561  2p   -195.3936
   6-  1s  -2781.4614  2s   -257.3531  2p   -196.0916
   7-  1s  -2781.3077  2s   -257.2046  2p   -195.9427
   8-  1s  -2781.3153  2s   -257.2123  2p   -195.9504
   9-  1s -11036.7995  2s  -1395.5931  2p  -1224.6232  3s   -175.8247  3p   -121.8277
       3d    -32.5122
  10-  1s -11036.8035  2s  -1395.5970  2p  -1224.6271  3s   -175.8283  3p   -121.8314
       3d    -32.5158
  11-  1s -11036.7822  2s  -1395.5681  2p  -1224.5993  3s   -175.7819  3p   -121.7844
       3d    -32.4652
  12-  1s -11036.7791  2s  -1395.5652  2p  -1224.5963  3s   -175.7798  3p   -121.7822
       3d    -32.4631
  13-  1s -11036.8738  2s  -1395.6568  2p  -1224.6885  3s   -175.8618  3p   -121.8638
       3d    -32.5427
  14-  1s -11036.7637  2s  -1395.5518  2p  -1224.5825  3s   -175.7753  3p   -121.7780
       3d    -32.4597
  15-  1s -11036.8639  2s  -1395.6470  2p  -1224.6789  3s   -175.8457  3p   -121.8476
       3d    -32.5267
  16-  1s -11036.8627  2s  -1395.6457  2p  -1224.6776  3s   -175.8444  3p   -121.8464
       3d    -32.5255
  17-  1s -11036.8267  2s  -1395.6121  2p  -1224.6434  3s   -175.8243  3p   -121.8266
       3d    -32.5068
  18-  1s -11036.8272  2s  -1395.6125  2p  -1224.6438  3s   -175.8245  3p   -121.8267
       3d    -32.5068
  19-  1s -11036.7700  2s  -1395.5580  2p  -1224.5887  3s   -175.7811  3p   -121.7838
       3d    -32.4654
  20-  1s -11036.8748  2s  -1395.6578  2p  -1224.6895  3s   -175.8626  3p   -121.8645
       3d    -32.5435
  21-  1s -12585.7448  2s  -1632.7398  2p  -1441.4599  3s   -220.9419  3p   -159.3321
       3d    -56.8237
  22-  1s -12585.5076  2s  -1632.5076  2p  -1441.2270  3s   -220.7215  3p   -159.1124
       3d    -56.6051
  23-  1s -12585.7214  2s  -1632.7178  2p  -1441.4378  3s   -220.9199  3p   -159.3101
       3d    -56.8019
  24-  1s -12585.7311  2s  -1632.7280  2p  -1441.4479  3s   -220.9307  3p   -159.3209
       3d    -56.8127
  25-  1s -12585.8298  2s  -1632.8236  2p  -1441.5439  3s   -221.0229  3p   -159.4130
       3d    -56.9040
  26-  1s -12585.7148  2s  -1632.7152  2p  -1441.4348  3s   -220.9209  3p   -159.3108
       3d    -56.8027
  27-  1s -12585.1656  2s  -1632.1944  2p  -1440.9103  3s   -220.4486  3p   -158.8394
       3d    -56.3372
  28-  1s -12585.1640  2s  -1632.1927  2p  -1440.9086  3s   -220.4467  3p   -158.8374
       3d    -56.3352
  29-  1s -12584.8229  2s  -1631.8399  2p  -1440.5574  3s   -220.0714  3p   -158.4619
       3d    -55.9581
  30-  1s -12584.7219  2s  -1631.7428  2p  -1440.4596  3s   -219.9861  3p   -158.3770
       3d    -55.8744
  31-  1s -12584.7327  2s  -1631.7515  2p  -1440.4688  3s   -219.9854  3p   -158.3757
       3d    -55.8721
  32-  1s -12584.7240  2s  -1631.7422  2p  -1440.4596  3s   -219.9752  3p   -158.3655
       3d    -55.8617
  33-  1s -12584.8297  2s  -1631.8520  2p  -1440.5686  3s   -220.0993  3p   -158.4902
       3d    -55.9874
  34-  1s -12584.8302  2s  -1631.8523  2p  -1440.5689  3s   -220.0991  3p   -158.4900
       3d    -55.9872
  35-  1s -12584.8540  2s  -1631.8749  2p  -1440.5917  3s   -220.1187  3p   -158.5095
       3d    -56.0065
  36-  1s -12584.8995  2s  -1631.9174  2p  -1440.6346  3s   -220.1551  3p   -158.5456
       3d    -56.0420
  37-  1s -12584.6254  2s  -1631.6415  2p  -1440.3591  3s   -219.8739  3p   -158.2645
       3d    -55.7606
  38-  1s -12584.6258  2s  -1631.6419  2p  -1440.3595  3s   -219.8744  3p   -158.2650
       3d    -55.7611
  39-  1s -12585.7451  2s  -1632.7400  2p  -1441.4601  3s   -220.9420  3p   -159.3322
       3d    -56.8237
  40-  1s -12585.7388  2s  -1632.7315  2p  -1441.4519  3s   -220.9277  3p   -159.3178
       3d    -56.8086
  41-  1s -12585.6574  2s  -1632.6583  2p  -1441.3775  3s   -220.8724  3p   -159.2630
       3d    -56.7556
  42-  1s -12585.7326  2s  -1632.7294  2p  -1441.4494  3s   -220.9321  3p   -159.3222
       3d    -56.8141
  43-  1s -12585.8271  2s  -1632.8209  2p  -1441.5412  3s   -221.0202  3p   -159.4104
       3d    -56.9014
  44-  1s -12585.7706  2s  -1632.7642  2p  -1441.4845  3s   -220.9620  3p   -159.3520
       3d    -56.8431
  45-  1s -12584.9798  2s  -1631.9957  2p  -1440.7133  3s   -220.2278  3p   -158.6182
       3d    -56.1139
  46-  1s -12584.9804  2s  -1631.9963  2p  -1440.7139  3s   -220.2284  3p   -158.6189
       3d    -56.1145
  47-  1s -12584.7228  2s  -1631.7438  2p  -1440.4607  3s   -219.9872  3p   -158.3781
       3d    -55.8755
  48-  1s -12584.8236  2s  -1631.8409  2p  -1440.5584  3s   -220.0728  3p   -158.4633
       3d    -55.9596
  49-  1s -12584.8121  2s  -1631.8268  2p  -1440.5445  3s   -220.0575  3p   -158.4480
       3d    -55.9440
  50-  1s -12584.8122  2s  -1631.8270  2p  -1440.5447  3s   -220.0577  3p   -158.4482
       3d    -55.9441
  51-  1s -12584.9413  2s  -1631.9580  2p  -1440.6754  3s   -220.1931  3p   -158.5836
       3d    -56.0794
  52-  1s -12584.9416  2s  -1631.9582  2p  -1440.6756  3s   -220.1933  3p   -158.5838
       3d    -56.0796
  53-  1s -12584.8998  2s  -1631.9177  2p  -1440.6349  3s   -220.1554  3p   -158.5460
       3d    -56.0424
  54-  1s -12584.8530  2s  -1631.8741  2p  -1440.5909  3s   -220.1184  3p   -158.5092
       3d    -56.0062
  55-  1s -12584.8086  2s  -1631.8259  2p  -1440.5434  3s   -220.0601  3p   -158.4506
       3d    -55.9469
  56-  1s -12584.8092  2s  -1631.8266  2p  -1440.5440  3s   -220.0608  3p   -158.4514
       3d    -55.9476
  57-  1s -16963.5754  2s  -2344.4871  2p  -2093.5595  3s   -380.2734  3p   -297.0872
       3d   -159.6401
  58-  1s -16963.5475  2s  -2344.4553  2p  -2093.5282  3s   -380.2351  3p   -297.0488
       3d   -159.6017
  59-  1s -16963.5724  2s  -2344.4842  2p  -2093.5566  3s   -380.2708  3p   -297.0847
       3d   -159.6376
  60-  1s -16963.5379  2s  -2344.4497  2p  -2093.5221  3s   -380.2350  3p   -297.0489
       3d   -159.6019
  61-  1s -38900.4518  2s  -6227.7032  2p  -5590.6688  3s  -1341.6665  3p  -1136.9421
       3d   -843.8779  4s   -272.8540  4p   -205.4492  4d   -107.1454
  62-  1s -38900.9031  2s  -6228.1637  2p  -5591.1295  3s  -1342.1201  3p  -1137.3958
       3d   -844.3329  4s   -273.2991  4p   -205.8952  4d   -107.5943
  63-  1s -38900.4498  2s  -6227.7012  2p  -5590.6668  3s  -1341.6647  3p  -1136.9403
       3d   -843.8761  4s   -272.8524  4p   -205.4477  4d   -107.1440
  64-  1s -38900.2365  2s  -6227.4916  2p  -5590.4564  3s  -1341.4636  3p  -1136.7392
       3d   -843.6740  4s   -272.6580  4p   -205.2532  4d   -106.9496
```

A level's depth is the highest filled level less its own energy:

| Site | Shell | Depth in r²SCAN (eV) | Depth in LAK (eV) |
| --- | --- | --- | --- |
| Li1 | 1s | 49.462 | 49.295 |
| Li2 | 1s | 49.136 | 49.027 |
| Li3 | 1s | 49.317 | 49.258 |
| Li4 | 1s | 49.440 | 49.273 |
| Cl1 | 2p | 193.913 | 196.484 |
| Cl2 | 2p | 194.619 | 197.183 |
| Cl3 | 2p | 194.490 | 197.034 |
| Cl4 | 2p | 194.497 | 197.041 |
| Ge1 | 3d | 31.756 | 33.603 |
| Ge2 | 3d | 31.759 | 33.607 |
| Ge3 | 3d | 31.704 | 33.556 |
| Ge4 | 3d | 31.701 | 33.554 |
| Ge5 | 3d | 31.773 | 33.634 |
| Ge6 | 3d | 31.692 | 33.551 |
| Ge7 | 3d | 31.766 | 33.618 |
| Ge8 | 3d | 31.765 | 33.616 |
| Ge9 | 3d | 31.744 | 33.598 |
| Ge10 | 3d | 31.744 | 33.598 |
| Ge11 | 3d | 31.697 | 33.556 |
| Ge12 | 3d | 31.773 | 33.634 |
| Se1 | 3d | 55.471 | 57.915 |
| Se2 | 3d | 55.285 | 57.696 |
| Se3 | 3d | 55.456 | 57.893 |
| Se4 | 3d | 55.464 | 57.904 |
| Se5 | 3d | 55.557 | 57.995 |
| Se6 | 3d | 55.468 | 57.894 |
| Se7 | 3d | 55.003 | 57.428 |
| Se8 | 3d | 55.002 | 57.426 |
| Se9 | 3d | 54.627 | 57.049 |
| Se10 | 3d | 54.544 | 56.965 |
| Se11 | 3d | 54.539 | 56.963 |
| Se12 | 3d | 54.529 | 56.953 |
| Se13 | 3d | 54.641 | 57.078 |
| Se14 | 3d | 54.641 | 57.078 |
| Se15 | 3d | 54.660 | 57.097 |
| Se16 | 3d | 54.688 | 57.133 |
| Se17 | 3d | 54.441 | 56.851 |
| Se18 | 3d | 54.442 | 56.852 |
| Se19 | 3d | 55.471 | 57.915 |
| Se20 | 3d | 55.460 | 57.899 |
| Se21 | 3d | 55.402 | 57.846 |
| Se22 | 3d | 55.465 | 57.905 |
| Se23 | 3d | 55.554 | 57.992 |
| Se24 | 3d | 55.488 | 57.934 |
| Se25 | 3d | 54.780 | 57.205 |
| Se26 | 3d | 54.781 | 57.205 |
| Se27 | 3d | 54.544 | 56.966 |
| Se28 | 3d | 54.629 | 57.050 |
| Se29 | 3d | 54.595 | 57.035 |
| Se30 | 3d | 54.596 | 57.035 |
| Se31 | 3d | 54.729 | 57.170 |
| Se32 | 3d | 54.729 | 57.170 |
| Se33 | 3d | 54.688 | 57.133 |
| Se34 | 3d | 54.660 | 57.097 |
| Se35 | 3d | 54.625 | 57.038 |
| Se36 | 3d | 54.626 | 57.038 |
| Y1 | 3d | 157.305 | 160.731 |
| Y2 | 3d | 157.256 | 160.693 |
| Y3 | 3d | 157.303 | 160.728 |
| Y4 | 3d | 157.268 | 160.693 |
| La1 | 3d | 837.493 | 844.969 |
| La2 | 3d | 837.923 | 845.424 |
| La3 | 3d | 837.491 | 844.967 |
| La4 | 3d | 837.303 | 844.765 |

Its holes are made in a supercell of 64 atoms, in which a hole's images lie at least 12.2 Å away. The electron leaves the cell, whose charge a uniform background cancels.

The charge's images are screened by the electrons' permittivity, which r²SCAN gives, for independent particles and at zero frequency, as:

```
  frequency dependent      REAL DIELECTRIC FUNCTION (independent particle, no local field effects) density-density
     E(ev)        X           Y           Z
  ------------------------------------------------
    0.000000    6.081141    6.410135    6.751648
```

Only the diagonal is shown and used.

With it, Ewald's sum for a point charge in this supercell gives 0.249 eV, which the images have taken off the hole's energy and is added back.

A hole in Li1's 1s shell, on a 2×2×2 mesh. The settings with the hole are below, and then the last cycles without it and with it.

```
ENCUT = 450
LREAL = Auto
NBANDS = 202
ISMEAR = 0
SIGMA = 0.03
METAGGA = R2SCAN
ICORELEVEL = 2
CLNT = 1
CLN = 1
CLL = 0
CLZ = 1
NELECT = 384.0

       N       E                     dE             d eps       ncg     rms          rms(c)
DAV:  11    -0.985605826694E+03   -0.61536E-03   -0.11987E-03  4830   0.822E-02    0.250E-02
DAV:  12    -0.985605800908E+03    0.25786E-04   -0.43777E-04  3765   0.627E-02
   1 F= -.98560580E+03 E0= -.98560580E+03  d E =-.470193E-19
the core state eigenenergies are
   1-  1s    -48.4379

       N       E                     dE             d eps       ncg     rms          rms(c)
DAV:  29    -0.977284056616E+03    0.87362E-03   -0.11431E-02  3090   0.133E-01    0.219E-02
DAV:  30    -0.977284042897E+03    0.13720E-04   -0.34126E-04  3240   0.402E-02
   1 F= -.97728404E+03 E0= -.97728404E+03  d E =-.108958E-12
```

VASP's list of core levels for the supercell without the hole has it at -48.4379 eV. So the hole adds (-977.284) − (-985.606) + (-48.438) + 0.249 = -39.867 eV to the level's depth.

A hole in Li2's 1s shell, on a 2×2×2 mesh. The settings with the hole are below, and then the last cycles without it and with it.

```
ENCUT = 450
LREAL = Auto
NBANDS = 202
ISMEAR = 0
SIGMA = 0.03
METAGGA = R2SCAN
ICORELEVEL = 2
CLNT = 1
CLN = 1
CLL = 0
CLZ = 1
NELECT = 384.0

       N       E                     dE             d eps       ncg     rms          rms(c)
DAV:  12    -0.985603765203E+03    0.74360E-04   -0.71997E-04  4005   0.687E-02    0.145E-02
DAV:  13    -0.985603818257E+03   -0.53054E-04   -0.41935E-05  2400   0.265E-02
   1 F= -.98560382E+03 E0= -.98560382E+03  d E =-.212409E-27
the core state eigenenergies are
   1-  1s    -48.1142

       N       E                     dE             d eps       ncg     rms          rms(c)
DAV:  23    -0.978003519205E+03   -0.28480E-03   -0.50829E-04  3825   0.587E-02    0.195E-02
DAV:  24    -0.978003507186E+03    0.12020E-04   -0.35348E-04  3420   0.555E-02
   1 F= -.97800351E+03 E0= -.97800351E+03  d E =-.198145E-12
```

VASP's list of core levels for the supercell without the hole has it at -48.1142 eV. So the hole adds (-978.004) − (-985.604) + (-48.114) + 0.249 = -40.265 eV to the level's depth.

A hole in Li3's 1s shell, on a 2×2×2 mesh. The settings with the hole are below, and then the last cycles without it and with it.

```
ENCUT = 450
LREAL = Auto
NBANDS = 202
ISMEAR = 0
SIGMA = 0.03
METAGGA = R2SCAN
ICORELEVEL = 2
CLNT = 1
CLN = 1
CLL = 0
CLZ = 1
NELECT = 384.0

       N       E                     dE             d eps       ncg     rms          rms(c)
DAV:  13    -0.985607468290E+03   -0.94774E-04   -0.46016E-05  2250   0.311E-02    0.362E-03
DAV:  14    -0.985607511066E+03   -0.42776E-04   -0.27661E-05  2070   0.283E-02
   1 F= -.98560751E+03 E0= -.98560751E+03  d E =-.514393E-18
the core state eigenenergies are
   1-  1s    -48.2977

       N       E                     dE             d eps       ncg     rms          rms(c)
DAV:  18    -0.978205672655E+03   -0.30201E-03   -0.90624E-04  4800   0.609E-02    0.125E-01
DAV:  19    -0.978205667452E+03    0.52033E-05   -0.26961E-05  2040   0.245E-02
   1 F= -.97820567E+03 E0= -.97820567E+03  d E =-.190812E-25
```

VASP's list of core levels for the supercell without the hole has it at -48.2977 eV. So the hole adds (-978.206) − (-985.608) + (-48.298) + 0.249 = -40.647 eV to the level's depth.

A hole in Cl1's 2p shell, on a 2×2×2 mesh. The settings with the hole are below, and then the last cycles without it and with it.

```
ENCUT = 450
LREAL = Auto
NBANDS = 202
ISMEAR = 0
SIGMA = 0.03
METAGGA = R2SCAN
ICORELEVEL = 2
CLNT = 2
CLN = 2
CLL = 1
CLZ = 1
NELECT = 384.0

       N       E                     dE             d eps       ncg     rms          rms(c)
DAV:  15    -0.985610927906E+03   -0.96018E-04   -0.86920E-05  2144   0.374E-02    0.854E-03
DAV:  16    -0.985610985165E+03   -0.57259E-04   -0.33949E-05  1960   0.365E-02
   1 F= -.98561099E+03 E0= -.98561099E+03  d E =-.158290E-18
the core state eigenenergies are
   5-  1s  -2775.9095  2s   -253.9838  2p   -192.8695

       N       E                     dE             d eps       ncg     rms          rms(c)
DAV:  23    -0.107285620107E+04   -0.67118E-04   -0.11671E-04  2424   0.399E-02    0.156E-01
DAV:  24    -0.107285618345E+04    0.17616E-04   -0.56783E-04  3176   0.614E-02
   1 F= -.10728562E+04 E0= -.10728562E+04  d E =-.635937E-15
```

VASP's list of core levels for the supercell without the hole has it at -192.8695 eV. So the hole adds (-1072.856) − (-985.611) + (-192.869) + 0.249 = -279.866 eV to the level's depth.

A hole in Cl2's 2p shell, on a 2×2×2 mesh. The settings with the hole are below, and then the last cycles without it and with it.

```
ENCUT = 450
LREAL = Auto
NBANDS = 202
ISMEAR = 0
SIGMA = 0.03
METAGGA = R2SCAN
ICORELEVEL = 2
CLNT = 2
CLN = 2
CLL = 1
CLZ = 1
NELECT = 384.0

       N       E                     dE             d eps       ncg     rms          rms(c)
DAV:  28    -0.985610476613E+03    0.11986E-03   -0.58676E-05  2000   0.312E-02    0.775E-02
DAV:  29    -0.985610519656E+03   -0.43043E-04   -0.86019E-06  1800   0.165E-02
   1 F= -.98561052E+03 E0= -.98561052E+03  d E =-.652723E-11
the core state eigenenergies are
   5-  1s  -2776.6318  2s   -254.6887  2p   -193.5761

       N       E                     dE             d eps       ncg     rms          rms(c)
DAV:  27    -0.107231908140E+04    0.19936E-03   -0.27291E-04  3008   0.491E-02    0.746E-02
DAV:  28    -0.107231913241E+04   -0.51012E-04   -0.23918E-05  2088   0.243E-02
   1 F= -.10723191E+04 E0= -.10723191E+04  d E =-.284390E-24
```

VASP's list of core levels for the supercell without the hole has it at -193.5761 eV. So the hole adds (-1072.319) − (-985.611) + (-193.576) + 0.249 = -280.036 eV to the level's depth.

A hole in Cl3's 2p shell, on a 2×2×2 mesh. The settings with the hole are below, and then the last cycles without it and with it.

```
ENCUT = 450
LREAL = Auto
NBANDS = 202
ISMEAR = 0
SIGMA = 0.03
METAGGA = R2SCAN
ICORELEVEL = 2
CLNT = 2
CLN = 2
CLL = 1
CLZ = 1
NELECT = 384.0

       N       E                     dE             d eps       ncg     rms          rms(c)
DAV:  13    -0.985609039872E+03    0.11714E-03   -0.10796E-03  3512   0.913E-02    0.155E-02
DAV:  14    -0.985609064956E+03   -0.25084E-04   -0.78769E-05  2112   0.332E-02
   1 F= -.98560906E+03 E0= -.98560906E+03  d E =-.725732E-12
the core state eigenenergies are
   5-  1s  -2776.5041  2s   -254.5628  2p   -193.4500

       N       E                     dE             d eps       ncg     rms          rms(c)
DAV:  30    -0.107256122239E+04    0.32140E-03   -0.27289E-03  4232   0.133E-01    0.244E-02
DAV:  31    -0.107256127753E+04   -0.55134E-04   -0.17009E-04  2512   0.449E-02
   1 F= -.10725613E+04 E0= -.10725613E+04  d E =-.285944E-15
```

VASP's list of core levels for the supercell without the hole has it at -193.4500 eV. So the hole adds (-1072.561) − (-985.609) + (-193.450) + 0.249 = -280.153 eV to the level's depth.

A hole in Ge2's 3d shell, on a 2×2×2 mesh. The settings with the hole are below, and then the last cycles without it and with it.

```
ENCUT = 450
LREAL = Auto
NBANDS = 202
ISMEAR = 0
SIGMA = 0.03
METAGGA = R2SCAN
ICORELEVEL = 2
CLNT = 3
CLN = 3
CLL = 2
CLZ = 1
NELECT = 384.0

       N       E                     dE             d eps       ncg     rms          rms(c)
DAV:  14    -0.985615262371E+03   -0.67558E-04   -0.21295E-04  2440   0.450E-02    0.110E-02
DAV:  15    -0.985615251269E+03    0.11101E-04   -0.85569E-05  2072   0.482E-02
   1 F= -.98561525E+03 E0= -.98561525E+03  d E =-.117577E-13
the core state eigenenergies are
   9-  1s -11023.9227  2s  -1389.2609  2p  -1217.5318  3s   -172.8003  3p   -119.1405
       3d    -30.7204

       N       E                     dE             d eps       ncg     rms          rms(c)
DAV:  19    -0.998555287095E+03   -0.73218E-03   -0.42590E-04  3008   0.526E-02    0.234E-02
DAV:  20    -0.998555309278E+03   -0.22184E-04   -0.11110E-04  2096   0.453E-02
   1 F= -.99855531E+03 E0= -.99855531E+03  d E =-.299381E-12
```

VASP's list of core levels for the supercell without the hole has it at -30.7204 eV. So the hole adds (-998.555) − (-985.615) + (-30.720) + 0.249 = -43.412 eV to the level's depth.

A hole in Ge10's 3d shell, on a 2×2×2 mesh. The settings with the hole are below, and then the last cycles without it and with it.

```
ENCUT = 450
LREAL = Auto
NBANDS = 202
ISMEAR = 0
SIGMA = 0.03
METAGGA = R2SCAN
ICORELEVEL = 2
CLNT = 3
CLN = 3
CLL = 2
CLZ = 1
NELECT = 384.0

       N       E                     dE             d eps       ncg     rms          rms(c)
DAV:  16    -0.985615133074E+03   -0.16619E-03   -0.17927E-04  2232   0.527E-02    0.159E-02
DAV:  17    -0.985615164644E+03   -0.31571E-04   -0.16048E-04  2200   0.559E-02
   1 F= -.98561516E+03 E0= -.98561516E+03  d E =-.319256E-15
the core state eigenenergies are
   9-  1s -11023.9388  2s  -1389.2691  2p  -1217.5412  3s   -172.7898  3p   -119.1291
       3d    -30.7046

       N       E                     dE             d eps       ncg     rms          rms(c)
DAV:  17    -0.998551161620E+03   -0.26484E-03   -0.11448E-03  4208   0.743E-02    0.669E-02
DAV:  18    -0.998551149465E+03    0.12155E-04   -0.30796E-05  1920   0.310E-02
   1 F= -.99855115E+03 E0= -.99855115E+03  d E =-.687311E-12
```

VASP's list of core levels for the supercell without the hole has it at -30.7046 eV. So the hole adds (-998.551) − (-985.615) + (-30.705) + 0.249 = -43.392 eV to the level's depth.

A hole in Se2's 3d shell, on a 2×2×2 mesh. The settings with the hole are below, and then the last cycles without it and with it.

```
ENCUT = 450
LREAL = Auto
NBANDS = 202
ISMEAR = 0
SIGMA = 0.03
METAGGA = R2SCAN
ICORELEVEL = 2
CLNT = 4
CLN = 3
CLL = 2
CLZ = 1
NELECT = 384.0

       N       E                     dE             d eps       ncg     rms          rms(c)
DAV:  15    -0.985616046772E+03   -0.11883E-03   -0.10192E-04  2056   0.412E-02    0.981E-03
DAV:  16    -0.985616075234E+03   -0.28462E-04   -0.75426E-05  2072   0.408E-02
   1 F= -.98561608E+03 E0= -.98561608E+03  d E =-.928618E-11
the core state eigenenergies are
  21-  1s -12571.2863  2s  -1625.3037  2p  -1433.2034  3s   -217.3006  3p   -155.9897
       3d    -54.2433

       N       E                     dE             d eps       ncg     rms          rms(c)
DAV:  24    -0.103258574611E+04   -0.67792E-04   -0.94133E-05  2128   0.436E-02    0.284E-02
DAV:  25    -0.103258574761E+04   -0.15027E-05   -0.41435E-05  2016   0.373E-02
   1 F= -.10325857E+04 E0= -.10325857E+04  d E =-.136230E-13
```

VASP's list of core levels for the supercell without the hole has it at -54.2433 eV. So the hole adds (-1032.586) − (-985.616) + (-54.243) + 0.249 = -100.964 eV to the level's depth.

A hole in Se5's 3d shell, on a 2×2×2 mesh. The settings with the hole are below, and then the last cycles without it and with it.

```
ENCUT = 450
LREAL = Auto
NBANDS = 202
ISMEAR = 0
SIGMA = 0.03
METAGGA = R2SCAN
ICORELEVEL = 2
CLNT = 4
CLN = 3
CLL = 2
CLZ = 1
NELECT = 384.0

       N       E                     dE             d eps       ncg     rms          rms(c)
DAV:  12    -0.985615655893E+03   -0.51623E-03   -0.59343E-04  3728   0.681E-02    0.208E-02
DAV:  13    -0.985615674147E+03   -0.18254E-04   -0.32716E-04  2896   0.639E-02
   1 F= -.98561567E+03 E0= -.98561567E+03  d E =-.194718E-13
the core state eigenenergies are
  21-  1s -12571.5773  2s  -1625.5897  2p  -1433.4901  3s   -217.5745  3p   -156.2631
       3d    -54.5155

       N       E                     dE             d eps       ncg     rms          rms(c)
DAV:  27    -0.103233168864E+04    0.17246E-03   -0.73606E-04  3504   0.772E-02    0.435E-02
DAV:  28    -0.103233173565E+04   -0.47004E-04   -0.59838E-05  2056   0.330E-02
   1 F= -.10323317E+04 E0= -.10323317E+04  d E =-.418119E-15
```

VASP's list of core levels for the supercell without the hole has it at -54.5155 eV. So the hole adds (-1032.332) − (-985.616) + (-54.516) + 0.249 = -100.983 eV to the level's depth.

A hole in Se6's 3d shell, on a 2×2×2 mesh. The settings with the hole are below, and then the last cycles without it and with it.

```
ENCUT = 450
LREAL = Auto
NBANDS = 202
ISMEAR = 0
SIGMA = 0.03
METAGGA = R2SCAN
ICORELEVEL = 2
CLNT = 4
CLN = 3
CLL = 2
CLZ = 1
NELECT = 384.0

       N       E                     dE             d eps       ncg     rms          rms(c)
DAV:  13    -0.985615526159E+03    0.21452E-03   -0.19749E-03  4336   0.123E-01    0.209E-02
DAV:  14    -0.985615573492E+03   -0.47333E-04   -0.18230E-04  2376   0.397E-02
   1 F= -.98561557E+03 E0= -.98561557E+03  d E =-.422386E-12
the core state eigenenergies are
  21-  1s -12571.4734  2s  -1625.4926  2p  -1433.3921  3s   -217.4841  3p   -156.1728
       3d    -54.4263

       N       E                     dE             d eps       ncg     rms          rms(c)
DAV:  26    -0.103243639767E+04    0.96133E-04   -0.12625E-03  3784   0.717E-02    0.265E-02
DAV:  27    -0.103243641642E+04   -0.18750E-04   -0.13583E-04  2360   0.297E-02
   1 F= -.10324364E+04 E0= -.10324364E+04  d E =-.544105E-25
```

VASP's list of core levels for the supercell without the hole has it at -54.4263 eV. So the hole adds (-1032.436) − (-985.616) + (-54.426) + 0.249 = -100.998 eV to the level's depth.

A hole in Se8's 3d shell, on a 2×2×2 mesh. The settings with the hole are below, and then the last cycles without it and with it.

```
ENCUT = 450
LREAL = Auto
NBANDS = 202
ISMEAR = 0
SIGMA = 0.03
METAGGA = R2SCAN
ICORELEVEL = 2
CLNT = 4
CLN = 3
CLL = 2
CLZ = 1
NELECT = 384.0

       N       E                     dE             d eps       ncg     rms          rms(c)
DAV:  14    -0.985615744815E+03   -0.22477E-03   -0.28238E-04  2728   0.570E-02    0.214E-02
DAV:  15    -0.985615753006E+03   -0.81912E-05   -0.21344E-04  2472   0.553E-02
   1 F= -.98561575E+03 E0= -.98561575E+03  d E =-.574020E-14
the core state eigenenergies are
  21-  1s -12570.9075  2s  -1624.9601  2p  -1432.8549  3s   -217.0090  3p   -155.6995
       3d    -53.9604

       N       E                     dE             d eps       ncg     rms          rms(c)
DAV:  18    -0.103266864244E+04   -0.10394E-02   -0.16168E-03  4840   0.924E-02    0.150E-01
DAV:  19    -0.103266864657E+04   -0.41294E-05   -0.66418E-05  1920   0.419E-02
   1 F= -.10326686E+04 E0= -.10326686E+04  d E =-.227904E-12
```

VASP's list of core levels for the supercell without the hole has it at -53.9604 eV. So the hole adds (-1032.669) − (-985.616) + (-53.960) + 0.249 = -100.764 eV to the level's depth.

A hole in Se17's 3d shell, on a 2×2×2 mesh. The settings with the hole are below, and then the last cycles without it and with it.

```
ENCUT = 450
LREAL = Auto
NBANDS = 202
ISMEAR = 0
SIGMA = 0.03
METAGGA = R2SCAN
ICORELEVEL = 2
CLNT = 4
CLN = 3
CLL = 2
CLZ = 1
NELECT = 384.0

       N       E                     dE             d eps       ncg     rms          rms(c)
DAV:  16    -0.985616628191E+03    0.73781E-04   -0.13047E-03  3880   0.971E-02    0.204E-02
DAV:  17    -0.985616613613E+03    0.14578E-04   -0.18125E-04  2360   0.451E-02
   1 F= -.98561661E+03 E0= -.98561661E+03  d E =-.114126E-11
the core state eigenenergies are
  21-  1s -12570.3838  2s  -1624.4241  2p  -1432.3207  3s   -216.4515  3p   -155.1414
       3d    -53.3999

       N       E                     dE             d eps       ncg     rms          rms(c)
DAV:  18    -0.103319958343E+04   -0.34907E-03   -0.99583E-04  4296   0.773E-02    0.136E-01
DAV:  19    -0.103319960386E+04   -0.20424E-04   -0.73838E-05  1960   0.407E-02
   1 F= -.10331996E+04 E0= -.10331996E+04  d E =-.481433E-33
```

VASP's list of core levels for the supercell without the hole has it at -53.3999 eV. So the hole adds (-1033.200) − (-985.617) + (-53.400) + 0.249 = -100.734 eV to the level's depth.

A hole in Se21's 3d shell, on a 2×2×2 mesh. The settings with the hole are below, and then the last cycles without it and with it.

```
ENCUT = 450
LREAL = Auto
NBANDS = 202
ISMEAR = 0
SIGMA = 0.03
METAGGA = R2SCAN
ICORELEVEL = 2
CLNT = 4
CLN = 3
CLL = 2
CLZ = 1
NELECT = 384.0

       N       E                     dE             d eps       ncg     rms          rms(c)
DAV:  13    -0.985615758050E+03    0.45415E-03   -0.37196E-03  4624   0.159E-01    0.302E-02
DAV:  14    -0.985615808101E+03   -0.50051E-04   -0.10665E-04  2296   0.398E-02
   1 F= -.98561581E+03 E0= -.98561581E+03  d E =-.881958E-25
the core state eigenenergies are
  21-  1s -12571.3974  2s  -1625.4174  2p  -1433.3166  3s   -217.4177  3p   -156.1068
       3d    -54.3610

       N       E                     dE             d eps       ncg     rms          rms(c)
DAV:  22    -0.103244430993E+04   -0.16028E-03   -0.35290E-04  3472   0.463E-02    0.319E-02
DAV:  23    -0.103244431154E+04   -0.16143E-05   -0.38225E-05  1872   0.383E-02
   1 F= -.10324443E+04 E0= -.10324443E+04  d E =-.699390E-30
```

VASP's list of core levels for the supercell without the hole has it at -54.3610 eV. So the hole adds (-1032.444) − (-985.616) + (-54.361) + 0.249 = -100.941 eV to the level's depth.

A hole in Se28's 3d shell, on a 2×2×2 mesh. The settings with the hole are below, and then the last cycles without it and with it.

```
ENCUT = 450
LREAL = Auto
NBANDS = 202
ISMEAR = 0
SIGMA = 0.03
METAGGA = R2SCAN
ICORELEVEL = 2
CLNT = 4
CLN = 3
CLL = 2
CLZ = 1
NELECT = 384.0

       N       E                     dE             d eps       ncg     rms          rms(c)
DAV:  16    -0.985616214376E+03    0.24737E-03   -0.10528E-03  3688   0.927E-02    0.342E-02
DAV:  17    -0.985616187405E+03    0.26971E-04   -0.33223E-04  2648   0.491E-02
   1 F= -.98561619E+03 E0= -.98561619E+03  d E =-.328150E-12
the core state eigenenergies are
  21-  1s -12570.5716  2s  -1624.6131  2p  -1432.5096  3s   -216.6403  3p   -155.3302
       3d    -53.5888

       N       E                     dE             d eps       ncg     rms          rms(c)
DAV:  22    -0.103302301443E+04    0.16653E-03   -0.97885E-04  3952   0.638E-02    0.157E-01
DAV:  23    -0.103302301585E+04   -0.14222E-05   -0.23202E-04  2560   0.412E-02
   1 F= -.10330230E+04 E0= -.10330230E+04  d E =-.281918E-15
```

VASP's list of core levels for the supercell without the hole has it at -53.5888 eV. So the hole adds (-1033.023) − (-985.616) + (-53.589) + 0.249 = -100.747 eV to the level's depth.

A hole in Se31's 3d shell, on a 2×2×2 mesh. The settings with the hole are below, and then the last cycles without it and with it.

```
ENCUT = 450
LREAL = Auto
NBANDS = 202
ISMEAR = 0
SIGMA = 0.03
METAGGA = R2SCAN
ICORELEVEL = 2
CLNT = 4
CLN = 3
CLL = 2
CLZ = 1
NELECT = 384.0

       N       E                     dE             d eps       ncg     rms          rms(c)
DAV:  15    -0.985616003578E+03   -0.68808E-04   -0.43901E-04  2848   0.607E-02    0.134E-02
DAV:  16    -0.985616021493E+03   -0.17914E-04   -0.43537E-04  2888   0.640E-02
   1 F= -.98561602E+03 E0= -.98561602E+03  d E =-.674783E-13
the core state eigenenergies are
  21-  1s -12570.6665  2s  -1624.7081  2p  -1432.6044  3s   -216.7396  3p   -155.4297
       3d    -53.6885

       N       E                     dE             d eps       ncg     rms          rms(c)
DAV:  25    -0.103290574730E+04   -0.82515E-04   -0.24858E-04  2648   0.555E-02    0.171E-02
DAV:  26    -0.103290575890E+04   -0.11602E-04   -0.24722E-04  2576   0.500E-02
   1 F= -.10329058E+04 E0= -.10329058E+04  d E =-.105471E-19
```

VASP's list of core levels for the supercell without the hole has it at -53.6885 eV. So the hole adds (-1032.906) − (-985.616) + (-53.688) + 0.249 = -100.729 eV to the level's depth.

A hole in Y4's 3d shell, on a 2×2×2 mesh. The settings with the hole are below, and then the last cycles without it and with it.

```
ENCUT = 450
LREAL = Auto
NBANDS = 202
ISMEAR = 0
SIGMA = 0.03
METAGGA = R2SCAN
ICORELEVEL = 2
CLNT = 5
CLN = 3
CLL = 2
CLZ = 1
NELECT = 384.0

       N       E                     dE             d eps       ncg     rms          rms(c)
DAV:  12    -0.985610380882E+03   -0.44820E-03   -0.38727E-04  3072   0.575E-02    0.158E-02
DAV:  13    -0.985610429102E+03   -0.48220E-04   -0.46520E-05  1992   0.387E-02
   1 F= -.98561043E+03 E0= -.98561043E+03  d E =-.104301E-12
the core state eigenenergies are
  57-  1s -16946.7084  2s  -2335.6737  2p  -2083.8066  3s   -376.2438  3p   -293.2491
       3d   -156.2277

       N       E                     dE             d eps       ncg     rms          rms(c)
DAV:  22    -0.113134054607E+04   -0.18516E-03   -0.44337E-04  3800   0.629E-02    0.139E-01
DAV:  23    -0.113134054639E+04   -0.32771E-06   -0.10103E-04  2216   0.421E-02
   1 F= -.11313405E+04 E0= -.11313405E+04  d E =-.101252E-15
```

VASP's list of core levels for the supercell without the hole has it at -156.2277 eV. So the hole adds (-1131.341) − (-985.610) + (-156.228) + 0.249 = -301.709 eV to the level's depth.

The hole in La1 gave nothing, since the electrons didn't settle.

The hole in La2 gave nothing, since the electrons didn't settle.

The hole in La4 gave nothing, since the electrons didn't settle.

| Site | Depth (eV) | Hole taken from | What it adds (eV) | Sum (eV) |
| --- | --- | --- | --- | --- |
| Li1 | 49.462 | Li1 | -39.867 | 9.595 |
| Li2 | 49.136 | Li2 | -40.265 | 8.871 |
| Li3 | 49.317 | Li3 | -40.647 | 8.670 |
| Li4 | 49.440 | Li1 | -39.867 | 9.573 |
| Cl1 | 193.913 | Cl1 | -279.866 | -85.953 |
| Cl2 | 194.619 | Cl2 | -280.036 | -85.417 |
| Cl3 | 194.490 | Cl3 | -280.153 | -85.664 |
| Cl4 | 194.497 | Cl3 | -280.153 | -85.656 |
| Ge1 | 31.756 | Ge2 | -43.412 | -11.656 |
| Ge2 | 31.759 | Ge2 | -43.412 | -11.652 |
| Ge3 | 31.704 | Ge10 | -43.392 | -11.688 |
| Ge4 | 31.701 | Ge10 | -43.392 | -11.690 |
| Ge5 | 31.773 | Ge10 | -43.392 | -11.619 |
| Ge6 | 31.692 | Ge10 | -43.392 | -11.700 |
| Ge7 | 31.766 | Ge10 | -43.392 | -11.625 |
| Ge8 | 31.765 | Ge10 | -43.392 | -11.627 |
| Ge9 | 31.744 | Ge10 | -43.392 | -11.648 |
| Ge10 | 31.744 | Ge10 | -43.392 | -11.648 |
| Ge11 | 31.697 | Ge10 | -43.392 | -11.695 |
| Ge12 | 31.773 | Ge10 | -43.392 | -11.618 |
| Se1 | 55.471 | Se21 | -100.941 | -45.469 |
| Se2 | 55.285 | Se2 | -100.964 | -45.679 |
| Se3 | 55.456 | Se6 | -100.998 | -45.542 |
| Se4 | 55.464 | Se6 | -100.998 | -45.534 |
| Se5 | 55.557 | Se5 | -100.983 | -45.426 |
| Se6 | 55.468 | Se6 | -100.998 | -45.530 |
| Se7 | 55.003 | Se8 | -100.764 | -45.761 |
| Se8 | 55.002 | Se8 | -100.764 | -45.763 |
| Se9 | 54.627 | Se28 | -100.747 | -46.119 |
| Se10 | 54.544 | Se28 | -100.747 | -46.203 |
| Se11 | 54.539 | Se17 | -100.734 | -46.195 |
| Se12 | 54.529 | Se17 | -100.734 | -46.205 |
| Se13 | 54.641 | Se31 | -100.729 | -46.088 |
| Se14 | 54.641 | Se31 | -100.729 | -46.089 |
| Se15 | 54.660 | Se31 | -100.729 | -46.069 |
| Se16 | 54.688 | Se31 | -100.729 | -46.042 |
| Se17 | 54.441 | Se17 | -100.734 | -46.293 |
| Se18 | 54.442 | Se17 | -100.734 | -46.292 |
| Se19 | 55.471 | Se21 | -100.941 | -45.469 |
| Se20 | 55.460 | Se5 | -100.983 | -45.523 |
| Se21 | 55.402 | Se21 | -100.941 | -45.538 |
| Se22 | 55.465 | Se6 | -100.998 | -45.533 |
| Se23 | 55.554 | Se5 | -100.983 | -45.428 |
| Se24 | 55.488 | Se21 | -100.941 | -45.453 |
| Se25 | 54.780 | Se31 | -100.729 | -45.949 |
| Se26 | 54.781 | Se31 | -100.729 | -45.949 |
| Se27 | 54.544 | Se28 | -100.747 | -46.202 |
| Se28 | 54.629 | Se28 | -100.747 | -46.118 |
| Se29 | 54.595 | Se28 | -100.747 | -46.151 |
| Se30 | 54.596 | Se28 | -100.747 | -46.151 |
| Se31 | 54.729 | Se31 | -100.729 | -46.001 |
| Se32 | 54.729 | Se31 | -100.729 | -46.001 |
| Se33 | 54.688 | Se31 | -100.729 | -46.042 |
| Se34 | 54.660 | Se31 | -100.729 | -46.070 |
| Se35 | 54.625 | Se28 | -100.747 | -46.121 |
| Se36 | 54.626 | Se28 | -100.747 | -46.121 |
| Y1 | 157.305 | Y4 | -301.709 | -144.404 |
| Y2 | 157.256 | Y4 | -301.709 | -144.453 |
| Y3 | 157.303 | Y4 | -301.709 | -144.406 |
| Y4 | 157.268 | Y4 | -301.709 | -144.441 |

### GeSe2, a competing phase

Within 0.02 Å its space group is I-42d, and its cell of 6 atoms has these vectors in Å, which fix x, y and z: a₁ = (-5.8098, 0.0000, 0.0000); a₂ = (0.0000, 5.8098, 0.0000); a₃ = (2.9049, -2.9049, -4.8164). Each atom's number in VASP's tables for this cell (a supercell has its own), its site and its fractional coordinates are:

```
  1 Ge1   0.25000 0.75000 0.50000
  2 Ge1   0.50000 0.50000 0.00000
  3 Se1   0.87500 0.37784 0.25000
  4 Se1   0.62216 0.62500 0.75000
  5 Se1   0.12784 0.12500 0.75000
  6 Se1   0.37500 0.87216 0.25000
```

| Site | Atoms in the cell | Neighbours (within 1.2 times either atom's nearest, as they are or scaled by covalent radii, with no atom but hydrogen between; a cation among anions lists only those) |
| --- | --- | --- |
| Ge1 | 2 | 4 Se at 2.37 Å |
| Se1 | 4 | 2 Ge at 2.37 Å |

The ground state in r²SCAN, on a 5×5×5 mesh, where the highest filled level is at 1.5635 and the lowest empty one at 3.4709 eV. Its core levels, by atom, are:

```
       N       E                     dE             d eps       ncg     rms          rms(c)
DAV:   7    -0.868506196283E+02    0.19854E-06   -0.36683E-06  1536   0.100E-02
   1 F= -.86850620E+02 E0= -.86850620E+02  d E =-.643680E-14

the core state eigenenergies are
   1-  1s -11023.1723  2s  -1388.5122  2p  -1216.7831  3s   -172.0478  3p   -118.3878
       3d    -29.9680
   2-  1s -11023.1723  2s  -1388.5122  2p  -1216.7831  3s   -172.0478  3p   -118.3878
       3d    -29.9680
   3-  1s -12570.5900  2s  -1624.6119  2p  -1432.5108  3s   -216.6194  3p   -155.3087
       3d    -53.5635
   4-  1s -12570.5900  2s  -1624.6119  2p  -1432.5108  3s   -216.6194  3p   -155.3088
       3d    -53.5635
   5-  1s -12570.5900  2s  -1624.6119  2p  -1432.5108  3s   -216.6194  3p   -155.3087
       3d    -53.5635
   6-  1s -12570.5900  2s  -1624.6119  2p  -1432.5108  3s   -216.6194  3p   -155.3087
       3d    -53.5635
```

The ground state in LAK, on a 5×5×5 mesh, where the highest filled level is at 1.7132 and the lowest empty one at 3.8875 eV. Its core levels, by atom, are:

```
       N       E                     dE             d eps       ncg     rms          rms(c)
DAV:   8     0.831153126001E+02    0.65540E-07   -0.16236E-06  1248   0.703E-03
   1 F= 0.83115313E+02 E0= 0.83115313E+02  d E =-.586320E-13

the core state eigenenergies are
   1-  1s -11035.9781  2s  -1394.7718  2p  -1223.8021  3s   -174.9986  3p   -121.0015
       3d    -31.6857
   2-  1s -11035.9781  2s  -1394.7718  2p  -1223.8021  3s   -174.9986  3p   -121.0015
       3d    -31.6857
   3-  1s -12584.7421  2s  -1631.7449  2p  -1440.4638  3s   -219.9659  3p   -158.3567
       3d    -55.8496
   4-  1s -12584.7421  2s  -1631.7449  2p  -1440.4638  3s   -219.9659  3p   -158.3567
       3d    -55.8496
   5-  1s -12584.7421  2s  -1631.7449  2p  -1440.4638  3s   -219.9659  3p   -158.3567
       3d    -55.8496
   6-  1s -12584.7421  2s  -1631.7449  2p  -1440.4638  3s   -219.9659  3p   -158.3567
       3d    -55.8496
```

A level's depth is the highest filled level less its own energy:

| Site | Shell | Depth in r²SCAN (eV) | Depth in LAK (eV) |
| --- | --- | --- | --- |
| Ge1 | 3d | 31.532 | 33.399 |
| Se1 | 3d | 55.127 | 57.563 |

Its holes are made in a supercell of 30 atoms, in which a hole's images lie at least 9.6 Å away. The electron leaves the cell, whose charge a uniform background cancels.

The charge's images are screened by the electrons' permittivity, which r²SCAN gives, for independent particles and at zero frequency, as:

```
  frequency dependent      REAL DIELECTRIC FUNCTION (independent particle, no local field effects) density-density
     E(ev)        X           Y           Z
  ------------------------------------------------
    0.000000    7.836708    7.836708    7.412153
```

Only the diagonal is shown and used.

With it, Ewald's sum for a point charge in this supercell gives 0.289 eV, which the images have taken off the hole's energy and is added back.

A hole in Ge1's 3d shell, on a 3×3×3 mesh. The settings with the hole are below, and then the last cycles without it and with it.

```
ENCUT = 450
LREAL = Auto
NBANDS = 88
ISMEAR = 0
SIGMA = 0.03
METAGGA = R2SCAN
ICORELEVEL = 2
CLNT = 1
CLN = 3
CLL = 2
CLZ = 1
NELECT = 160.0

       N       E                     dE             d eps       ncg     rms          rms(c)
DAV:   6    -0.434113557135E+03    0.48881E-04   -0.63103E-04  1440   0.638E-02    0.375E-02
DAV:   7    -0.434113557011E+03    0.12326E-06   -0.51492E-05   680   0.221E-02
   1 F= -.43411356E+03 E0= -.43411356E+03  d E =-.978526E-19
the core state eigenenergies are
   1-  1s -11023.1725  2s  -1388.5125  2p  -1216.7834  3s   -172.0480  3p   -118.3880
       3d    -29.9683

       N       E                     dE             d eps       ncg     rms          rms(c)
DAV:  11    -0.447893248782E+03    0.47118E-04   -0.90335E-05   768   0.320E-02    0.579E-02
DAV:  12    -0.447893277952E+03   -0.29170E-04   -0.14979E-04  1008   0.336E-02
   1 F= -.44789328E+03 E0= -.44789328E+03  d E =-.202921E-14
```

VASP's list of core levels for the supercell without the hole has it at -29.9683 eV. So the hole adds (-447.893) − (-434.114) + (-29.968) + 0.289 = -43.459 eV to the level's depth.

A hole in Se1's 3d shell, on a 3×3×3 mesh. The settings with the hole are below, and then the last cycles without it and with it.

```
ENCUT = 450
LREAL = Auto
NBANDS = 88
ISMEAR = 0
SIGMA = 0.03
METAGGA = R2SCAN
ICORELEVEL = 2
CLNT = 2
CLN = 3
CLL = 2
CLZ = 1
NELECT = 160.0

       N       E                     dE             d eps       ncg     rms          rms(c)
DAV:   6    -0.434114681667E+03    0.25951E-04   -0.34762E-04  2968   0.521E-02    0.296E-02
DAV:   7    -0.434114679189E+03    0.24777E-05   -0.67260E-05  1632   0.207E-02
   1 F= -.43411468E+03 E0= -.43411468E+03  d E =-.494776E-17
the core state eigenenergies are
  11-  1s -12570.5879  2s  -1624.6095  2p  -1432.5084  3s   -216.6164  3p   -155.3058
       3d    -53.5605

       N       E                     dE             d eps       ncg     rms          rms(c)
DAV:  11    -0.481777492260E+03   -0.20039E-03   -0.15305E-03  2688   0.107E-01    0.439E-02
DAV:  12    -0.481777505116E+03   -0.12856E-04   -0.11768E-04  2304   0.313E-02
   1 F= -.48177751E+03 E0= -.48177751E+03  d E =-.995464E-12
```

VASP's list of core levels for the supercell without the hole has it at -53.5605 eV. So the hole adds (-481.778) − (-434.115) + (-53.560) + 0.289 = -100.935 eV to the level's depth.

| Site | Depth (eV) | Hole taken from | What it adds (eV) | Sum (eV) |
| --- | --- | --- | --- | --- |
| Ge1 | 31.532 | Ge1 | -43.459 | -11.928 |
| Se1 | 55.127 | Se1 | -100.935 | -45.808 |

### LaY3Se6, a competing phase

Within 0.02 Å its space group is P21/m, and its cell of 20 atoms has these vectors in Å, which fix x, y and z: a₁ = (0.0000, -4.1538, 0.0000); a₂ = (-11.5892, 0.0000, 0.0045); a₃ = (3.8960, 0.0000, -11.2243). Each atom's number in VASP's tables for this cell (a supercell has its own), its site and its fractional coordinates are:

(This output is printed above, under “Field gradients at the nuclei of LiLaYGe3Se9Cl, polymorph F1”.)

(This table is printed above, under “Field gradients at the nuclei of LiLaYGe3Se9Cl, polymorph F1”.)

The ground state in r²SCAN, on a 6×2×2 mesh, where the highest filled level is at 3.6004 and the lowest empty one at 4.6885 eV. Its core levels, by atom, are:

```
       N       E                     dE             d eps       ncg     rms          rms(c)
DAV:  10    -0.397514426496E+03   -0.34020E-05   -0.55050E-06  2504   0.458E-02
   1 F= -.39751443E+03 E0= -.39751443E+03  d E =-.379070E-37

the core state eigenenergies are
   1-  1s -12567.5674  2s  -1621.6370  2p  -1429.5298  3s   -213.6998  3p   -152.3907
       3d    -50.6553
   2-  1s -12567.5674  2s  -1621.6370  2p  -1429.5298  3s   -213.6998  3p   -152.3907
       3d    -50.6553
   3-  1s -12568.0625  2s  -1622.1261  2p  -1430.0197  3s   -214.1773  3p   -152.8678
       3d    -51.1308
   4-  1s -12568.0625  2s  -1622.1261  2p  -1430.0197  3s   -214.1773  3p   -152.8678
       3d    -51.1308
   5-  1s -12567.8569  2s  -1621.9264  2p  -1429.8194  3s   -213.9838  3p   -152.6745
       3d    -50.9389
   6-  1s -12567.8569  2s  -1621.9264  2p  -1429.8194  3s   -213.9838  3p   -152.6745
       3d    -50.9389
   7-  1s -12567.9876  2s  -1622.0439  2p  -1429.9386  3s   -214.0808  3p   -152.7708
       3d    -51.0320
   8-  1s -12567.9876  2s  -1622.0439  2p  -1429.9386  3s   -214.0808  3p   -152.7708
       3d    -51.0320
   9-  1s -12567.8148  2s  -1621.8676  2p  -1429.7628  3s   -213.8983  3p   -152.5880
       3d    -50.8485
  10-  1s -12567.8148  2s  -1621.8676  2p  -1429.7628  3s   -213.8983  3p   -152.5880
       3d    -50.8485
  11-  1s -12567.6386  2s  -1621.7144  2p  -1429.6064  3s   -213.7857  3p   -152.4770
       3d    -50.7428
  12-  1s -12567.6386  2s  -1621.7144  2p  -1429.6064  3s   -213.7857  3p   -152.4770
       3d    -50.7428
  13-  1s -16944.3141  2s  -2333.2987  2p  -2081.4297  3s   -373.8837  3p   -290.8894
       3d   -153.8687
  14-  1s -16944.3141  2s  -2333.2987  2p  -2081.4297  3s   -373.8837  3p   -290.8894
       3d   -153.8687
  15-  1s -16944.3011  2s  -2333.2672  2p  -2081.4003  3s   -373.8287  3p   -290.8340
       3d   -153.8130
  16-  1s -16944.3011  2s  -2333.2672  2p  -2081.4003  3s   -373.8287  3p   -290.8340
       3d   -153.8130
  17-  1s -16944.1720  2s  -2333.1582  2p  -2081.2886  3s   -373.7541  3p   -290.7600
       3d   -153.7388
  18-  1s -16944.1720  2s  -2333.1582  2p  -2081.2886  3s   -373.7541  3p   -290.7600
       3d   -153.7388
  19-  1s -38871.6503  2s  -6210.2281  2p  -5571.9640  3s  -1333.3566  3p  -1128.3825
       3d   -834.3463  4s   -267.3465  4p   -200.0618  4d   -102.2114
  20-  1s -38871.6503  2s  -6210.2281  2p  -5571.9640  3s  -1333.3566  3p  -1128.3825
       3d   -834.3463  4s   -267.3465  4p   -200.0618  4d   -102.2114
```

The ground state in LAK, on a 6×2×2 mesh, where the highest filled level is at 3.7431 and the lowest empty one at 5.0208 eV. Its core levels, by atom, are:

```
       N       E                     dE             d eps       ncg     rms          rms(c)
DAV:  13     0.307078723424E+03    0.38801E-07   -0.29795E-06  2432   0.286E-02
   1 F= 0.30707872E+03 E0= 0.30707872E+03  d E =-.155378E-34

the core state eigenenergies are
   1-  1s -12581.7124  2s  -1628.7505  2p  -1437.4657  3s   -217.0056  3p   -155.3958
       3d    -52.8963
   2-  1s -12581.7124  2s  -1628.7505  2p  -1437.4657  3s   -217.0056  3p   -155.3958
       3d    -52.8963
   3-  1s -12582.1914  2s  -1629.2251  2p  -1437.9410  3s   -217.4708  3p   -155.8605
       3d    -53.3602
   4-  1s -12582.1914  2s  -1629.2251  2p  -1437.9410  3s   -217.4708  3p   -155.8605
       3d    -53.3602
   5-  1s -12582.0149  2s  -1629.0513  2p  -1437.7669  3s   -217.2982  3p   -155.6878
       3d    -53.1876
   6-  1s -12582.0149  2s  -1629.0513  2p  -1437.7669  3s   -217.2982  3p   -155.6878
       3d    -53.1876
   7-  1s -12582.1148  2s  -1629.1415  2p  -1437.8583  3s   -217.3734  3p   -155.7627
       3d    -53.2606
   8-  1s -12582.1148  2s  -1629.1415  2p  -1437.8583  3s   -217.3734  3p   -155.7627
       3d    -53.2606
   9-  1s -12581.9414  2s  -1628.9657  2p  -1437.6828  3s   -217.1931  3p   -155.5824
       3d    -53.0798
  10-  1s -12581.9414  2s  -1628.9657  2p  -1437.6828  3s   -217.1931  3p   -155.5824
       3d    -53.0798
  11-  1s -12581.7790  2s  -1628.8234  2p  -1437.5379  3s   -217.0878  3p   -155.4782
       3d    -52.9800
  12-  1s -12581.7790  2s  -1628.8234  2p  -1437.5379  3s   -217.0878  3p   -155.4782
       3d    -52.9800
  13-  1s -16961.0462  2s  -2341.9730  2p  -2091.0444  3s   -377.7686  3p   -294.5829
       3d   -157.1365
  14-  1s -16961.0462  2s  -2341.9730  2p  -2091.0444  3s   -377.7686  3p   -294.5829
       3d   -157.1365
  15-  1s -16961.0050  2s  -2341.9157  2p  -2090.9888  3s   -377.6909  3p   -294.5047
       3d   -157.0581
  16-  1s -16961.0050  2s  -2341.9157  2p  -2090.9888  3s   -377.6909  3p   -294.5047
       3d   -157.0581
  17-  1s -16960.8682  2s  -2341.8018  2p  -2090.8719  3s   -377.6155  3p   -294.4301
       3d   -156.9834
  18-  1s -16960.8682  2s  -2341.8018  2p  -2090.8719  3s   -377.6155  3p   -294.4301
       3d   -156.9834
  19-  1s -38898.2390  2s  -6225.4895  2p  -5588.4555  3s  -1339.4465  3p  -1134.7222
       3d   -841.6587  4s   -270.6256  4p   -203.2204  4d   -104.9161
  20-  1s -38898.2390  2s  -6225.4895  2p  -5588.4555  3s  -1339.4465  3p  -1134.7222
       3d   -841.6587  4s   -270.6256  4p   -203.2204  4d   -104.9161
```

A level's depth is the highest filled level less its own energy:

| Site | Shell | Depth in r²SCAN (eV) | Depth in LAK (eV) |
| --- | --- | --- | --- |
| Se1 | 3d | 54.256 | 56.639 |
| Se2 | 3d | 54.731 | 57.103 |
| Se3 | 3d | 54.539 | 56.931 |
| Se4 | 3d | 54.632 | 57.004 |
| Se5 | 3d | 54.449 | 56.823 |
| Se6 | 3d | 54.343 | 56.723 |
| Y1 | 3d | 157.469 | 160.880 |
| Y2 | 3d | 157.413 | 160.801 |
| Y3 | 3d | 157.339 | 160.726 |
| La1 | 3d | 837.947 | 845.402 |

Its holes are made in a supercell of 60 atoms, in which a hole's images lie at least 12.3 Å away. The electron leaves the cell, whose charge a uniform background cancels.

The charge's images are screened by the electrons' permittivity, which r²SCAN gives, for independent particles and at zero frequency, as:

```
  frequency dependent      REAL DIELECTRIC FUNCTION (independent particle, no local field effects) density-density
     E(ev)        X           Y           Z          XY          YZ          ZX
  --------------------------------------------------------------------------------------------------------------
    0.000000    7.304454    7.371005    7.426224    0.000000    0.000000   -0.031538
```

With it, Ewald's sum for a point charge in this supercell gives 0.239 eV, which the images have taken off the hole's energy and is added back.

A hole in Se1's 3d shell, on a 2×2×2 mesh. The settings with the hole are below, and then the last cycles without it and with it.

```
ENCUT = 450
LREAL = Auto
NBANDS = 249
ISMEAR = 0
SIGMA = 0.03
METAGGA = R2SCAN
ICORELEVEL = 2
CLNT = 1
CLN = 3
CLL = 2
CLZ = 1
NELECT = 480.0

       N       E                     dE             d eps       ncg     rms          rms(c)
DAV:  11    -0.119391851600E+04   -0.26746E-03   -0.13820E-03  5176   0.935E-02    0.309E-02
DAV:  12    -0.119391850669E+04    0.93085E-05   -0.25810E-04  2744   0.585E-02
   1 F= -.11939185E+04 E0= -.11939185E+04  d E =-.312135E-17
the core state eigenenergies are
   1-  1s -12567.6595  2s  -1621.7285  2p  -1429.6214  3s   -213.7902  3p   -152.4812
       3d    -50.7456

       N       E                     dE             d eps       ncg     rms          rms(c)
DAV:  22    -0.124411278062E+04   -0.75338E-04   -0.70273E-04  4184   0.592E-02    0.251E-02
DAV:  23    -0.124411279347E+04   -0.12851E-04   -0.10782E-04  2528   0.292E-02
   1 F= -.12441128E+04 E0= -.12441128E+04  d E =-.168721E-14
```

VASP's list of core levels for the supercell without the hole has it at -50.7456 eV. So the hole adds (-1244.113) − (-1193.919) + (-50.746) + 0.239 = -100.701 eV to the level's depth.

A hole in Se2's 3d shell, on a 2×2×2 mesh. The settings with the hole are below, and then the last cycles without it and with it.

```
ENCUT = 450
LREAL = Auto
NBANDS = 249
ISMEAR = 0
SIGMA = 0.03
METAGGA = R2SCAN
ICORELEVEL = 2
CLNT = 1
CLN = 3
CLL = 2
CLZ = 1
NELECT = 480.0

       N       E                     dE             d eps       ncg     rms          rms(c)
DAV:  11    -0.119391832644E+04    0.23457E-03   -0.22322E-03  4864   0.129E-01    0.320E-02
DAV:  12    -0.119391829169E+04    0.34748E-04   -0.14998E-04  2632   0.485E-02
   1 F= -.11939183E+04 E0= -.11939183E+04  d E =-.724094E-16
the core state eigenenergies are
   1-  1s -12568.1566  2s  -1622.2194  2p  -1430.1131  3s   -214.2692  3p   -152.9597
       3d    -51.2225

       N       E                     dE             d eps       ncg     rms          rms(c)
DAV:  15    -0.124366768878E+04   -0.11192E-03   -0.12273E-03  4688   0.929E-02    0.161E-01
DAV:  16    -0.124366764622E+04    0.42565E-04   -0.37661E-04  3256   0.649E-02
   1 F= -.12436676E+04 E0= -.12436676E+04  d E =-.109429E-10
```

VASP's list of core levels for the supercell without the hole has it at -51.2225 eV. So the hole adds (-1243.668) − (-1193.918) + (-51.222) + 0.239 = -100.733 eV to the level's depth.

A hole in Se3's 3d shell, on a 2×2×2 mesh. The settings with the hole are below, and then the last cycles without it and with it.

```
ENCUT = 450
LREAL = Auto
NBANDS = 249
ISMEAR = 0
SIGMA = 0.03
METAGGA = R2SCAN
ICORELEVEL = 2
CLNT = 1
CLN = 3
CLL = 2
CLZ = 1
NELECT = 480.0

       N       E                     dE             d eps       ncg     rms          rms(c)
DAV:   9    -0.119391828137E+04   -0.25000E-03   -0.45250E-04  3632   0.718E-02    0.445E-02
DAV:  10    -0.119391827702E+04    0.43542E-05   -0.96780E-05  2440   0.650E-02
   1 F= -.11939183E+04 E0= -.11939183E+04  d E =-.290184E-19
the core state eigenenergies are
   1-  1s -12567.9485  2s  -1622.0176  2p  -1429.9106  3s   -214.0740  3p   -152.7647
       3d    -51.0290

       N       E                     dE             d eps       ncg     rms          rms(c)
DAV:  15    -0.124376433495E+04    0.76278E-04   -0.43987E-04  3840   0.812E-02    0.535E-02
DAV:  16    -0.124376432104E+04    0.13910E-04   -0.27148E-04  3104   0.560E-02
   1 F= -.12437643E+04 E0= -.12437643E+04  d E =-.294254E-36
```

VASP's list of core levels for the supercell without the hole has it at -51.0290 eV. So the hole adds (-1243.764) − (-1193.918) + (-51.029) + 0.239 = -100.636 eV to the level's depth.

A hole in Se5's 3d shell, on a 2×2×2 mesh. The settings with the hole are below, and then the last cycles without it and with it.

```
ENCUT = 450
LREAL = Auto
NBANDS = 249
ISMEAR = 0
SIGMA = 0.03
METAGGA = R2SCAN
ICORELEVEL = 2
CLNT = 1
CLN = 3
CLL = 2
CLZ = 1
NELECT = 480.0

       N       E                     dE             d eps       ncg     rms          rms(c)
DAV:  10    -0.119391802518E+04    0.11737E-03   -0.84805E-04  4536   0.975E-02    0.241E-02
DAV:  11    -0.119391803421E+04   -0.90259E-05   -0.79949E-05  2496   0.411E-02
   1 F= -.11939180E+04 E0= -.11939180E+04  d E =-.400564E-20
the core state eigenenergies are
   1-  1s -12567.9097  2s  -1621.9613  2p  -1429.8566  3s   -213.9899  3p   -152.6795
       3d    -50.9397

       N       E                     dE             d eps       ncg     rms          rms(c)
DAV:  16    -0.124402030728E+04   -0.47187E-04   -0.65031E-04  3880   0.616E-02    0.880E-02
DAV:  17    -0.124402028100E+04    0.26279E-04   -0.17999E-04  2664   0.518E-02
   1 F= -.12440203E+04 E0= -.12440203E+04  d E =-.672415E-29
```

VASP's list of core levels for the supercell without the hole has it at -50.9397 eV. So the hole adds (-1244.020) − (-1193.918) + (-50.940) + 0.239 = -100.803 eV to the level's depth.

A hole in Y1's 3d shell, on a 2×2×2 mesh. The settings with the hole are below, and then the last cycles without it and with it.

```
ENCUT = 450
LREAL = Auto
NBANDS = 249
ISMEAR = 0
SIGMA = 0.03
METAGGA = R2SCAN
ICORELEVEL = 2
CLNT = 2
CLN = 3
CLL = 2
CLZ = 1
NELECT = 480.0

       N       E                     dE             d eps       ncg     rms          rms(c)
DAV:   9    -0.119391346182E+04   -0.21686E-03   -0.41955E-04  3776   0.771E-02    0.451E-02
DAV:  10    -0.119391346752E+04   -0.57039E-05   -0.74902E-05  2320   0.625E-02
   1 F= -.11939135E+04 E0= -.11939135E+04  d E =-.460401E-21
the core state eigenenergies are
  37-  1s -16944.4055  2s  -2333.3900  2p  -2081.5210  3s   -373.9752  3p   -290.9810
       3d   -153.9602

       N       E                     dE             d eps       ncg     rms          rms(c)
DAV:  30    -0.134180533250E+04   -0.52882E-04   -0.68095E-04  4048   0.633E-02    0.228E-02
DAV:  31    -0.134180533278E+04   -0.28514E-06   -0.17193E-04  2568   0.330E-02
   1 F= -.13418053E+04 E0= -.13418053E+04  d E =-.256896E-35
```

VASP's list of core levels for the supercell without the hole has it at -153.9602 eV. So the hole adds (-1341.805) − (-1193.913) + (-153.960) + 0.239 = -301.613 eV to the level's depth.

A hole in Y2's 3d shell, on a 2×2×2 mesh. The settings with the hole are below, and then the last cycles without it and with it.

```
ENCUT = 450
LREAL = Auto
NBANDS = 249
ISMEAR = 0
SIGMA = 0.03
METAGGA = R2SCAN
ICORELEVEL = 2
CLNT = 2
CLN = 3
CLL = 2
CLZ = 1
NELECT = 480.0

       N       E                     dE             d eps       ncg     rms          rms(c)
DAV:   9    -0.119391346182E+04   -0.21686E-03   -0.41955E-04  3776   0.771E-02    0.451E-02
DAV:  10    -0.119391346752E+04   -0.57036E-05   -0.74902E-05  2320   0.625E-02
   1 F= -.11939135E+04 E0= -.11939135E+04  d E =-.460401E-21
the core state eigenenergies are
  37-  1s -16944.3919  2s  -2333.3580  2p  -2081.4911  3s   -373.9196  3p   -290.9249
       3d   -153.9040

       N       E                     dE             d eps       ncg     rms          rms(c)
DAV:  18    -0.134195874959E+04   -0.41638E-05   -0.10416E-03  4488   0.835E-02    0.988E-02
DAV:  19    -0.134195872324E+04    0.26346E-04   -0.57210E-04  3848   0.680E-02
   1 F= -.13419587E+04 E0= -.13419587E+04  d E =-.398472E-12
```

VASP's list of core levels for the supercell without the hole has it at -153.9040 eV. So the hole adds (-1341.959) − (-1193.913) + (-153.904) + 0.239 = -301.710 eV to the level's depth.

A hole in Y3's 3d shell, on a 2×2×2 mesh. The settings with the hole are below, and then the last cycles without it and with it.

```
ENCUT = 450
LREAL = Auto
NBANDS = 249
ISMEAR = 0
SIGMA = 0.03
METAGGA = R2SCAN
ICORELEVEL = 2
CLNT = 2
CLN = 3
CLL = 2
CLZ = 1
NELECT = 480.0

       N       E                     dE             d eps       ncg     rms          rms(c)
DAV:   9    -0.119391346182E+04   -0.21686E-03   -0.41955E-04  3776   0.771E-02    0.451E-02
DAV:  10    -0.119391346752E+04   -0.57046E-05   -0.74902E-05  2320   0.625E-02
   1 F= -.11939135E+04 E0= -.11939135E+04  d E =-.460401E-21
the core state eigenenergies are
  37-  1s -16944.2618  2s  -2333.2483  2p  -2081.3787  3s   -373.8447  3p   -290.8506
       3d   -153.8294

       N       E                     dE             d eps       ncg     rms          rms(c)
DAV:  20    -0.134195007566E+04    0.40144E-04   -0.97595E-04  4448   0.798E-02    0.498E-02
DAV:  21    -0.134195003559E+04    0.40070E-04   -0.23658E-04  2832   0.493E-02
   1 F= -.13419500E+04 E0= -.13419500E+04  d E =-.174547E-15
```

VASP's list of core levels for the supercell without the hole has it at -153.8294 eV. So the hole adds (-1341.950) − (-1193.913) + (-153.829) + 0.239 = -301.627 eV to the level's depth.

The hole in La1 gave nothing, since the electrons didn't settle.

| Site | Depth (eV) | Hole taken from | What it adds (eV) | Sum (eV) |
| --- | --- | --- | --- | --- |
| Se1 | 54.256 | Se1 | -100.701 | -46.445 |
| Se2 | 54.731 | Se2 | -100.733 | -46.001 |
| Se3 | 54.539 | Se3 | -100.636 | -46.096 |
| Se4 | 54.632 | Se2 | -100.733 | -46.100 |
| Se5 | 54.449 | Se5 | -100.803 | -46.354 |
| Se6 | 54.343 | Se1 | -100.701 | -46.357 |
| Y1 | 157.469 | Y1 | -301.613 | -144.144 |
| Y2 | 157.413 | Y2 | -301.710 | -144.297 |
| Y3 | 157.339 | Y3 | -301.627 | -144.288 |

### LiLa3GeSe7, a competing phase

Within 0.02 Å its space group is P63, and its cell of 24 atoms has these vectors in Å, which fix x, y and z: a₁ = (0.0000, 0.0000, 6.0752); a₂ = (10.7848, 0.0000, 0.0000); a₃ = (-5.3924, 9.3399, 0.0000). Each atom's number in VASP's tables for this cell (a supercell has its own), its site and its fractional coordinates are:

(This output is printed above, under “Field gradients at the nuclei of LiLaYGe3Se9Cl, polymorph F1”.)

(This table is printed above, under “Field gradients at the nuclei of LiLaYGe3Se9Cl, polymorph F1”.)

The ground state in r²SCAN, on a 4×3×3 mesh, where the highest filled level is at 4.5827 and the lowest empty one at 6.3554 eV. Its core levels, by atom, are:

```
       N       E                     dE             d eps       ncg     rms          rms(c)
DAV:  15    -0.452513526924E+03   -0.38060E-05   -0.54588E-06  1656   0.479E-02
   1 F= -.45251353E+03 E0= -.45251353E+03  d E =-.480720E-19

the core state eigenenergies are
   1-  1s    -44.6141
   2-  1s    -44.6141
   3-  1s -11020.2156  2s  -1385.5575  2p  -1213.8273  3s   -169.1247  3p   -115.4659
       3d    -27.0489
   4-  1s -11020.2156  2s  -1385.5575  2p  -1213.8273  3s   -169.1247  3p   -115.4659
       3d    -27.0489
   5-  1s -12567.2905  2s  -1621.3376  2p  -1429.2332  3s   -213.3746  3p   -152.0647
       3d    -50.3242
   6-  1s -12567.2905  2s  -1621.3376  2p  -1429.2332  3s   -213.3746  3p   -152.0647
       3d    -50.3242
   7-  1s -12566.5875  2s  -1620.6431  2p  -1428.5380  3s   -212.6766  3p   -151.3665
       3d    -49.6276
   8-  1s -12566.5875  2s  -1620.6431  2p  -1428.5380  3s   -212.6766  3p   -151.3665
       3d    -49.6276
   9-  1s -12566.5875  2s  -1620.6431  2p  -1428.5380  3s   -212.6766  3p   -151.3665
       3d    -49.6276
  10-  1s -12566.5875  2s  -1620.6431  2p  -1428.5380  3s   -212.6766  3p   -151.3665
       3d    -49.6276
  11-  1s -12566.5875  2s  -1620.6431  2p  -1428.5380  3s   -212.6766  3p   -151.3665
       3d    -49.6276
  12-  1s -12566.5875  2s  -1620.6431  2p  -1428.5380  3s   -212.6766  3p   -151.3665
       3d    -49.6276
  13-  1s -12567.2225  2s  -1621.2701  2p  -1429.1656  3s   -213.3087  3p   -151.9989
       3d    -50.2586
  14-  1s -12567.2225  2s  -1621.2701  2p  -1429.1656  3s   -213.3087  3p   -151.9989
       3d    -50.2586
  15-  1s -12567.2225  2s  -1621.2701  2p  -1429.1656  3s   -213.3087  3p   -151.9989
       3d    -50.2586
  16-  1s -12567.2225  2s  -1621.2701  2p  -1429.1656  3s   -213.3087  3p   -151.9989
       3d    -50.2586
  17-  1s -12567.2225  2s  -1621.2701  2p  -1429.1656  3s   -213.3087  3p   -151.9989
       3d    -50.2586
  18-  1s -12567.2225  2s  -1621.2701  2p  -1429.1656  3s   -213.3087  3p   -151.9989
       3d    -50.2586
  19-  1s -38870.3553  2s  -6208.9322  2p  -5570.6682  3s  -1332.0603  3p  -1127.0861
       3d   -833.0499  4s   -266.0591  4p   -198.7759  4d   -100.9281
  20-  1s -38870.3553  2s  -6208.9322  2p  -5570.6682  3s  -1332.0603  3p  -1127.0861
       3d   -833.0499  4s   -266.0591  4p   -198.7759  4d   -100.9281
  21-  1s -38870.3553  2s  -6208.9322  2p  -5570.6682  3s  -1332.0603  3p  -1127.0861
       3d   -833.0499  4s   -266.0591  4p   -198.7759  4d   -100.9281
  22-  1s -38870.3553  2s  -6208.9322  2p  -5570.6682  3s  -1332.0603  3p  -1127.0861
       3d   -833.0499  4s   -266.0591  4p   -198.7759  4d   -100.9281
  23-  1s -38870.3553  2s  -6208.9322  2p  -5570.6682  3s  -1332.0603  3p  -1127.0861
       3d   -833.0499  4s   -266.0591  4p   -198.7759  4d   -100.9281
  24-  1s -38870.3553  2s  -6208.9322  2p  -5570.6682  3s  -1332.0603  3p  -1127.0861
       3d   -833.0499  4s   -266.0591  4p   -198.7759  4d   -100.9281
```

The ground state in LAK, on a 4×3×3 mesh, where the highest filled level is at 4.7450 and the lowest empty one at 6.8124 eV. Its core levels, by atom, are:

```
       N       E                     dE             d eps       ncg     rms          rms(c)
DAV:  20     0.405446509260E+03   -0.10433E-06   -0.28541E-06  1584   0.363E-02
   1 F= 0.40544651E+03 E0= 0.40544651E+03  d E =-.622768E-18

the core state eigenenergies are
   1-  1s    -44.4408
   2-  1s    -44.4408
   3-  1s -11032.9875  2s  -1391.7843  2p  -1220.8132  3s   -172.0418  3p   -118.0456
       3d    -28.7319
   4-  1s -11032.9875  2s  -1391.7843  2p  -1220.8132  3s   -172.0418  3p   -118.0456
       3d    -28.7318
   5-  1s -12581.3959  2s  -1628.4212  2p  -1437.1376  3s   -216.6672  3p   -155.0576
       3d    -52.5545
   6-  1s -12581.3959  2s  -1628.4212  2p  -1437.1376  3s   -216.6672  3p   -155.0576
       3d    -52.5545
   7-  1s -12580.6775  2s  -1627.7035  2p  -1436.4205  3s   -215.9321  3p   -154.3214
       3d    -51.8195
   8-  1s -12580.6775  2s  -1627.7035  2p  -1436.4205  3s   -215.9321  3p   -154.3214
       3d    -51.8195
   9-  1s -12580.6775  2s  -1627.7035  2p  -1436.4205  3s   -215.9321  3p   -154.3214
       3d    -51.8195
  10-  1s -12580.6775  2s  -1627.7035  2p  -1436.4205  3s   -215.9321  3p   -154.3214
       3d    -51.8195
  11-  1s -12580.6775  2s  -1627.7035  2p  -1436.4205  3s   -215.9321  3p   -154.3214
       3d    -51.8195
  12-  1s -12580.6775  2s  -1627.7035  2p  -1436.4205  3s   -215.9321  3p   -154.3214
       3d    -51.8195
  13-  1s -12581.3146  2s  -1628.3409  2p  -1437.0572  3s   -216.5893  3p   -154.9799
       3d    -52.4773
  14-  1s -12581.3146  2s  -1628.3409  2p  -1437.0572  3s   -216.5893  3p   -154.9799
       3d    -52.4773
  15-  1s -12581.3146  2s  -1628.3409  2p  -1437.0572  3s   -216.5893  3p   -154.9799
       3d    -52.4773
  16-  1s -12581.3146  2s  -1628.3409  2p  -1437.0572  3s   -216.5893  3p   -154.9799
       3d    -52.4773
  17-  1s -12581.3146  2s  -1628.3409  2p  -1437.0572  3s   -216.5893  3p   -154.9799
       3d    -52.4773
  18-  1s -12581.3146  2s  -1628.3409  2p  -1437.0572  3s   -216.5893  3p   -154.9799
       3d    -52.4773
  19-  1s -38896.9150  2s  -6224.1653  2p  -5587.1314  3s  -1338.1228  3p  -1133.3985
       3d   -840.3348  4s   -269.3104  4p   -201.9066  4d   -103.6048
  20-  1s -38896.9150  2s  -6224.1653  2p  -5587.1314  3s  -1338.1228  3p  -1133.3985
       3d   -840.3348  4s   -269.3104  4p   -201.9066  4d   -103.6048
  21-  1s -38896.9150  2s  -6224.1653  2p  -5587.1314  3s  -1338.1228  3p  -1133.3985
       3d   -840.3348  4s   -269.3104  4p   -201.9066  4d   -103.6048
  22-  1s -38896.9150  2s  -6224.1653  2p  -5587.1314  3s  -1338.1228  3p  -1133.3985
       3d   -840.3348  4s   -269.3104  4p   -201.9066  4d   -103.6048
  23-  1s -38896.9150  2s  -6224.1653  2p  -5587.1314  3s  -1338.1228  3p  -1133.3985
       3d   -840.3348  4s   -269.3104  4p   -201.9066  4d   -103.6048
  24-  1s -38896.9150  2s  -6224.1653  2p  -5587.1314  3s  -1338.1228  3p  -1133.3985
       3d   -840.3348  4s   -269.3104  4p   -201.9066  4d   -103.6048
```

A level's depth is the highest filled level less its own energy:

| Site | Shell | Depth in r²SCAN (eV) | Depth in LAK (eV) |
| --- | --- | --- | --- |
| Li1 | 1s | 49.197 | 49.186 |
| Ge1 | 3d | 31.632 | 33.477 |
| Se1 | 3d | 54.907 | 57.299 |
| Se2 | 3d | 54.210 | 56.564 |
| Se3 | 3d | 54.841 | 57.222 |
| La1 | 3d | 837.633 | 845.080 |

Its holes are made in a supercell of 48 atoms, in which a hole's images lie at least 10.8 Å away. The electron leaves the cell, whose charge a uniform background cancels.

The charge's images are screened by the electrons' permittivity, which r²SCAN gives, for independent particles and at zero frequency, as:

```
  frequency dependent      REAL DIELECTRIC FUNCTION (independent particle, no local field effects) density-density
     E(ev)        X           Y           Z
  ------------------------------------------------
    0.000000    7.827373    7.827373    7.937657
```

Only the diagonal is shown and used.

With it, Ewald's sum for a point charge in this supercell gives 0.247 eV, which the images have taken off the hole's energy and is added back.

A hole in Li1's 1s shell, on a 3×2×3 mesh. The settings with the hole are below, and then the last cycles without it and with it.

```
ENCUT = 450
LREAL = Auto
NBANDS = 168
ISMEAR = 0
SIGMA = 0.03
METAGGA = R2SCAN
ICORELEVEL = 2
CLNT = 1
CLN = 1
CLL = 0
CLZ = 1
NELECT = 320.0

       N       E                     dE             d eps       ncg     rms          rms(c)
DAV:  22    -0.907922372858E+03    0.17826E-03   -0.49582E-04  3585   0.817E-02    0.677E-02
DAV:  23    -0.907922378092E+03   -0.52334E-05   -0.40521E-04  3585   0.788E-02
   1 F= -.90792238E+03 E0= -.90792238E+03  d E =-.326970E-20
the core state eigenenergies are
   1-  1s    -44.7665

       N       E                     dE             d eps       ncg     rms          rms(c)
DAV:  16    -0.904269546230E+03    0.74862E-04   -0.91468E-04  5040   0.104E-01    0.107E-01
DAV:  17    -0.904269527876E+03    0.18354E-04   -0.24782E-04  3375   0.594E-02
   1 F= -.90426953E+03 E0= -.90426953E+03  d E =-.168439E-18
```

VASP's list of core levels for the supercell without the hole has it at -44.7665 eV. So the hole adds (-904.270) − (-907.922) + (-44.767) + 0.247 = -40.867 eV to the level's depth.

A hole in Ge1's 3d shell, on a 3×2×3 mesh. The settings with the hole are below, and then the last cycles without it and with it.

```
ENCUT = 450
LREAL = Auto
NBANDS = 168
ISMEAR = 0
SIGMA = 0.03
METAGGA = R2SCAN
ICORELEVEL = 2
CLNT = 2
CLN = 3
CLL = 2
CLZ = 1
NELECT = 320.0

       N       E                     dE             d eps       ncg     rms          rms(c)
DAV:  18    -0.907930762920E+03    0.17872E-03   -0.11211E-03  4256   0.125E-01    0.277E-02
DAV:  19    -0.907930746549E+03    0.16372E-04   -0.20623E-04  2608   0.671E-02
   1 F= -.90793075E+03 E0= -.90793075E+03  d E =-.100766E-28
the core state eigenenergies are
   5-  1s -11020.3302  2s  -1385.6726  2p  -1213.9424  3s   -169.2400  3p   -115.5813
       3d    -27.1646

       N       E                     dE             d eps       ncg     rms          rms(c)
DAV:  13    -0.924486603191E+03   -0.66066E-04   -0.18120E-03  5032   0.142E-01    0.451E-02
DAV:  14    -0.924486626174E+03   -0.22983E-04   -0.31492E-04  2768   0.723E-02
   1 F= -.92448663E+03 E0= -.92448663E+03  d E =-.445418E-21
```

VASP's list of core levels for the supercell without the hole has it at -27.1646 eV. So the hole adds (-924.487) − (-907.931) + (-27.165) + 0.247 = -43.474 eV to the level's depth.

A hole in Se1's 3d shell, on a 3×2×3 mesh. The settings with the hole are below, and then the last cycles without it and with it.

```
ENCUT = 450
LREAL = Auto
NBANDS = 168
ISMEAR = 0
SIGMA = 0.03
METAGGA = R2SCAN
ICORELEVEL = 2
CLNT = 3
CLN = 3
CLL = 2
CLZ = 1
NELECT = 320.0

       N       E                     dE             d eps       ncg     rms          rms(c)
DAV:  14    -0.907931505840E+03    0.35692E-03   -0.30597E-03  4880   0.193E-01    0.289E-02
DAV:  15    -0.907931487225E+03    0.18616E-04   -0.35223E-04  2816   0.899E-02
   1 F= -.90793149E+03 E0= -.90793149E+03  d E =-.346519E-30
the core state eigenenergies are
   9-  1s -12567.3994  2s  -1621.4465  2p  -1429.3421  3s   -213.4840  3p   -152.1740
       3d    -50.4336

       N       E                     dE             d eps       ncg     rms          rms(c)
DAV:  16    -0.958581820295E+03    0.65858E-04   -0.76002E-04  4176   0.108E-01    0.172E-02
DAV:  17    -0.958581827867E+03   -0.75721E-05   -0.11493E-04  2160   0.443E-02
   1 F= -.95858183E+03 E0= -.95858183E+03  d E =-.114879E-28
```

VASP's list of core levels for the supercell without the hole has it at -50.4336 eV. So the hole adds (-958.582) − (-907.931) + (-50.434) + 0.247 = -100.837 eV to the level's depth.

A hole in Se2's 3d shell, on a 3×2×3 mesh. The settings with the hole are below, and then the last cycles without it and with it.

```
ENCUT = 450
LREAL = Auto
NBANDS = 168
ISMEAR = 0
SIGMA = 0.03
METAGGA = R2SCAN
ICORELEVEL = 2
CLNT = 3
CLN = 3
CLL = 2
CLZ = 1
NELECT = 320.0

       N       E                     dE             d eps       ncg     rms          rms(c)
DAV:  10    -0.907930120792E+03    0.18960E-03   -0.11460E-03  4368   0.126E-01    0.274E-02
DAV:  11    -0.907930104883E+03    0.15909E-04   -0.29473E-04  2792   0.741E-02
   1 F= -.90793010E+03 E0= -.90793010E+03  d E =-.572654E-11
the core state eigenenergies are
   9-  1s -12566.7106  2s  -1620.7637  2p  -1428.6589  3s   -212.7930  3p   -151.4828
       3d    -49.7434

       N       E                     dE             d eps       ncg     rms          rms(c)
DAV:  17    -0.959249497772E+03    0.31651E-03   -0.24621E-03  4856   0.177E-01    0.216E-02
DAV:  18    -0.959249519821E+03   -0.22049E-04   -0.24878E-04  2560   0.540E-02
   1 F= -.95924952E+03 E0= -.95924952E+03  d E =-.111244E-12
```

VASP's list of core levels for the supercell without the hole has it at -49.7434 eV. So the hole adds (-959.250) − (-907.930) + (-49.743) + 0.247 = -100.816 eV to the level's depth.

The hole in La1 gave nothing, since the electrons didn't settle.

| Site | Depth (eV) | Hole taken from | What it adds (eV) | Sum (eV) |
| --- | --- | --- | --- | --- |
| Li1 | 49.197 | Li1 | -40.867 | 8.330 |
| Ge1 | 31.632 | Ge1 | -43.474 | -11.842 |
| Se1 | 54.907 | Se1 | -100.837 | -45.930 |
| Se2 | 54.210 | Se2 | -100.816 | -46.606 |
| Se3 | 54.841 | Se1 | -100.837 | -45.996 |

### LiCl, a competing phase

Within 0.02 Å its space group is Fm-3m, and its cell of 2 atoms has these vectors in Å, which fix x, y and z: a₁ = (0.0000, 2.5422, 2.5422); a₂ = (2.5422, 0.0000, 2.5422); a₃ = (2.5422, 2.5422, 0.0000). Each atom's number in VASP's tables for this cell (a supercell has its own), its site and its fractional coordinates are:

```
  1 Li1   0.00000 0.00000 0.00000
  2 Cl1   0.50000 0.50000 0.50000
```

| Site | Atoms in the cell | Neighbours (within 1.2 times either atom's nearest, as they are or scaled by covalent radii, with no atom but hydrogen between; a cation among anions lists only those) |
| --- | --- | --- |
| Li1 | 1 | 6 Cl at 2.54 Å |
| Cl1 | 1 | 6 Li at 2.54 Å |

The ground state in r²SCAN, on a 8×8×8 mesh, where the highest filled level is at -1.1675 and the lowest empty one at 6.2244 eV. Its core levels, by atom, are:

```
       N       E                     dE             d eps       ncg     rms          rms(c)
DAV:   7    -0.125016927228E+02    0.13187E-06   -0.63246E-08   848   0.961E-04
   1 F= -.12501693E+02 E0= -.12501693E+02  d E =-.445134E-18

the core state eigenenergies are
   1-  1s    -48.3379
   2-  1s  -2776.7667  2s   -254.8446  2p   -193.7299
```

The ground state in LAK, on a 8×8×8 mesh, where the highest filled level is at -1.2216 and the lowest empty one at 6.5848 eV. Its core levels, by atom, are:

```
       N       E                     dE             d eps       ncg     rms          rms(c)
DAV:   7    -0.587343385503E+01    0.14573E-06   -0.12043E-07  1104   0.141E-03
   1 F= -.58734339E+01 E0= -.58734339E+01  d E =-.148664E-20

the core state eigenenergies are
   1-  1s    -48.1959
   2-  1s  -2781.5925  2s   -257.5057  2p   -196.2426
```

A level's depth is the highest filled level less its own energy:

| Site | Shell | Depth in r²SCAN (eV) | Depth in LAK (eV) |
| --- | --- | --- | --- |
| Li1 | 1s | 47.170 | 46.974 |
| Cl1 | 2p | 192.562 | 195.021 |

Its holes are made in a supercell of 32 atoms, in which a hole's images lie at least 8.8 Å away. The electron leaves the cell, whose charge a uniform background cancels.

The charge's images are screened by the electrons' permittivity, which r²SCAN gives, for independent particles and at zero frequency, as:

```
  frequency dependent      REAL DIELECTRIC FUNCTION (independent particle, no local field effects) density-density
     E(ev)        X           Y           Z          XY          YZ          ZX
  --------------------------------------------------------------------------------------------------------------
    0.000000    3.036769    3.036769    3.036769   -0.000000   -0.000000    0.000000
```

With it, Ewald's sum for a point charge in this supercell gives 0.849 eV, which the images have taken off the hole's energy and is added back.

A hole in Li1's 1s shell, on a 3×3×3 mesh. The settings with the hole are below, and then the last cycles without it and with it.

```
ENCUT = 450
LREAL = Auto
NBANDS = 72
ISMEAR = 0
SIGMA = 0.03
METAGGA = R2SCAN
ICORELEVEL = 2
CLNT = 1
CLN = 1
CLL = 0
CLZ = 1
NELECT = 128.0

       N       E                     dE             d eps       ncg     rms          rms(c)
DAV:   4    -0.200119726533E+03   -0.85984E-04   -0.28708E-04   640   0.101E-01    0.328E-02
DAV:   5    -0.200119749730E+03   -0.23196E-04   -0.43705E-05   384   0.289E-02
   1 F= -.20011975E+03 E0= -.20011975E+03  d E =-.965420E-21
the core state eigenenergies are
   1-  1s    -46.9861

       N       E                     dE             d eps       ncg     rms          rms(c)
DAV:  11    -0.193697114107E+03   -0.15751E-04   -0.13893E-03   632   0.127E-01    0.802E-02
DAV:  12    -0.193697117642E+03   -0.35353E-05   -0.22822E-04   608   0.634E-02
   1 F= -.19369712E+03 E0= -.19369712E+03  d E =-.183822E-19
```

VASP's list of core levels for the supercell without the hole has it at -46.9861 eV. So the hole adds (-193.697) − (-200.120) + (-46.986) + 0.849 = -39.715 eV to the level's depth.

A hole in Cl1's 2p shell, on a 3×3×3 mesh. The settings with the hole are below, and then the last cycles without it and with it.

```
ENCUT = 450
LREAL = Auto
NBANDS = 72
ISMEAR = 0
SIGMA = 0.03
METAGGA = R2SCAN
ICORELEVEL = 2
CLNT = 2
CLN = 2
CLL = 1
CLZ = 1
NELECT = 128.0

       N       E                     dE             d eps       ncg     rms          rms(c)
DAV:   4    -0.200130842188E+03   -0.11012E-03   -0.30477E-04   640   0.104E-01    0.334E-02
DAV:   5    -0.200130862290E+03   -0.20102E-04   -0.65606E-05   384   0.338E-02
   1 F= -.20013086E+03 E0= -.20013086E+03  d E =-.838468E-21
the core state eigenenergies are
  17-  1s  -2775.3541  2s   -253.4328  2p   -192.3181

       N       E                     dE             d eps       ncg     rms          rms(c)
DAV:  10    -0.288286154383E+03   -0.10533E-03   -0.14702E-03   640   0.118E-01    0.138E-01
DAV:  11    -0.288286181491E+03   -0.27108E-04   -0.10019E-04   472   0.371E-02
   1 F= -.28828618E+03 E0= -.28828618E+03  d E =-.219267E-20
```

VASP's list of core levels for the supercell without the hole has it at -192.3181 eV. So the hole adds (-288.286) − (-200.131) + (-192.318) + 0.849 = -279.625 eV to the level's depth.

| Site | Depth (eV) | Hole taken from | What it adds (eV) | Sum (eV) |
| --- | --- | --- | --- | --- |
| Li1 | 47.170 | Li1 | -39.715 | 7.455 |
| Cl1 | 192.562 | Cl1 | -279.625 | -87.063 |

### LaCl3, a competing phase

Within 0.02 Å its space group is P63/m, and its cell of 8 atoms has these vectors in Å, which fix x, y and z: a₁ = (0.0000, 0.0000, 4.3664); a₂ = (7.4641, 0.0000, 0.0000); a₃ = (-3.7320, 6.4641, 0.0000). Each atom's number in VASP's tables for this cell (a supercell has its own), its site and its fractional coordinates are:

```
  1 Cl1   0.25000 0.61383 0.91419
  2 Cl1   0.75000 0.91419 0.30037
  3 Cl1   0.75000 0.38618 0.08581
  4 Cl1   0.25000 0.08581 0.69963
  5 Cl1   0.25000 0.30037 0.38618
  6 Cl1   0.75000 0.69963 0.61383
  7 La1   0.25000 0.66667 0.33333
  8 La1   0.75000 0.33333 0.66667
```

| Site | Atoms in the cell | Neighbours (within 1.2 times either atom's nearest, as they are or scaled by covalent radii, with no atom but hydrogen between; a cation among anions lists only those) |
| --- | --- | --- |
| Cl1 | 6 | 3 La at 2.95 Å; 8 Cl at 3.39–3.43 Å |
| La1 | 2 | 9 Cl at 2.95 Å |

The ground state in r²SCAN, on a 5×4×4 mesh, where the highest filled level is at 1.9500 and the lowest empty one at 6.3734 eV. Its core levels, by atom, are:

```
       N       E                     dE             d eps       ncg     rms          rms(c)
DAV:  10    -0.117498088579E+03   -0.45300E-06   -0.21564E-06   848   0.228E-02
   1 F= -.11749809E+03 E0= -.11749809E+03  d E =-.204548E-13

the core state eigenenergies are
   1-  1s  -2773.9503  2s   -252.0213  2p   -190.9075
   2-  1s  -2773.9502  2s   -252.0213  2p   -190.9074
   3-  1s  -2773.9502  2s   -252.0212  2p   -190.9074
   4-  1s  -2773.9502  2s   -252.0213  2p   -190.9075
   5-  1s  -2773.9501  2s   -252.0212  2p   -190.9074
   6-  1s  -2773.9503  2s   -252.0214  2p   -190.9075
   7-  1s -38871.6513  2s  -6210.2555  2p  -5571.9897  3s  -1333.3841  3p  -1128.4097
       3d   -834.3755  4s   -267.3215  4p   -200.0303  4d   -102.1697
   8-  1s -38871.6513  2s  -6210.2555  2p  -5571.9897  3s  -1333.3841  3p  -1128.4097
       3d   -834.3755  4s   -267.3215  4p   -200.0303  4d   -102.1697
```

The ground state in LAK, on a 5×4×4 mesh, where the highest filled level is at 1.9454 and the lowest empty one at 6.6893 eV. Its core levels, by atom, are:

```
       N       E                     dE             d eps       ncg     rms          rms(c)
DAV:  11     0.531422588494E+02   -0.12198E-05   -0.19681E-06   872   0.369E-02
   1 F= 0.53142259E+02 E0= 0.53142259E+02  d E =-.141094E-17

the core state eigenenergies are
   1-  1s  -2778.7059  2s   -254.6240  2p   -193.3604
   2-  1s  -2778.7058  2s   -254.6239  2p   -193.3603
   3-  1s  -2778.7058  2s   -254.6239  2p   -193.3603
   4-  1s  -2778.7059  2s   -254.6239  2p   -193.3604
   5-  1s  -2778.7058  2s   -254.6238  2p   -193.3603
   6-  1s  -2778.7059  2s   -254.6240  2p   -193.3604
   7-  1s -38898.3623  2s  -6225.6394  2p  -5588.6042  3s  -1339.5950  3p  -1134.8705
       3d   -841.8090  4s   -270.7256  4p   -203.3156  4d   -105.0045
   8-  1s -38898.3623  2s  -6225.6394  2p  -5588.6042  3s  -1339.5950  3p  -1134.8705
       3d   -841.8090  4s   -270.7256  4p   -203.3156  4d   -105.0045
```

A level's depth is the highest filled level less its own energy:

| Site | Shell | Depth in r²SCAN (eV) | Depth in LAK (eV) |
| --- | --- | --- | --- |
| Cl1 | 2p | 192.857 | 195.306 |
| La1 | 3d | 836.326 | 843.754 |

Its holes are made in a supercell of 48 atoms, in which a hole's images lie at least 11.5 Å away. The electron leaves the cell, whose charge a uniform background cancels.

The charge's images are screened by the electrons' permittivity, which r²SCAN gives, for independent particles and at zero frequency, as:

```
  frequency dependent      REAL DIELECTRIC FUNCTION (independent particle, no local field effects) density-density
     E(ev)        X           Y           Z          XY          YZ          ZX
  --------------------------------------------------------------------------------------------------------------
    0.000000    3.809891    3.809891    3.975868    0.000943   -0.000000    0.000000
```

With it, Ewald's sum for a point charge in this supercell gives 0.495 eV, which the images have taken off the hole's energy and is added back.

A hole in Cl1's 2p shell, on a 2×2×2 mesh. The settings with the hole are below, and then the last cycles without it and with it.

```
ENCUT = 450
LREAL = Auto
NBANDS = 200
ISMEAR = 0
SIGMA = 0.03
METAGGA = R2SCAN
ICORELEVEL = 2
CLNT = 1
CLN = 2
CLL = 1
CLZ = 1
NELECT = 384.0

       N       E                     dE             d eps       ncg     rms          rms(c)
DAV:   9    -0.708005643747E+03    0.53116E-04   -0.15606E-03  5368   0.118E-01    0.384E-02
DAV:  10    -0.708005674269E+03   -0.30522E-04   -0.66052E-05  1824   0.422E-02
   1 F= -.70800567E+03 E0= -.70800567E+03  d E =-.404596E-18
the core state eigenenergies are
   1-  1s  -2773.9818  2s   -252.0546  2p   -190.9406

       N       E                     dE             d eps       ncg     rms          rms(c)
DAV:  13    -0.797706632723E+03   -0.20350E-03   -0.18518E-03  4808   0.120E-01    0.124E-01
DAV:  14    -0.797706625437E+03    0.72860E-05   -0.12322E-04  1992   0.534E-02
   1 F= -.79770663E+03 E0= -.79770663E+03  d E =-.262277E-15
```

VASP's list of core levels for the supercell without the hole has it at -190.9406 eV. So the hole adds (-797.707) − (-708.006) + (-190.941) + 0.495 = -280.146 eV to the level's depth.

A hole in La1's 3d shell, on a 2×2×2 mesh. The settings with the hole are below, and then the last cycles without it and with it.

```
ENCUT = 450
LREAL = Auto
NBANDS = 200
ISMEAR = 0
SIGMA = 0.03
METAGGA = R2SCAN
ICORELEVEL = 2
CLNT = 2
CLN = 3
CLL = 2
CLZ = 1
NELECT = 384.0

       N       E                     dE             d eps       ncg     rms          rms(c)
DAV:  10    -0.707753556316E+03   -0.98419E-04   -0.10894E-03  1560   0.123E-01    0.510E-02
DAV:  11    -0.707753580989E+03   -0.24673E-04   -0.26471E-04  1096   0.946E-02
   1 F= -.70775358E+03 E0= -.70775358E+03  d E =-.368790E-17
the core state eigenenergies are
  37-  1s -38871.6653  2s  -6210.2692  2p  -5572.0034  3s  -1333.3973  3p  -1128.4230
       3d   -834.3888  4s   -267.3346  4p   -200.0435  4d   -102.1828

       N       E                     dE             d eps       ncg     rms          rms(c)
DAV:  30    -0.763608975100E+03    0.26618E-03   -0.72850E-04  2152   0.111E-01    0.166E+00
DAV:  31    -0.763608982008E+03   -0.69079E-05   -0.15368E-04  1168   0.226E-01
   1 F= -.76360898E+03 E0= -.76360898E+03  d E =-.952627E-05
```

VASP's list of core levels for the supercell without the hole has it at -834.3888 eV. So the hole adds (-763.609) − (-707.754) + (-834.389) + 0.495 = -889.749 eV to the level's depth.

| Site | Depth (eV) | Hole taken from | What it adds (eV) | Sum (eV) |
| --- | --- | --- | --- | --- |
| Cl1 | 192.857 | Cl1 | -280.146 | -87.289 |
| La1 | 836.326 | La1 | -889.749 | -53.423 |

### Shifts

The mean of Li's sums in LiLa3GeSe7, weighted by atoms, is 8.330 eV. So Li1's line lies at 9.595 − (8.330) = +1.27 eV from it. The column without the hole is the same difference of the depths alone, and the error bar is how much that changes in LAK.

| Element | Reference | Mean of its sums (eV) |
| --- | --- | --- |
| Li | LiLa3GeSe7 | 8.330 |
| Cl | LiCl | -87.063 |
| Ge | GeSe2 | -11.928 |
| Se | GeSe2 | -45.808 |
| Y | LaY3Se6 | -144.243 |

| Line | Phase | Site | Atoms | Reference | Shift (eV) | That shell's level, without the hole (eV) | Own hole |
| --- | --- | --- | --- | --- | --- | --- | --- |
| Li 1s | F1-1 | Li1 | 1 | LiLa3GeSe7 | +1.27 ± 0.16 | +0.27 | yes |
| Li 1s | F1-1 | Li2 | 1 | LiLa3GeSe7 | +0.54 ± 0.10 | -0.06 | yes |
| Li 1s | F1-1 | Li3 | 1 | LiLa3GeSe7 | +0.34 ± 0.05 | +0.12 | yes |
| Li 1s | F1-1 | Li4 | 1 | LiLa3GeSe7 | +1.24 ± 0.16 | +0.24 | no |
| Li 1s | LiCl | Li1 | 1 | LiLa3GeSe7 | -0.87 ± 0.19 | -2.03 | yes |
| Cl 2p | F1-1 | Cl1 | 1 | LiCl | +1.11 ± 0.11 | +1.35 | yes |
| Cl 2p | F1-1 | Cl2 | 1 | LiCl | +1.65 ± 0.10 | +2.06 | yes |
| Cl 2p | F1-1 | Cl3 | 1 | LiCl | +1.40 ± 0.09 | +1.93 | yes |
| Cl 2p | F1-1 | Cl4 | 1 | LiCl | +1.41 ± 0.09 | +1.93 | no |
| Cl 2p | LaCl3 | Cl1 | 6 | LiCl | -0.23 ± 0.01 | +0.30 | yes |
| Ge 3d | F1-1 | Ge1 | 1 | GeSe2 | +0.27 ± 0.02 | +0.22 | no |
| Ge 3d | F1-1 | Ge2 | 1 | GeSe2 | +0.28 ± 0.02 | +0.23 | yes |
| Ge 3d | F1-1 | Ge3 | 1 | GeSe2 | +0.24 ± 0.01 | +0.17 | no |
| Ge 3d | F1-1 | Ge4 | 1 | GeSe2 | +0.24 ± 0.01 | +0.17 | no |
| Ge 3d | F1-1 | Ge5 | 1 | GeSe2 | +0.31 ± 0.01 | +0.24 | no |
| Ge 3d | F1-1 | Ge6 | 1 | GeSe2 | +0.23 ± 0.01 | +0.16 | no |
| Ge 3d | F1-1 | Ge7 | 1 | GeSe2 | +0.30 ± 0.02 | +0.23 | no |
| Ge 3d | F1-1 | Ge8 | 1 | GeSe2 | +0.30 ± 0.02 | +0.23 | no |
| Ge 3d | F1-1 | Ge9 | 1 | GeSe2 | +0.28 ± 0.01 | +0.21 | no |
| Ge 3d | F1-1 | Ge10 | 1 | GeSe2 | +0.28 ± 0.01 | +0.21 | yes |
| Ge 3d | F1-1 | Ge11 | 1 | GeSe2 | +0.23 ± 0.01 | +0.17 | no |
| Ge 3d | F1-1 | Ge12 | 1 | GeSe2 | +0.31 ± 0.01 | +0.24 | no |
| Ge 3d | LiLa3GeSe7 | Ge1 | 2 | GeSe2 | +0.09 ± 0.02 | +0.10 | yes |
| Se 3d | F1-1 | Se1 | 1 | GeSe2 | +0.34 ± 0.01 | +0.34 | no |
| Se 3d | F1-1 | Se2 | 1 | GeSe2 | +0.13 ± 0.02 | +0.16 | yes |
| Se 3d | F1-1 | Se3 | 1 | GeSe2 | +0.27 ± <0.01 | +0.33 | no |
| Se 3d | F1-1 | Se4 | 1 | GeSe2 | +0.27 ± <0.01 | +0.34 | no |
| Se 3d | F1-1 | Se5 | 1 | GeSe2 | +0.38 ± <0.01 | +0.43 | yes |
| Se 3d | F1-1 | Se6 | 1 | GeSe2 | +0.28 ± 0.01 | +0.34 | yes |
| Se 3d | F1-1 | Se7 | 1 | GeSe2 | +0.05 ± 0.01 | -0.12 | no |
| Se 3d | F1-1 | Se8 | 1 | GeSe2 | +0.04 ± 0.01 | -0.13 | yes |
| Se 3d | F1-1 | Se9 | 1 | GeSe2 | -0.31 ± 0.01 | -0.50 | no |
| Se 3d | F1-1 | Se10 | 1 | GeSe2 | -0.40 ± 0.01 | -0.58 | no |
| Se 3d | F1-1 | Se11 | 1 | GeSe2 | -0.39 ± 0.01 | -0.59 | no |
| Se 3d | F1-1 | Se12 | 1 | GeSe2 | -0.40 ± 0.01 | -0.60 | no |
| Se 3d | F1-1 | Se13 | 1 | GeSe2 | -0.28 ± <0.01 | -0.49 | no |
| Se 3d | F1-1 | Se14 | 1 | GeSe2 | -0.28 ± <0.01 | -0.49 | no |
| Se 3d | F1-1 | Se15 | 1 | GeSe2 | -0.26 ± <0.01 | -0.47 | no |
| Se 3d | F1-1 | Se16 | 1 | GeSe2 | -0.23 ± 0.01 | -0.44 | no |
| Se 3d | F1-1 | Se17 | 1 | GeSe2 | -0.48 ± 0.03 | -0.69 | yes |
| Se 3d | F1-1 | Se18 | 1 | GeSe2 | -0.48 ± 0.03 | -0.68 | no |
| Se 3d | F1-1 | Se19 | 1 | GeSe2 | +0.34 ± 0.01 | +0.34 | no |
| Se 3d | F1-1 | Se20 | 1 | GeSe2 | +0.28 ± <0.01 | +0.33 | no |
| Se 3d | F1-1 | Se21 | 1 | GeSe2 | +0.27 ± 0.01 | +0.28 | yes |
| Se 3d | F1-1 | Se22 | 1 | GeSe2 | +0.27 ± <0.01 | +0.34 | no |
| Se 3d | F1-1 | Se23 | 1 | GeSe2 | +0.38 ± <0.01 | +0.43 | no |
| Se 3d | F1-1 | Se24 | 1 | GeSe2 | +0.36 ± 0.01 | +0.36 | no |
| Se 3d | F1-1 | Se25 | 1 | GeSe2 | -0.14 ± 0.01 | -0.35 | no |
| Se 3d | F1-1 | Se26 | 1 | GeSe2 | -0.14 ± 0.01 | -0.35 | no |
| Se 3d | F1-1 | Se27 | 1 | GeSe2 | -0.39 ± 0.01 | -0.58 | no |
| Se 3d | F1-1 | Se28 | 1 | GeSe2 | -0.31 ± 0.01 | -0.50 | yes |
| Se 3d | F1-1 | Se29 | 1 | GeSe2 | -0.34 ± <0.01 | -0.53 | no |
| Se 3d | F1-1 | Se30 | 1 | GeSe2 | -0.34 ± <0.01 | -0.53 | no |
| Se 3d | F1-1 | Se31 | 1 | GeSe2 | -0.19 ± 0.01 | -0.40 | yes |
| Se 3d | F1-1 | Se32 | 1 | GeSe2 | -0.19 ± 0.01 | -0.40 | no |
| Se 3d | F1-1 | Se33 | 1 | GeSe2 | -0.23 ± 0.01 | -0.44 | no |
| Se 3d | F1-1 | Se34 | 1 | GeSe2 | -0.26 ± <0.01 | -0.47 | no |
| Se 3d | F1-1 | Se35 | 1 | GeSe2 | -0.31 ± 0.02 | -0.50 | no |
| Se 3d | F1-1 | Se36 | 1 | GeSe2 | -0.31 ± 0.02 | -0.50 | no |
| Se 3d | LaY3Se6 | Se1 | 2 | GeSe2 | -0.64 ± 0.05 | -0.87 | yes |
| Se 3d | LaY3Se6 | Se2 | 2 | GeSe2 | -0.19 ± 0.06 | -0.40 | yes |
| Se 3d | LaY3Se6 | Se3 | 2 | GeSe2 | -0.29 ± 0.04 | -0.59 | yes |
| Se 3d | LaY3Se6 | Se4 | 2 | GeSe2 | -0.29 ± 0.06 | -0.49 | no |
| Se 3d | LaY3Se6 | Se5 | 2 | GeSe2 | -0.55 ± 0.06 | -0.68 | yes |
| Se 3d | LaY3Se6 | Se6 | 2 | GeSe2 | -0.55 ± 0.06 | -0.78 | no |
| Se 3d | LiLa3GeSe7 | Se1 | 2 | GeSe2 | -0.12 ± 0.04 | -0.22 | yes |
| Se 3d | LiLa3GeSe7 | Se2 | 6 | GeSe2 | -0.80 ± 0.08 | -0.92 | yes |
| Se 3d | LiLa3GeSe7 | Se3 | 6 | GeSe2 | -0.19 ± 0.05 | -0.29 | no |
| Y 3d | F1-1 | Y1 | 1 | LaY3Se6 | -0.16 ± 0.03 | -0.10 | no |
| Y 3d | F1-1 | Y2 | 1 | LaY3Se6 | -0.21 ± 0.04 | -0.15 | no |
| Y 3d | F1-1 | Y3 | 1 | LaY3Se6 | -0.16 ± 0.03 | -0.10 | no |
| Y 3d | F1-1 | Y4 | 1 | LaY3Se6 | -0.20 ± 0.03 | -0.14 | yes |
| Y 3d | LaY3Se6 | Y1 | 2 | LaY3Se6 | +0.10 ± 0.02 | +0.06 | yes |
| Y 3d | LaY3Se6 | Y2 | 2 | LaY3Se6 | -0.05 ± 0.01 | +0.01 | yes |
| Y 3d | LaY3Se6 | Y3 | 2 | LaY3Se6 | -0.04 ± 0.01 | -0.07 | yes |

The spacing of two elements' lines needs no valence top, and no correction for images while both holes stay compact, so its change from a competing phase is the surer mark. Its error bar is how much the same change, taken from the depths alone, differs in LAK.

| Lines | Phase | Competing phase | Difference of the mean sums (eV) | The same in the competing phase (eV) | Change (eV) |
| --- | --- | --- | --- | --- | --- |
| Cl 2p − Li 1s | F1-1 | LiCl | -94.850 | -94.518 | -0.33 ± 0.03 |
| Ge 3d − Li 1s | F1-1 | LiLa3GeSe7 | -20.833 | -20.172 | -0.66 ± 0.12 |
| Se 3d − Li 1s | F1-1 | LiLa3GeSe7 | -55.070 | -54.578 | -0.49 ± 0.17 |
| Se 3d − Ge 3d | F1-1 | GeSe2 | -34.237 | -33.880 | -0.36 ± 0.01 |
| Se 3d − Ge 3d | F1-1 | LiLa3GeSe7 | -34.237 | -34.406 | +0.17 ± 0.05 |
| Y 3d − Se 3d | F1-1 | LaY3Se6 | -98.534 | -98.017 | -0.52 ± 0.02 |

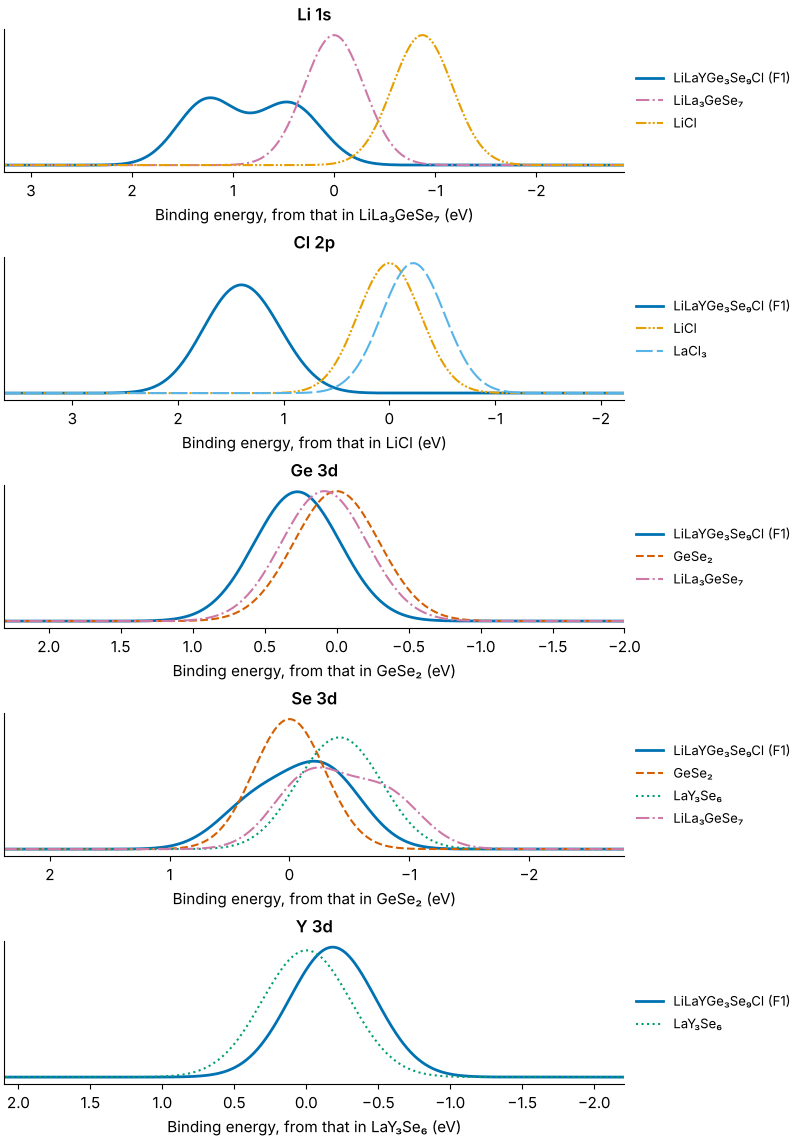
The core-level photoemission lines of LiLaYGe3Se9Cl (F1) and of its competing phases, with a core hole, in r²SCAN. Each crystal's energies are counted from its own valence top, or Fermi level if it has no gap, so unless both are metals, an offset between two crystals' lines includes the difference between those zeros. Each panel's zero is the mean line of the phase that its axis names. Lines are drawn 0.7 eV wide, without spin–orbit partners or satellites.

Each is the whole time from the start to the converged result. Like runs can differ several times over from one machine to another.

```
```

## Valence photoemission of LiLaYGe3Se9Cl, polymorph F1

An X-ray ejects a valence electron from close to a nucleus, where its orbital is much as in the free atom. So the spectrum is the density of filled states, with each element's s, p, d and f parts weighted by that atomic shell's cross-section: I(E) = Σ (σ/s) × D(E), with s the share that is explained below. The weights fall at different rates as the photons harden, so two photon energies tell the orbitals apart.

The states are from r²SCAN, at a cutoff of 500 eV, on the structure that r²SCAN+rVV10 relaxed, and are repeated in LAK, a meta-GGA of another design, for an error bar. Their energies are Kohn–Sham levels, which put localised bands at too small a binding energy. Spin–orbit splitting, satellites, lifetimes and the angle of emission are left out. Spectra are broadened to 0.6 eV at half height.

A cross-section is for a whole electron, while D(E) counts only the part of each state that lies inside the atoms' spheres. So each cross-section is divided by the share of the free atom's orbital that lies inside the same sphere. That is rough where the share is small, as for a cation's empty outer shells.

Nothing bound by more than 34 eV is shown.

Ordering of polymorph F1: F1-1, P1, 64 atoms, standing for orderings with 84% of the polymorph's weight at 300 K. Within 0.1 Å F1-1 has the symmetry Pm, so small splittings between sites which that makes alike may be left over from the relaxation.

For reference, GeSe2, LaY3Se6, LiLa3GeSe7, LiCl and LaCl3 are relaxed in the same way and put through the same calculation. They made up the lowest mixture of competing phases at 0 K in the learned potential of the structure search. DFT may favour another mixture, so a sample that split could hold other phases, with other spectra.

The cross-sections are calculated for free atoms in their ground configurations, in the Hartree–Fock–Slater model, without relativity. For each electron of a shell l they are σ = (4π²αω/3)[l R(l − 1)² + (l + 1) R(l + 1)²]/(2l + 1), with R the radial dipole integral to the continuum. Each orbital is given the cross-section of the element's outermost shell of that kind. Where the filled s or p shell beneath is in the valence too, states within 6 eV of that deep band's peak are given the deep shell's cross-section instead. A d or f part with no such shell in the valence is mostly the neighbours' tails, and gets no weight.

| Shell | Level in the free atom (eV) | Barns per electron at 1.5 keV | Barns per electron at 6 keV | Radius set for the sphere (Å) | Share inside it |
| --- | --- | --- | --- | --- | --- |
| Li 2p | -3.5 | 0.0302 | 0.0000921 | 1.28 | 0.132 |
| Cl 3s | -24.7 | 1230 | 44.4 | 1.1 | 0.851 |
| Cl 3p | -12.3 | 378 | 3.89 | 1.1 | 0.719 |
| Ge 4s | -14.4 | 744 | 42.5 | 1.2 | 0.66 |
| Ge 4p | -6.4 | 382 | 9.03 | 1.2 | 0.387 |
| Ge 3d | -39.4 | 1880 | 9.91 | 1.2 | 0.997 |
| Se 4s | -20.4 | 1070 | 63.6 | 1.2 | 0.805 |
| Se 4p | -9.6 | 695 | 18 | 1.2 | 0.602 |
| Y 5p | -3.1 | 89.2 | 2.83 | 1.45 | 0.0513 |
| Y 4p | -32.6 | 2000 | 63.6 | 1.45 | 0.981 |
| Y 4d | -5.6 | 428 | 3.37 | 1.45 | 0.743 |
| La 6s | -4.9 | 174 | 12.1 | 1.45 | 0.0986 |
| La 5s | -40.6 | 1670 | 116 | 1.45 | 0.973 |
| La 6p | -2.9 | 84.7 | 4.27 | 1.45 | 0.0311 |
| La 5p | -26.4 | 1570 | 79.1 | 1.45 | 0.934 |
| La 5d | -6.2 | 723 | 12.9 | 1.45 | 0.64 |
| La 4f | -15.7 | 967 | 3.35 | 1.45 | 0.992 |
| Y 5s | -5.5 | 206 | 13 | 1.45 | 0.189 |
| Li 2s | -5.5 | 10.7 | 0.123 | 1.28 | 0.203 |

### LiLaYGe3Se9Cl, polymorph F1, ordering F1-1

In r²SCAN, on a 3×3×2 mesh, the highest filled level is at 0.9953 eV. The settings and the last cycles are below, and then, as a sample of VASP's projections, those of the highest filled band at the first k-point. The atoms are 4 Li, 4 Cl, 12 Ge, 36 Se, 4 Y, 4 La, in that order.

```
ENCUT = 500
ISMEAR = 0
SIGMA = 0.03
METAGGA = R2SCAN
LORBIT = 1
RWIGS = 1.28 1.1 1.2 1.2 1.45 1.45

       N       E                     dE             d eps       ncg     rms          rms(c)
DAV:  14    -0.992061148394E+03   -0.13223E-03   -0.15745E-04  5728   0.648E-02    0.146E-02
DAV:  15    -0.992061153389E+03   -0.49946E-05   -0.37719E-05  4960   0.793E-02
   1 F= -.99206115E+03 E0= -.99206115E+03  d E =-.353487E-11

band   256 # energy    0.98754206 # occ.  2.00000000
ion      s     py     pz     px    dxy    dyz    dz2    dxz  x2-y2  fy3x2   fxyz   fyz2    fz3   fxz2   fzx2    fx3    tot
    1  0.000  0.000  0.000  0.000  0.000  0.000  0.000  0.000  0.000  0.000  0.000  0.000  0.000  0.000  0.000  0.000  0.000
    2  0.000  0.000  0.000  0.000  0.000  0.000  0.000  0.000  0.000  0.000  0.000  0.000  0.000  0.000  0.000  0.000  0.001
    3  0.000  0.000  0.002  0.000  0.000  0.000  0.000  0.000  0.000  0.000  0.000  0.000  0.000  0.000  0.000  0.000  0.002
    4  0.000  0.000  0.000  0.000  0.000  0.000  0.000  0.000  0.000  0.000  0.000  0.000  0.000  0.000  0.000  0.000  0.000
    5  0.000  0.000  0.000  0.000  0.000  0.000  0.000  0.000  0.000  0.000  0.000  0.000  0.000  0.000  0.000  0.000  0.000
    6  0.000  0.000  0.000  0.000  0.000  0.000  0.000  0.000  0.000  0.000  0.000  0.000  0.000  0.000  0.000  0.000  0.000
    7  0.000  0.001  0.000  0.000  0.000  0.000  0.000  0.000  0.000  0.000  0.000  0.000  0.000  0.000  0.000  0.000  0.001
    8  0.000  0.001  0.000  0.000  0.000  0.000  0.000  0.000  0.000  0.000  0.000  0.000  0.000  0.000  0.000  0.000  0.001
    9  0.000  0.000  0.000  0.000  0.000  0.001  0.000  0.001  0.000  0.000  0.000  0.000  0.000  0.000  0.000  0.000  0.002
   10  0.000  0.000  0.000  0.000  0.000  0.001  0.000  0.001  0.000  0.000  0.000  0.000  0.000  0.000  0.000  0.000  0.002
   11  0.000  0.000  0.000  0.000  0.000  0.000  0.000  0.001  0.000  0.000  0.000  0.000  0.000  0.000  0.000  0.000  0.002
   12  0.000  0.000  0.000  0.000  0.000  0.000  0.000  0.001  0.000  0.000  0.000  0.000  0.000  0.000  0.000  0.000  0.002
   13  0.000  0.000  0.000  0.000  0.000  0.000  0.000  0.000  0.000  0.000  0.000  0.000  0.000  0.000  0.000  0.000  0.001
   14  0.000  0.000  0.000  0.000  0.000  0.000  0.000  0.000  0.000  0.000  0.000  0.000  0.000  0.000  0.000  0.000  0.000
   15  0.000  0.000  0.000  0.000  0.000  0.000  0.000  0.001  0.000  0.000  0.000  0.000  0.000  0.000  0.000  0.000  0.001
   16  0.000  0.000  0.000  0.000  0.000  0.000  0.000  0.001  0.000  0.000  0.000  0.000  0.000  0.000  0.000  0.000  0.001
   17  0.000  0.000  0.000  0.000  0.000  0.000  0.000  0.000  0.000  0.000  0.000  0.000  0.000  0.000  0.000  0.000  0.001
   18  0.000  0.000  0.000  0.000  0.000  0.000  0.000  0.000  0.000  0.000  0.000  0.000  0.000  0.000  0.000  0.000  0.001
   19  0.000  0.000  0.000  0.000  0.000  0.000  0.000  0.000  0.000  0.000  0.000  0.000  0.000  0.000  0.000  0.000  0.000
   20  0.000  0.000  0.000  0.000  0.000  0.000  0.000  0.000  0.000  0.000  0.000  0.000  0.000  0.000  0.000  0.000  0.001
   21  0.000  0.000  0.005  0.000  0.000  0.000  0.000  0.000  0.000  0.000  0.000  0.000  0.000  0.000  0.000  0.000  0.006
   22  0.000  0.000  0.009  0.000  0.000  0.000  0.000  0.000  0.000  0.000  0.000  0.000  0.000  0.000  0.000  0.000  0.009
   23  0.000  0.000  0.004  0.000  0.000  0.000  0.000  0.000  0.000  0.000  0.000  0.000  0.000  0.000  0.000  0.000  0.005
   24  0.000  0.000  0.004  0.000  0.000  0.000  0.000  0.000  0.000  0.000  0.000  0.000  0.000  0.000  0.000  0.000  0.004
   25  0.000  0.000  0.008  0.000  0.000  0.000  0.000  0.000  0.000  0.000  0.000  0.000  0.000  0.000  0.000  0.000  0.008
   26  0.000  0.000  0.006  0.000  0.000  0.000  0.000  0.000  0.000  0.000  0.000  0.000  0.000  0.000  0.000  0.000  0.006
   27  0.000  0.000  0.000  0.000  0.000  0.000  0.000  0.000  0.000  0.000  0.000  0.000  0.000  0.000  0.000  0.000  0.001
   28  0.000  0.000  0.000  0.000  0.000  0.000  0.000  0.000  0.000  0.000  0.000  0.000  0.000  0.000  0.000  0.000  0.001
   29  0.000  0.002  0.057  0.000  0.000  0.000  0.000  0.000  0.000  0.000  0.000  0.000  0.000  0.000  0.000  0.000  0.060
   30  0.000  0.000  0.051  0.000  0.000  0.000  0.000  0.000  0.000  0.000  0.000  0.000  0.000  0.000  0.000  0.000  0.052
   31  0.000  0.000  0.011  0.002  0.000  0.000  0.000  0.000  0.000  0.000  0.000  0.000  0.000  0.000  0.000  0.000  0.014
   32  0.000  0.000  0.011  0.002  0.000  0.000  0.000  0.000  0.000  0.000  0.000  0.000  0.000  0.000  0.000  0.000  0.014
   33  0.000  0.000  0.002  0.000  0.000  0.000  0.000  0.000  0.000  0.000  0.000  0.000  0.000  0.000  0.000  0.000  0.002
   34  0.000  0.000  0.002  0.000  0.000  0.000  0.000  0.000  0.000  0.000  0.000  0.000  0.000  0.000  0.000  0.000  0.002
   35  0.000  0.000  0.001  0.000  0.000  0.000  0.000  0.000  0.000  0.000  0.000  0.000  0.000  0.000  0.000  0.000  0.001
   36  0.000  0.000  0.001  0.000  0.000  0.000  0.000  0.000  0.000  0.000  0.000  0.000  0.000  0.000  0.000  0.000  0.001
   37  0.000  0.001  0.052  0.000  0.000  0.000  0.000  0.000  0.000  0.000  0.000  0.000  0.000  0.000  0.000  0.000  0.053
   38  0.000  0.001  0.052  0.000  0.000  0.000  0.000  0.000  0.000  0.000  0.000  0.000  0.000  0.000  0.000  0.000  0.053
   39  0.000  0.000  0.005  0.000  0.000  0.000  0.000  0.000  0.000  0.000  0.000  0.000  0.000  0.000  0.000  0.000  0.006
   40  0.000  0.000  0.009  0.000  0.000  0.000  0.000  0.000  0.000  0.000  0.000  0.000  0.000  0.000  0.000  0.000  0.009
   41  0.000  0.000  0.002  0.000  0.000  0.000  0.000  0.000  0.000  0.000  0.000  0.000  0.000  0.000  0.000  0.000  0.003
   42  0.000  0.000  0.004  0.000  0.000  0.000  0.000  0.000  0.000  0.000  0.000  0.000  0.000  0.000  0.000  0.000  0.004
   43  0.000  0.000  0.008  0.000  0.000  0.000  0.000  0.000  0.000  0.000  0.000  0.000  0.000  0.000  0.000  0.000  0.008
   44  0.000  0.000  0.005  0.000  0.000  0.000  0.000  0.000  0.000  0.000  0.000  0.000  0.000  0.000  0.000  0.000  0.005
   45  0.000  0.000  0.001  0.000  0.000  0.000  0.000  0.000  0.000  0.000  0.000  0.000  0.000  0.000  0.000  0.000  0.001
   46  0.000  0.000  0.001  0.000  0.000  0.000  0.000  0.000  0.000  0.000  0.000  0.000  0.000  0.000  0.000  0.000  0.001
   47  0.000  0.000  0.051  0.000  0.000  0.000  0.000  0.000  0.000  0.000  0.000  0.000  0.000  0.000  0.000  0.000  0.051
   48  0.000  0.002  0.057  0.000  0.000  0.000  0.000  0.000  0.000  0.000  0.000  0.000  0.000  0.000  0.000  0.000  0.060
   49  0.000  0.000  0.016  0.000  0.000  0.000  0.000  0.000  0.000  0.000  0.000  0.000  0.000  0.000  0.000  0.000  0.016
   50  0.000  0.000  0.016  0.000  0.000  0.000  0.000  0.000  0.000  0.000  0.000  0.000  0.000  0.000  0.000  0.000  0.016
   51  0.000  0.000  0.002  0.000  0.000  0.000  0.000  0.000  0.000  0.000  0.000  0.000  0.000  0.000  0.000  0.000  0.002
   52  0.000  0.000  0.002  0.000  0.000  0.000  0.000  0.000  0.000  0.000  0.000  0.000  0.000  0.000  0.000  0.000  0.002
   53  0.000  0.000  0.001  0.000  0.000  0.000  0.000  0.000  0.000  0.000  0.000  0.000  0.000  0.000  0.000  0.000  0.001
   54  0.000  0.000  0.001  0.000  0.000  0.000  0.000  0.000  0.000  0.000  0.000  0.000  0.000  0.000  0.000  0.000  0.001
   55  0.000  0.000  0.031  0.000  0.000  0.000  0.000  0.000  0.000  0.000  0.000  0.000  0.000  0.000  0.000  0.000  0.031
   56  0.000  0.000  0.031  0.000  0.000  0.000  0.000  0.000  0.000  0.000  0.000  0.000  0.000  0.000  0.000  0.000  0.031
   57  0.000  0.000  0.000  0.000  0.000  0.000  0.000  0.000  0.000  0.000  0.000  0.000  0.000  0.000  0.000  0.000  0.000
   58  0.000  0.000  0.000  0.000  0.000  0.000  0.000  0.000  0.000  0.000  0.000  0.000  0.000  0.000  0.000  0.000  0.001
   59  0.000  0.000  0.000  0.000  0.000  0.000  0.000  0.000  0.000  0.000  0.000  0.000  0.000  0.000  0.000  0.000  0.000
   60  0.000  0.000  0.000  0.000  0.000  0.000  0.000  0.000  0.000  0.000  0.000  0.000  0.000  0.000  0.000  0.000  0.000
   61  0.000  0.000  0.002  0.000  0.000  0.000  0.001  0.000  0.000  0.000  0.000  0.000  0.005  0.000  0.000  0.000  0.009
   62  0.000  0.000  0.000  0.000  0.000  0.001  0.000  0.000  0.000  0.000  0.000  0.000  0.001  0.000  0.001  0.000  0.003
   63  0.000  0.000  0.002  0.000  0.000  0.000  0.001  0.000  0.000  0.000  0.000  0.000  0.005  0.000  0.001  0.000  0.009
   64  0.000  0.000  0.003  0.000  0.000  0.000  0.000  0.000  0.000  0.000  0.000  0.000  0.005  0.000  0.001  0.000  0.009
tot    0.000  0.009  0.531  0.007  0.001  0.007  0.002  0.007  0.000  0.000  0.001  0.000  0.017  0.000  0.003  0.000  0.587
```

In LAK, on a 3×3×2 mesh, the highest filled level is at 1.0917 eV. The settings and the last cycles are below, and then, as a sample of VASP's projections, those of the highest filled band at the first k-point. The atoms are 4 Li, 4 Cl, 12 Ge, 36 Se, 4 Y, 4 La, in that order.

```
ENCUT = 500
ISMEAR = 0
SIGMA = 0.03
METAGGA = LAK
LORBIT = 1
RWIGS = 1.28 1.1 1.2 1.2 1.45 1.45

       N       E                     dE             d eps       ncg     rms          rms(c)
DAV:  15     0.816969477665E+03   -0.78289E-04   -0.46051E-05  4992   0.766E-02    0.919E-03
DAV:  16     0.816969444373E+03   -0.33292E-04   -0.59964E-05  5152   0.557E-02
   1 F= 0.81696944E+03 E0= 0.81696944E+03  d E =-.111693E-35

band   256 # energy    1.08708958 # occ.  2.00000000
ion      s     py     pz     px    dxy    dyz    dz2    dxz  x2-y2  fy3x2   fxyz   fyz2    fz3   fxz2   fzx2    fx3    tot
    1  0.000  0.000  0.000  0.000  0.000  0.000  0.000  0.000  0.000  0.000  0.000  0.000  0.000  0.000  0.000  0.000  0.000
    2  0.000  0.000  0.000  0.000  0.000  0.000  0.000  0.000  0.000  0.000  0.000  0.000  0.000  0.000  0.000  0.000  0.001
    3  0.000  0.000  0.002  0.000  0.000  0.000  0.000  0.000  0.000  0.000  0.000  0.000  0.000  0.000  0.000  0.000  0.002
    4  0.000  0.000  0.000  0.000  0.000  0.000  0.000  0.000  0.000  0.000  0.000  0.000  0.000  0.000  0.000  0.000  0.000
    5  0.000  0.000  0.000  0.000  0.000  0.000  0.000  0.000  0.000  0.000  0.000  0.000  0.000  0.000  0.000  0.000  0.000
    6  0.000  0.000  0.000  0.000  0.000  0.000  0.000  0.000  0.000  0.000  0.000  0.000  0.000  0.000  0.000  0.000  0.000
    7  0.000  0.001  0.000  0.000  0.000  0.000  0.000  0.000  0.000  0.000  0.000  0.000  0.000  0.000  0.000  0.000  0.001
    8  0.000  0.001  0.000  0.000  0.000  0.000  0.000  0.000  0.000  0.000  0.000  0.000  0.000  0.000  0.000  0.000  0.001
    9  0.000  0.000  0.000  0.000  0.000  0.001  0.000  0.001  0.000  0.000  0.000  0.000  0.000  0.000  0.000  0.000  0.002
   10  0.000  0.000  0.000  0.000  0.000  0.001  0.000  0.001  0.000  0.000  0.000  0.000  0.000  0.000  0.000  0.000  0.002
   11  0.000  0.000  0.000  0.000  0.000  0.000  0.000  0.001  0.000  0.000  0.000  0.000  0.000  0.000  0.000  0.000  0.002
   12  0.000  0.000  0.000  0.000  0.000  0.000  0.000  0.001  0.000  0.000  0.000  0.000  0.000  0.000  0.000  0.000  0.002
   13  0.000  0.000  0.000  0.000  0.000  0.000  0.000  0.000  0.000  0.000  0.000  0.000  0.000  0.000  0.000  0.000  0.001
   14  0.000  0.000  0.000  0.000  0.000  0.000  0.000  0.000  0.000  0.000  0.000  0.000  0.000  0.000  0.000  0.000  0.000
   15  0.000  0.000  0.000  0.000  0.000  0.000  0.000  0.001  0.000  0.000  0.000  0.000  0.000  0.000  0.000  0.000  0.001
   16  0.000  0.000  0.000  0.000  0.000  0.000  0.000  0.001  0.000  0.000  0.000  0.000  0.000  0.000  0.000  0.000  0.001
   17  0.000  0.000  0.000  0.000  0.000  0.000  0.000  0.001  0.000  0.000  0.000  0.000  0.000  0.000  0.000  0.000  0.001
   18  0.000  0.000  0.000  0.000  0.000  0.000  0.000  0.001  0.000  0.000  0.000  0.000  0.000  0.000  0.000  0.000  0.001
   19  0.000  0.000  0.000  0.000  0.000  0.000  0.000  0.000  0.000  0.000  0.000  0.000  0.000  0.000  0.000  0.000  0.000
   20  0.000  0.000  0.000  0.000  0.000  0.000  0.000  0.000  0.000  0.000  0.000  0.000  0.000  0.000  0.000  0.000  0.001
   21  0.000  0.000  0.006  0.000  0.000  0.000  0.000  0.000  0.000  0.000  0.000  0.000  0.000  0.000  0.000  0.000  0.006
   22  0.000  0.000  0.009  0.000  0.000  0.000  0.000  0.000  0.000  0.000  0.000  0.000  0.000  0.000  0.000  0.000  0.009
   23  0.000  0.000  0.004  0.000  0.000  0.000  0.000  0.000  0.000  0.000  0.000  0.000  0.000  0.000  0.000  0.000  0.004
   24  0.000  0.000  0.004  0.000  0.000  0.000  0.000  0.000  0.000  0.000  0.000  0.000  0.000  0.000  0.000  0.000  0.004
   25  0.000  0.000  0.008  0.000  0.000  0.000  0.000  0.000  0.000  0.000  0.000  0.000  0.000  0.000  0.000  0.000  0.008
   26  0.000  0.000  0.006  0.000  0.000  0.000  0.000  0.000  0.000  0.000  0.000  0.000  0.000  0.000  0.000  0.000  0.006
   27  0.000  0.000  0.000  0.000  0.000  0.000  0.000  0.000  0.000  0.000  0.000  0.000  0.000  0.000  0.000  0.000  0.001
   28  0.000  0.000  0.000  0.000  0.000  0.000  0.000  0.000  0.000  0.000  0.000  0.000  0.000  0.000  0.000  0.000  0.001
   29  0.000  0.002  0.057  0.000  0.000  0.000  0.000  0.000  0.000  0.000  0.000  0.000  0.000  0.000  0.000  0.000  0.060
   30  0.000  0.000  0.050  0.000  0.000  0.000  0.000  0.000  0.000  0.000  0.000  0.000  0.000  0.000  0.000  0.000  0.050
   31  0.000  0.000  0.010  0.002  0.000  0.000  0.000  0.000  0.000  0.000  0.000  0.000  0.000  0.000  0.000  0.000  0.013
   32  0.000  0.000  0.010  0.002  0.000  0.000  0.000  0.000  0.000  0.000  0.000  0.000  0.000  0.000  0.000  0.000  0.013
   33  0.000  0.000  0.002  0.000  0.000  0.000  0.000  0.000  0.000  0.000  0.000  0.000  0.000  0.000  0.000  0.000  0.002
   34  0.000  0.000  0.002  0.000  0.000  0.000  0.000  0.000  0.000  0.000  0.000  0.000  0.000  0.000  0.000  0.000  0.002
   35  0.000  0.000  0.001  0.000  0.000  0.000  0.000  0.000  0.000  0.000  0.000  0.000  0.000  0.000  0.000  0.000  0.001
   36  0.000  0.000  0.001  0.000  0.000  0.000  0.000  0.000  0.000  0.000  0.000  0.000  0.000  0.000  0.000  0.000  0.001
   37  0.000  0.000  0.055  0.000  0.000  0.000  0.000  0.000  0.000  0.000  0.000  0.000  0.000  0.000  0.000  0.000  0.056
   38  0.000  0.000  0.055  0.000  0.000  0.000  0.000  0.000  0.000  0.000  0.000  0.000  0.000  0.000  0.000  0.000  0.056
   39  0.000  0.000  0.006  0.000  0.000  0.000  0.000  0.000  0.000  0.000  0.000  0.000  0.000  0.000  0.000  0.000  0.006
   40  0.000  0.000  0.009  0.000  0.000  0.000  0.000  0.000  0.000  0.000  0.000  0.000  0.000  0.000  0.000  0.000  0.009
   41  0.000  0.000  0.002  0.000  0.000  0.000  0.000  0.000  0.000  0.000  0.000  0.000  0.000  0.000  0.000  0.000  0.002
   42  0.000  0.000  0.004  0.000  0.000  0.000  0.000  0.000  0.000  0.000  0.000  0.000  0.000  0.000  0.000  0.000  0.004
   43  0.000  0.000  0.008  0.000  0.000  0.000  0.000  0.000  0.000  0.000  0.000  0.000  0.000  0.000  0.000  0.000  0.008
   44  0.000  0.000  0.005  0.000  0.000  0.000  0.000  0.000  0.000  0.000  0.000  0.000  0.000  0.000  0.000  0.000  0.005
   45  0.000  0.000  0.001  0.000  0.000  0.000  0.000  0.000  0.000  0.000  0.000  0.000  0.000  0.000  0.000  0.000  0.001
   46  0.000  0.000  0.001  0.000  0.000  0.000  0.000  0.000  0.000  0.000  0.000  0.000  0.000  0.000  0.000  0.000  0.001
   47  0.000  0.000  0.050  0.000  0.000  0.000  0.000  0.000  0.000  0.000  0.000  0.000  0.000  0.000  0.000  0.000  0.050
   48  0.000  0.002  0.057  0.000  0.000  0.000  0.000  0.000  0.000  0.000  0.000  0.000  0.000  0.000  0.000  0.000  0.060
   49  0.000  0.000  0.015  0.000  0.000  0.000  0.000  0.000  0.000  0.000  0.000  0.000  0.000  0.000  0.000  0.000  0.015
   50  0.000  0.000  0.015  0.000  0.000  0.000  0.000  0.000  0.000  0.000  0.000  0.000  0.000  0.000  0.000  0.000  0.015
   51  0.000  0.000  0.002  0.000  0.000  0.000  0.000  0.000  0.000  0.000  0.000  0.000  0.000  0.000  0.000  0.000  0.002
   52  0.000  0.000  0.002  0.000  0.000  0.000  0.000  0.000  0.000  0.000  0.000  0.000  0.000  0.000  0.000  0.000  0.002
   53  0.000  0.000  0.001  0.000  0.000  0.000  0.000  0.000  0.000  0.000  0.000  0.000  0.000  0.000  0.000  0.000  0.001
   54  0.000  0.000  0.001  0.000  0.000  0.000  0.000  0.000  0.000  0.000  0.000  0.000  0.000  0.000  0.000  0.000  0.001
   55  0.000  0.000  0.031  0.000  0.000  0.000  0.000  0.000  0.000  0.000  0.000  0.000  0.000  0.000  0.000  0.000  0.032
   56  0.000  0.000  0.031  0.000  0.000  0.000  0.000  0.000  0.000  0.000  0.000  0.000  0.000  0.000  0.000  0.000  0.031
   57  0.000  0.000  0.000  0.000  0.000  0.000  0.000  0.000  0.000  0.000  0.000  0.000  0.000  0.000  0.000  0.000  0.000
   58  0.000  0.000  0.000  0.000  0.000  0.000  0.000  0.000  0.000  0.000  0.000  0.000  0.000  0.000  0.000  0.000  0.000
   59  0.000  0.000  0.000  0.000  0.000  0.000  0.000  0.000  0.000  0.000  0.000  0.000  0.000  0.000  0.000  0.000  0.000
   60  0.000  0.000  0.000  0.000  0.000  0.000  0.000  0.000  0.000  0.000  0.000  0.000  0.000  0.000  0.000  0.000  0.000
   61  0.000  0.000  0.002  0.000  0.000  0.000  0.001  0.000  0.000  0.000  0.000  0.000  0.005  0.000  0.000  0.000  0.009
   62  0.000  0.000  0.000  0.000  0.000  0.001  0.000  0.000  0.000  0.000  0.000  0.000  0.001  0.000  0.001  0.000  0.003
   63  0.000  0.000  0.002  0.000  0.000  0.000  0.001  0.000  0.000  0.000  0.000  0.000  0.005  0.000  0.000  0.000  0.009
   64  0.000  0.000  0.003  0.000  0.000  0.000  0.000  0.000  0.000  0.000  0.000  0.000  0.004  0.000  0.001  0.000  0.008
tot    0.000  0.009  0.529  0.008  0.001  0.007  0.002  0.007  0.000  0.000  0.001  0.000  0.015  0.000  0.003  0.000  0.583
```

The filled states of r²SCAN, per eV and atom, summed from VASP's projections with a Gaussian of standard deviation 0.15 eV, and the two spectra in barns per eV and atom, are below. Rows with next to no filled states are left out.

| Binding energy (eV) | Li p | Cl s | Cl p | Ge s | Ge p | Ge d | Se s | Se p | Y p | Y d | La s | La p | La d | La f | At 1.5 keV | At 6 keV |
| --- | --- | --- | --- | --- | --- | --- | --- | --- | --- | --- | --- | --- | --- | --- | --- | --- |
| -0.4 | 0.000 | 0.000 | 0.000 | 0.000 | 0.000 | 0.000 | 0.000 | 0.001 | 0.000 | 0.000 | 0.000 | 0.000 | 0.000 | 0.000 | 8.26 | 0.21 |
| -0.2 | 0.000 | 0.000 | 0.000 | 0.000 | 0.000 | 0.000 | 0.000 | 0.010 | 0.000 | 0.000 | 0.000 | 0.000 | 0.000 | 0.000 | 32.3 | 0.821 |
| 0.0 | 0.000 | 0.000 | 0.000 | 0.000 | 0.000 | 0.001 | 0.000 | 0.051 | 0.000 | 0.000 | 0.000 | 0.000 | 0.001 | 0.001 | 85.3 | 2.18 |
| 0.2 | 0.000 | 0.000 | 0.000 | 0.000 | 0.001 | 0.002 | 0.001 | 0.133 | 0.000 | 0.001 | 0.000 | 0.001 | 0.002 | 0.002 | 165 | 4.23 |
| 0.4 | 0.001 | 0.000 | 0.001 | 0.001 | 0.002 | 0.003 | 0.001 | 0.192 | 0.001 | 0.002 | 0.000 | 0.001 | 0.002 | 0.002 | 263 | 6.78 |
| 0.6 | 0.001 | 0.000 | 0.003 | 0.001 | 0.005 | 0.004 | 0.003 | 0.281 | 0.002 | 0.007 | 0.000 | 0.002 | 0.003 | 0.003 | 389 | 10 |
| 0.8 | 0.002 | 0.000 | 0.006 | 0.002 | 0.007 | 0.005 | 0.004 | 0.436 | 0.003 | 0.014 | 0.000 | 0.003 | 0.008 | 0.004 | 525 | 13.5 |
| 1.0 | 0.002 | 0.000 | 0.009 | 0.002 | 0.010 | 0.007 | 0.005 | 0.508 | 0.003 | 0.021 | 0.000 | 0.004 | 0.012 | 0.005 | 609 | 15.7 |
| 1.2 | 0.001 | 0.000 | 0.011 | 0.002 | 0.011 | 0.007 | 0.006 | 0.473 | 0.003 | 0.024 | 0.000 | 0.004 | 0.013 | 0.004 | 613 | 15.8 |
| 1.4 | 0.002 | 0.000 | 0.013 | 0.002 | 0.012 | 0.006 | 0.007 | 0.409 | 0.002 | 0.021 | 0.000 | 0.004 | 0.013 | 0.003 | 576 | 14.8 |
| 1.6 | 0.002 | 0.000 | 0.018 | 0.002 | 0.011 | 0.006 | 0.007 | 0.391 | 0.003 | 0.019 | 0.001 | 0.004 | 0.014 | 0.003 | 539 | 13.9 |
| 1.8 | 0.002 | 0.000 | 0.027 | 0.002 | 0.012 | 0.005 | 0.007 | 0.364 | 0.003 | 0.016 | 0.001 | 0.004 | 0.013 | 0.003 | 497 | 12.8 |
| 2.0 | 0.002 | 0.000 | 0.040 | 0.001 | 0.013 | 0.004 | 0.007 | 0.308 | 0.004 | 0.013 | 0.001 | 0.003 | 0.009 | 0.002 | 436 | 11.2 |
| 2.2 | 0.003 | 0.000 | 0.055 | 0.001 | 0.012 | 0.003 | 0.006 | 0.233 | 0.003 | 0.010 | 0.001 | 0.002 | 0.006 | 0.001 | 370 | 9.32 |
| 2.4 | 0.004 | 0.000 | 0.084 | 0.001 | 0.014 | 0.003 | 0.005 | 0.179 | 0.002 | 0.006 | 0.001 | 0.002 | 0.003 | 0.001 | 333 | 8.18 |
| 2.6 | 0.005 | 0.000 | 0.112 | 0.001 | 0.026 | 0.003 | 0.006 | 0.180 | 0.002 | 0.004 | 0.001 | 0.002 | 0.003 | 0.001 | 343 | 8.33 |
| 2.8 | 0.005 | 0.000 | 0.117 | 0.001 | 0.049 | 0.003 | 0.008 | 0.215 | 0.001 | 0.003 | 0.001 | 0.001 | 0.004 | 0.001 | 381 | 9.32 |
| 3.0 | 0.003 | 0.000 | 0.095 | 0.001 | 0.064 | 0.003 | 0.009 | 0.242 | 0.001 | 0.003 | 0.002 | 0.002 | 0.004 | 0.001 | 409 | 10.2 |
| 3.2 | 0.003 | 0.000 | 0.091 | 0.001 | 0.062 | 0.003 | 0.010 | 0.225 | 0.001 | 0.003 | 0.002 | 0.002 | 0.004 | 0.001 | 414 | 10.4 |
| 3.4 | 0.004 | 0.000 | 0.122 | 0.002 | 0.059 | 0.002 | 0.011 | 0.213 | 0.001 | 0.003 | 0.001 | 0.003 | 0.006 | 0.001 | 408 | 10.3 |
| 3.6 | 0.004 | 0.000 | 0.111 | 0.002 | 0.061 | 0.002 | 0.011 | 0.212 | 0.001 | 0.003 | 0.001 | 0.002 | 0.006 | 0.001 | 389 | 9.88 |
| 3.8 | 0.003 | 0.000 | 0.058 | 0.002 | 0.058 | 0.002 | 0.012 | 0.198 | 0.001 | 0.003 | 0.001 | 0.001 | 0.004 | 0.000 | 351 | 9.09 |
| 4.0 | 0.002 | 0.000 | 0.041 | 0.002 | 0.049 | 0.001 | 0.010 | 0.164 | 0.001 | 0.003 | 0.000 | 0.001 | 0.003 | 0.000 | 310 | 8.18 |
| 4.2 | 0.002 | 0.000 | 0.029 | 0.003 | 0.051 | 0.001 | 0.009 | 0.155 | 0.001 | 0.003 | 0.000 | 0.001 | 0.002 | 0.000 | 288 | 7.68 |
| 4.4 | 0.001 | 0.000 | 0.013 | 0.004 | 0.065 | 0.001 | 0.009 | 0.182 | 0.001 | 0.004 | 0.000 | 0.001 | 0.002 | 0.000 | 268 | 7.17 |
| 4.6 | 0.000 | 0.000 | 0.006 | 0.003 | 0.052 | 0.001 | 0.006 | 0.142 | 0.001 | 0.003 | 0.000 | 0.001 | 0.002 | 0.000 | 208 | 5.58 |
| 4.8 | 0.000 | 0.000 | 0.002 | 0.001 | 0.021 | 0.000 | 0.002 | 0.055 | 0.000 | 0.001 | 0.000 | 0.000 | 0.001 | 0.000 | 117 | 3.14 |
| 5.0 | 0.000 | 0.000 | 0.000 | 0.000 | 0.004 | 0.000 | 0.000 | 0.010 | 0.000 | 0.000 | 0.000 | 0.000 | 0.000 | 0.000 | 44.7 | 1.2 |
| 5.2 | 0.000 | 0.000 | 0.000 | 0.000 | 0.000 | 0.000 | 0.000 | 0.001 | 0.000 | 0.000 | 0.000 | 0.000 | 0.000 | 0.000 | 11.2 | 0.298 |
| 6.6 | 0.000 | 0.000 | 0.000 | 0.000 | 0.000 | 0.000 | 0.000 | 0.000 | 0.000 | 0.000 | 0.000 | 0.000 | 0.000 | 0.000 | 11.4 | 0.581 |
| 6.8 | 0.000 | 0.000 | 0.000 | 0.007 | 0.000 | 0.000 | 0.005 | 0.003 | 0.000 | 0.000 | 0.000 | 0.000 | 0.000 | 0.000 | 42.9 | 2.19 |
| 7.0 | 0.000 | 0.000 | 0.000 | 0.036 | 0.001 | 0.000 | 0.025 | 0.017 | 0.000 | 0.000 | 0.000 | 0.000 | 0.000 | 0.000 | 102 | 5.21 |
| 7.2 | 0.000 | 0.000 | 0.000 | 0.076 | 0.001 | 0.000 | 0.049 | 0.036 | 0.000 | 0.000 | 0.000 | 0.000 | 0.000 | 0.000 | 164 | 8.35 |
| 7.4 | 0.000 | 0.000 | 0.000 | 0.085 | 0.001 | 0.000 | 0.049 | 0.039 | 0.000 | 0.000 | 0.000 | 0.000 | 0.000 | 0.000 | 197 | 9.98 |
| 7.6 | 0.000 | 0.000 | 0.000 | 0.091 | 0.001 | 0.000 | 0.049 | 0.040 | 0.000 | 0.000 | 0.000 | 0.000 | 0.000 | 0.000 | 193 | 9.8 |
| 7.8 | 0.000 | 0.000 | 0.000 | 0.066 | 0.001 | 0.000 | 0.035 | 0.028 | 0.000 | 0.000 | 0.000 | 0.000 | 0.000 | 0.000 | 167 | 8.47 |
| 8.0 | 0.000 | 0.000 | 0.000 | 0.054 | 0.002 | 0.000 | 0.026 | 0.022 | 0.000 | 0.000 | 0.000 | 0.000 | 0.000 | 0.000 | 148 | 7.49 |
| 8.2 | 0.000 | 0.000 | 0.000 | 0.073 | 0.003 | 0.000 | 0.034 | 0.031 | 0.000 | 0.000 | 0.000 | 0.000 | 0.000 | 0.000 | 141 | 7.09 |
| 8.4 | 0.000 | 0.000 | 0.000 | 0.059 | 0.002 | 0.000 | 0.026 | 0.025 | 0.000 | 0.000 | 0.000 | 0.000 | 0.000 | 0.000 | 116 | 5.82 |
| 8.6 | 0.000 | 0.000 | 0.000 | 0.027 | 0.001 | 0.000 | 0.012 | 0.012 | 0.000 | 0.000 | 0.000 | 0.000 | 0.000 | 0.000 | 70.4 | 3.52 |
| 8.8 | 0.000 | 0.000 | 0.000 | 0.007 | 0.000 | 0.000 | 0.003 | 0.003 | 0.000 | 0.000 | 0.000 | 0.000 | 0.000 | 0.000 | 30 | 1.5 |
| 9.0 | 0.000 | 0.000 | 0.000 | 0.001 | 0.000 | 0.000 | 0.000 | 0.000 | 0.000 | 0.000 | 0.000 | 0.000 | 0.000 | 0.000 | 8.63 | 0.43 |
| 11.8 | 0.000 | 0.000 | 0.000 | 0.000 | 0.000 | 0.000 | 0.007 | 0.000 | 0.000 | 0.000 | 0.000 | 0.000 | 0.000 | 0.000 | 81.9 | 4.69 |
| 12.0 | 0.000 | 0.000 | 0.000 | 0.001 | 0.004 | 0.001 | 0.104 | 0.001 | 0.000 | 0.000 | 0.000 | 0.004 | 0.000 | 0.000 | 265 | 15.2 |
| 12.2 | 0.000 | 0.000 | 0.000 | 0.003 | 0.015 | 0.003 | 0.424 | 0.003 | 0.001 | 0.001 | 0.000 | 0.013 | 0.001 | 0.000 | 531 | 30.4 |
| 12.4 | 0.000 | 0.000 | 0.000 | 0.006 | 0.019 | 0.004 | 0.580 | 0.004 | 0.002 | 0.001 | 0.000 | 0.014 | 0.001 | 0.000 | 719 | 41.3 |
| 12.6 | 0.000 | 0.000 | 0.000 | 0.009 | 0.017 | 0.004 | 0.552 | 0.004 | 0.002 | 0.001 | 0.000 | 0.007 | 0.000 | 0.000 | 742 | 42.6 |
| 12.8 | 0.000 | 0.000 | 0.000 | 0.012 | 0.014 | 0.004 | 0.485 | 0.004 | 0.002 | 0.001 | 0.000 | 0.005 | 0.000 | 0.000 | 629 | 36.1 |
| 13.0 | 0.000 | 0.000 | 0.000 | 0.014 | 0.008 | 0.002 | 0.283 | 0.003 | 0.001 | 0.001 | 0.000 | 0.003 | 0.000 | 0.000 | 443 | 25.5 |
| 13.2 | 0.000 | 0.000 | 0.000 | 0.015 | 0.003 | 0.001 | 0.128 | 0.002 | 0.001 | 0.000 | 0.000 | 0.002 | 0.000 | 0.000 | 287 | 16.5 |
| 13.4 | 0.000 | 0.000 | 0.000 | 0.022 | 0.002 | 0.001 | 0.131 | 0.003 | 0.000 | 0.000 | 0.000 | 0.003 | 0.000 | 0.000 | 218 | 12.5 |
| 13.6 | 0.000 | 0.000 | 0.000 | 0.021 | 0.002 | 0.000 | 0.113 | 0.003 | 0.000 | 0.000 | 0.000 | 0.003 | 0.000 | 0.000 | 205 | 11.8 |
| 13.8 | 0.000 | 0.000 | 0.000 | 0.026 | 0.001 | 0.000 | 0.121 | 0.004 | 0.000 | 0.000 | 0.000 | 0.004 | 0.000 | 0.000 | 221 | 12.7 |
| 14.0 | 0.000 | 0.001 | 0.000 | 0.037 | 0.001 | 0.000 | 0.157 | 0.005 | 0.001 | 0.000 | 0.000 | 0.006 | 0.000 | 0.000 | 246 | 14.1 |
| 14.2 | 0.000 | 0.002 | 0.000 | 0.040 | 0.001 | 0.000 | 0.161 | 0.005 | 0.001 | 0.000 | 0.000 | 0.006 | 0.000 | 0.000 | 237 | 13.5 |
| 14.4 | 0.000 | 0.007 | 0.000 | 0.024 | 0.000 | 0.000 | 0.095 | 0.003 | 0.000 | 0.000 | 0.000 | 0.003 | 0.000 | 0.000 | 189 | 10.3 |
| 14.6 | 0.001 | 0.042 | 0.000 | 0.006 | 0.000 | 0.000 | 0.023 | 0.001 | 0.000 | 0.000 | 0.000 | 0.002 | 0.000 | 0.000 | 162 | 7.58 |
| 14.8 | 0.001 | 0.113 | 0.000 | 0.001 | 0.000 | 0.000 | 0.004 | 0.000 | 0.000 | 0.000 | 0.000 | 0.011 | 0.000 | 0.000 | 183 | 7.4 |
| 15.0 | 0.001 | 0.151 | 0.000 | 0.000 | 0.000 | 0.000 | 0.003 | 0.000 | 0.000 | 0.000 | 0.000 | 0.024 | 0.000 | 0.000 | 193 | 7.5 |
| 15.2 | 0.001 | 0.086 | 0.000 | 0.000 | 0.000 | 0.000 | 0.002 | 0.000 | 0.000 | 0.000 | 0.000 | 0.015 | 0.000 | 0.000 | 141 | 5.45 |
| 15.4 | 0.000 | 0.015 | 0.000 | 0.000 | 0.000 | 0.000 | 0.000 | 0.000 | 0.000 | 0.000 | 0.000 | 0.003 | 0.000 | 0.000 | 64.5 | 2.51 |
| 15.6 | 0.000 | 0.001 | 0.000 | 0.000 | 0.000 | 0.000 | 0.000 | 0.000 | 0.000 | 0.000 | 0.000 | 0.000 | 0.000 | 0.000 | 25.8 | 1.1 |
| 15.8 | 0.000 | 0.000 | 0.000 | 0.000 | 0.000 | 0.000 | 0.000 | 0.000 | 0.000 | 0.000 | 0.000 | 0.003 | 0.000 | 0.000 | 54 | 2.69 |
| 16.0 | 0.000 | 0.000 | 0.000 | 0.000 | 0.000 | 0.000 | 0.001 | 0.000 | 0.000 | 0.000 | 0.000 | 0.051 | 0.000 | 0.000 | 182 | 9.16 |
| 16.2 | 0.000 | 0.000 | 0.000 | 0.000 | 0.000 | 0.000 | 0.005 | 0.001 | 0.000 | 0.000 | 0.000 | 0.240 | 0.000 | 0.000 | 397 | 20 |
| 16.4 | 0.000 | 0.000 | 0.000 | 0.001 | 0.000 | 0.000 | 0.012 | 0.001 | 0.000 | 0.000 | 0.000 | 0.436 | 0.000 | 0.000 | 549 | 27.7 |
| 16.6 | 0.000 | 0.000 | 0.000 | 0.001 | 0.000 | 0.000 | 0.011 | 0.001 | 0.000 | 0.000 | 0.000 | 0.331 | 0.000 | 0.000 | 499 | 25.2 |
| 16.8 | 0.000 | 0.005 | 0.000 | 0.000 | 0.000 | 0.000 | 0.003 | 0.000 | 0.000 | 0.000 | 0.000 | 0.124 | 0.000 | 0.000 | 350 | 17.5 |
| 17.0 | 0.000 | 0.017 | 0.001 | 0.000 | 0.000 | 0.000 | 0.002 | 0.000 | 0.000 | 0.000 | 0.000 | 0.144 | 0.000 | 0.000 | 254 | 12.5 |
| 17.2 | 0.000 | 0.017 | 0.001 | 0.000 | 0.000 | 0.000 | 0.001 | 0.000 | 0.000 | 0.000 | 0.000 | 0.117 | 0.000 | 0.000 | 183 | 8.97 |
| 17.4 | 0.000 | 0.005 | 0.000 | 0.000 | 0.000 | 0.000 | 0.000 | 0.000 | 0.000 | 0.000 | 0.000 | 0.031 | 0.000 | 0.000 | 95.9 | 4.68 |
| 17.6 | 0.000 | 0.000 | 0.000 | 0.000 | 0.000 | 0.000 | 0.000 | 0.000 | 0.000 | 0.000 | 0.000 | 0.002 | 0.000 | 0.000 | 31 | 1.51 |
| 22.6 | 0.000 | 0.000 | 0.000 | 0.000 | 0.000 | 0.000 | 0.000 | 0.000 | 0.009 | 0.000 | 0.000 | 0.000 | 0.000 | 0.000 | 194 | 6.19 |
| 22.8 | 0.000 | 0.000 | 0.000 | 0.000 | 0.000 | 0.000 | 0.000 | 0.000 | 0.178 | 0.000 | 0.000 | 0.000 | 0.000 | 0.000 | 604 | 19.3 |
| 23.0 | 0.000 | 0.000 | 0.000 | 0.000 | 0.000 | 0.000 | 0.001 | 0.000 | 0.762 | 0.000 | 0.000 | 0.000 | 0.000 | 0.000 | 1050 | 33.3 |
| 23.2 | 0.000 | 0.000 | 0.000 | 0.000 | 0.000 | 0.000 | 0.001 | 0.000 | 0.688 | 0.000 | 0.000 | 0.000 | 0.000 | 0.000 | 1000 | 32 |
| 23.4 | 0.000 | 0.000 | 0.000 | 0.000 | 0.000 | 0.000 | 0.000 | 0.000 | 0.127 | 0.000 | 0.000 | 0.000 | 0.000 | 0.000 | 534 | 17 |
| 23.6 | 0.000 | 0.000 | 0.000 | 0.000 | 0.000 | 0.000 | 0.000 | 0.000 | 0.005 | 0.000 | 0.000 | 0.000 | 0.000 | 0.000 | 157 | 5.02 |
| 25.2 | 0.000 | 0.000 | 0.000 | 0.000 | 0.000 | 0.049 | 0.000 | 0.000 | 0.000 | 0.000 | 0.000 | 0.000 | 0.000 | 0.000 | 1030 | 5.45 |
| 25.4 | 0.000 | 0.000 | 0.000 | 0.000 | 0.000 | 1.053 | 0.000 | 0.000 | 0.000 | 0.000 | 0.000 | 0.000 | 0.000 | 0.000 | 3130 | 16.6 |
| 25.6 | 0.000 | 0.000 | 0.000 | 0.000 | 0.000 | 4.309 | 0.002 | 0.001 | 0.000 | 0.000 | 0.000 | 0.000 | 0.000 | 0.000 | 5210 | 27.6 |
| 25.8 | 0.000 | 0.000 | 0.000 | 0.000 | 0.000 | 3.349 | 0.002 | 0.001 | 0.000 | 0.000 | 0.000 | 0.000 | 0.000 | 0.000 | 4760 | 25.2 |
| 26.0 | 0.000 | 0.000 | 0.000 | 0.000 | 0.000 | 0.490 | 0.000 | 0.000 | 0.000 | 0.000 | 0.000 | 0.000 | 0.000 | 0.000 | 2380 | 12.6 |
| 26.2 | 0.000 | 0.000 | 0.000 | 0.000 | 0.000 | 0.013 | 0.000 | 0.000 | 0.000 | 0.000 | 0.000 | 0.000 | 0.000 | 0.000 | 650 | 3.44 |
| 32.6 | 0.000 | 0.000 | 0.000 | 0.000 | 0.000 | 0.000 | 0.000 | 0.000 | 0.000 | 0.000 | 0.014 | 0.000 | 0.000 | 0.000 | 72.6 | 5.05 |
| 32.8 | 0.000 | 0.000 | 0.000 | 0.000 | 0.000 | 0.000 | 0.000 | 0.000 | 0.000 | 0.000 | 0.101 | 0.000 | 0.000 | 0.000 | 170 | 11.8 |
| 33.0 | 0.000 | 0.000 | 0.000 | 0.000 | 0.000 | 0.000 | 0.000 | 0.000 | 0.000 | 0.000 | 0.203 | 0.000 | 0.000 | 0.000 | 236 | 16.4 |
| 33.2 | 0.000 | 0.000 | 0.000 | 0.000 | 0.000 | 0.000 | 0.000 | 0.000 | 0.000 | 0.000 | 0.119 | 0.000 | 0.000 | 0.000 | 212 | 14.7 |
| 33.4 | 0.000 | 0.000 | 0.000 | 0.000 | 0.000 | 0.000 | 0.000 | 0.000 | 0.000 | 0.000 | 0.079 | 0.000 | 0.000 | 0.000 | 146 | 10.2 |
| 33.6 | 0.000 | 0.000 | 0.000 | 0.000 | 0.000 | 0.000 | 0.000 | 0.000 | 0.000 | 0.000 | 0.055 | 0.000 | 0.000 | 0.000 | 86.2 | 6 |
| 33.8 | 0.000 | 0.000 | 0.000 | 0.000 | 0.000 | 0.000 | 0.000 | 0.000 | 0.000 | 0.000 | 0.007 | 0.000 | 0.000 | 0.000 | 37.3 | 2.59 |

The peaks at 1.5 keV are below. A peak's place in LAK is the energy that has the same share of the electrons above it.

| Phase | Binding energy (eV) | In LAK (eV) | Height (b/eV per atom) | Made of |
| --- | --- | --- | --- | --- |
| F1-1 | 1.1 ± <0.1 | 1.1 | 620 | Se p 87% |
| F1-1 | 3.2 ± <0.1 | 3.2 | 414 | Se p 63%, Ge p 14%, Cl p 13% |
| F1-1 | 7.5 ± 0.1 | 7.4 | 199 | Ge s 46%, Se s 31%, Se p 21% |
| F1-1 | 12.5 ± <0.1 | 12.5 | 750 | Se s 92% |
| F1-1 | 14.1 ± <0.1 | 14.1 | 247 | Se s 76%, Ge s 16% |
| F1-1 | 16.5 ± 0.1 | 16.6 | 549 | La p 97% |
| F1-1 | 23.1 ± 0.2 | 23.3 | 1100 | Y p 100% |
| F1-1 | 25.7 ± <0.1 | 25.7 | 5370 | Ge d 100% |
| F1-1 | 33.0 ± 0.1 | 33.1 | 236 | La s 100% |

### GeSe2, a competing phase

In r²SCAN, on a 6×6×6 mesh, the highest filled level is at 1.3413 eV. The settings and the last cycles are below, and then, as a sample of VASP's projections, those of the highest filled band at the first k-point. The atoms are 2 Ge, 4 Se, in that order.

```
ENCUT = 500
ISMEAR = 0
SIGMA = 0.03
METAGGA = R2SCAN
LORBIT = 1
RWIGS = 1.2 1.2

       N       E                     dE             d eps       ncg     rms          rms(c)
DAV:   5    -0.868444183022E+02    0.16071E-04   -0.18675E-04  2752   0.147E-01    0.174E-02
DAV:   6    -0.868444127820E+02    0.55201E-05   -0.80464E-06  1816   0.537E-02
   1 F= -.86844413E+02 E0= -.86844413E+02  d E =-.110708E-25

band    26 # energy    1.34134353 # occ.  2.00000000
ion      s     py     pz     px    dxy    dyz    dz2    dxz  x2-y2    tot
    1  0.000  0.000  0.000  0.000  0.012  0.000  0.000  0.000  0.000  0.012
    2  0.000  0.000  0.000  0.000  0.012  0.000  0.000  0.000  0.000  0.012
    3  0.000  0.000  0.142  0.002  0.000  0.001  0.000  0.000  0.000  0.145
    4  0.000  0.002  0.142  0.000  0.000  0.000  0.000  0.001  0.000  0.145
    5  0.000  0.002  0.142  0.000  0.000  0.000  0.000  0.001  0.000  0.145
    6  0.000  0.000  0.142  0.002  0.000  0.001  0.000  0.000  0.000  0.145
tot    0.000  0.003  0.570  0.003  0.023  0.001  0.000  0.001  0.001  0.603
```

In LAK, on a 6×6×6 mesh, the highest filled level is at 1.4917 eV. The settings and the last cycles are below, and then, as a sample of VASP's projections, those of the highest filled band at the first k-point. The atoms are 2 Ge, 4 Se, in that order.

```
ENCUT = 500
ISMEAR = 0
SIGMA = 0.03
METAGGA = LAK
LORBIT = 1
RWIGS = 1.2 1.2

       N       E                     dE             d eps       ncg     rms          rms(c)
DAV:   7     0.830432406457E+02    0.14424E-04   -0.24647E-05  1952   0.499E-02    0.526E-03
DAV:   8     0.830432462642E+02    0.56185E-05   -0.26327E-06  1152   0.260E-02
   1 F= 0.83043246E+02 E0= 0.83043246E+02  d E =-.140540E-12

band    26 # energy    1.49169769 # occ.  2.00000000
ion      s     py     pz     px    dxy    dyz    dz2    dxz  x2-y2    tot
    1  0.000  0.000  0.000  0.000  0.012  0.000  0.000  0.000  0.000  0.013
    2  0.000  0.000  0.000  0.000  0.012  0.000  0.000  0.000  0.000  0.013
    3  0.000  0.000  0.141  0.002  0.000  0.001  0.000  0.000  0.000  0.144
    4  0.000  0.002  0.141  0.000  0.000  0.000  0.000  0.001  0.000  0.144
    5  0.000  0.002  0.141  0.000  0.000  0.000  0.000  0.001  0.000  0.144
    6  0.000  0.000  0.141  0.002  0.000  0.001  0.000  0.000  0.000  0.144
tot    0.000  0.004  0.565  0.004  0.024  0.001  0.000  0.001  0.001  0.600
```

The filled states of r²SCAN, per eV and atom, summed from VASP's projections with a Gaussian of standard deviation 0.15 eV, and the two spectra in barns per eV and atom, are below. Rows with next to no filled states are left out.

| Binding energy (eV) | Ge s | Ge p | Ge d | Se s | Se p | Se d | At 1.5 keV | At 6 keV |
| --- | --- | --- | --- | --- | --- | --- | --- | --- |
| -0.2 | 0.000 | 0.000 | 0.000 | 0.000 | 0.007 | 0.000 | 62.5 | 1.58 |
| 0.0 | 0.000 | 0.001 | 0.003 | 0.000 | 0.098 | 0.001 | 198 | 5.04 |
| 0.2 | 0.001 | 0.006 | 0.009 | 0.002 | 0.369 | 0.002 | 397 | 10.1 |
| 0.4 | 0.002 | 0.009 | 0.012 | 0.004 | 0.512 | 0.003 | 549 | 14.1 |
| 0.6 | 0.003 | 0.013 | 0.011 | 0.007 | 0.502 | 0.003 | 595 | 15.3 |
| 0.8 | 0.003 | 0.016 | 0.010 | 0.009 | 0.442 | 0.003 | 574 | 14.9 |
| 1.0 | 0.004 | 0.017 | 0.012 | 0.009 | 0.451 | 0.003 | 520 | 13.5 |
| 1.2 | 0.003 | 0.013 | 0.009 | 0.007 | 0.332 | 0.002 | 426 | 11.1 |
| 1.4 | 0.002 | 0.011 | 0.006 | 0.007 | 0.222 | 0.001 | 327 | 8.59 |
| 1.6 | 0.002 | 0.013 | 0.005 | 0.006 | 0.182 | 0.001 | 277 | 7.34 |
| 1.8 | 0.001 | 0.023 | 0.004 | 0.007 | 0.174 | 0.002 | 303 | 8.07 |
| 2.0 | 0.002 | 0.054 | 0.005 | 0.012 | 0.268 | 0.003 | 401 | 10.7 |
| 2.2 | 0.003 | 0.089 | 0.007 | 0.017 | 0.376 | 0.005 | 506 | 13.5 |
| 2.4 | 0.005 | 0.103 | 0.008 | 0.018 | 0.401 | 0.005 | 539 | 14.4 |
| 2.6 | 0.004 | 0.083 | 0.007 | 0.014 | 0.309 | 0.004 | 497 | 13.3 |
| 2.8 | 0.005 | 0.080 | 0.006 | 0.014 | 0.269 | 0.004 | 450 | 12.1 |
| 3.0 | 0.006 | 0.086 | 0.005 | 0.016 | 0.270 | 0.004 | 423 | 11.4 |
| 3.2 | 0.006 | 0.081 | 0.005 | 0.016 | 0.248 | 0.004 | 390 | 10.7 |
| 3.4 | 0.007 | 0.070 | 0.004 | 0.015 | 0.219 | 0.003 | 336 | 9.24 |
| 3.6 | 0.004 | 0.046 | 0.003 | 0.010 | 0.140 | 0.002 | 289 | 7.95 |
| 3.8 | 0.004 | 0.055 | 0.003 | 0.009 | 0.146 | 0.002 | 309 | 8.41 |
| 4.0 | 0.008 | 0.108 | 0.005 | 0.015 | 0.264 | 0.005 | 373 | 10.1 |
| 4.2 | 0.006 | 0.104 | 0.004 | 0.012 | 0.242 | 0.004 | 398 | 10.7 |
| 4.4 | 0.004 | 0.104 | 0.003 | 0.011 | 0.230 | 0.004 | 364 | 9.7 |
| 4.6 | 0.002 | 0.088 | 0.002 | 0.008 | 0.190 | 0.004 | 274 | 7.27 |
| 4.8 | 0.001 | 0.031 | 0.001 | 0.002 | 0.066 | 0.001 | 150 | 3.94 |
| 5.0 | 0.000 | 0.003 | 0.000 | 0.000 | 0.007 | 0.000 | 52.7 | 1.38 |
| 6.0 | 0.001 | 0.000 | 0.000 | 0.001 | 0.001 | 0.000 | 11.1 | 0.547 |
| 6.2 | 0.008 | 0.000 | 0.000 | 0.005 | 0.005 | 0.000 | 32.9 | 1.61 |
| 6.4 | 0.023 | 0.002 | 0.000 | 0.014 | 0.013 | 0.001 | 73.8 | 3.62 |
| 6.6 | 0.046 | 0.004 | 0.000 | 0.029 | 0.027 | 0.001 | 133 | 6.5 |
| 6.8 | 0.078 | 0.007 | 0.001 | 0.050 | 0.044 | 0.002 | 192 | 9.39 |
| 7.0 | 0.092 | 0.008 | 0.001 | 0.058 | 0.051 | 0.002 | 221 | 10.8 |
| 7.2 | 0.082 | 0.007 | 0.001 | 0.050 | 0.044 | 0.002 | 211 | 10.4 |
| 7.4 | 0.072 | 0.006 | 0.001 | 0.042 | 0.038 | 0.002 | 176 | 8.61 |
| 7.6 | 0.044 | 0.004 | 0.000 | 0.024 | 0.023 | 0.001 | 137 | 6.73 |
| 7.8 | 0.041 | 0.003 | 0.000 | 0.020 | 0.020 | 0.001 | 127 | 6.23 |
| 8.0 | 0.061 | 0.004 | 0.001 | 0.026 | 0.027 | 0.002 | 158 | 7.76 |
| 8.2 | 0.102 | 0.006 | 0.001 | 0.039 | 0.044 | 0.003 | 207 | 10.2 |
| 8.4 | 0.129 | 0.006 | 0.001 | 0.042 | 0.053 | 0.004 | 234 | 11.6 |
| 8.6 | 0.118 | 0.005 | 0.001 | 0.032 | 0.046 | 0.003 | 214 | 10.6 |
| 8.8 | 0.083 | 0.003 | 0.000 | 0.018 | 0.030 | 0.002 | 158 | 7.85 |
| 9.0 | 0.050 | 0.001 | 0.000 | 0.008 | 0.017 | 0.001 | 98.7 | 4.9 |
| 9.2 | 0.027 | 0.000 | 0.000 | 0.002 | 0.009 | 0.001 | 51.7 | 2.57 |
| 9.4 | 0.007 | 0.000 | 0.000 | 0.000 | 0.002 | 0.000 | 21.3 | 1.06 |
| 9.6 | 0.001 | 0.000 | 0.000 | 0.000 | 0.000 | 0.000 | 6.17 | 0.307 |
| 12.0 | 0.000 | 0.000 | 0.000 | 0.002 | 0.000 | 0.000 | 36.9 | 2.11 |
| 12.2 | 0.000 | 0.001 | 0.001 | 0.034 | 0.000 | 0.000 | 159 | 9.09 |
| 12.4 | 0.001 | 0.010 | 0.003 | 0.225 | 0.002 | 0.000 | 445 | 25.4 |
| 12.6 | 0.002 | 0.031 | 0.009 | 0.670 | 0.005 | 0.000 | 808 | 46.1 |
| 12.8 | 0.005 | 0.044 | 0.011 | 0.932 | 0.007 | 0.001 | 947 | 54 |
| 13.0 | 0.011 | 0.022 | 0.005 | 0.479 | 0.005 | 0.001 | 750 | 42.8 |
| 13.2 | 0.024 | 0.008 | 0.002 | 0.216 | 0.004 | 0.001 | 500 | 28.6 |
| 13.4 | 0.042 | 0.008 | 0.002 | 0.262 | 0.007 | 0.001 | 391 | 22.4 |
| 13.6 | 0.042 | 0.006 | 0.002 | 0.222 | 0.006 | 0.001 | 340 | 19.5 |
| 13.8 | 0.033 | 0.003 | 0.001 | 0.141 | 0.004 | 0.000 | 304 | 17.5 |
| 14.0 | 0.049 | 0.003 | 0.001 | 0.183 | 0.006 | 0.001 | 317 | 18.3 |
| 14.2 | 0.067 | 0.003 | 0.001 | 0.237 | 0.008 | 0.001 | 336 | 19.4 |
| 14.4 | 0.055 | 0.002 | 0.001 | 0.187 | 0.006 | 0.001 | 289 | 16.7 |
| 14.6 | 0.032 | 0.001 | 0.000 | 0.105 | 0.003 | 0.000 | 189 | 11 |
| 14.8 | 0.012 | 0.000 | 0.000 | 0.038 | 0.001 | 0.000 | 92.1 | 5.35 |
| 15.0 | 0.002 | 0.000 | 0.000 | 0.005 | 0.000 | 0.000 | 31.9 | 1.85 |
| 25.0 | 0.000 | 0.000 | 0.051 | 0.000 | 0.000 | 0.000 | 1600 | 8.46 |
| 25.2 | 0.000 | 0.000 | 1.471 | 0.001 | 0.000 | 0.000 | 5190 | 27.5 |
| 25.4 | 0.000 | 0.000 | 7.394 | 0.003 | 0.003 | 0.001 | 9160 | 48.5 |
| 25.6 | 0.000 | 0.000 | 6.517 | 0.004 | 0.003 | 0.001 | 8760 | 46.4 |
| 25.8 | 0.000 | 0.000 | 1.006 | 0.001 | 0.000 | 0.000 | 4550 | 24.1 |
| 26.0 | 0.000 | 0.000 | 0.027 | 0.000 | 0.000 | 0.000 | 1280 | 6.79 |

The peaks at 1.5 keV are below. A peak's place in LAK is the energy that has the same share of the electrons above it.

| Phase | Binding energy (eV) | In LAK (eV) | Height (b/eV per atom) | Made of |
| --- | --- | --- | --- | --- |
| GeSe2 | 0.6 ± <0.1 | 0.6 | 595 | Se p 92% |
| GeSe2 | 2.4 ± <0.1 | 2.4 | 539 | Se p 76%, Ge p 16% |
| GeSe2 | 4.2 ± <0.1 | 4.2 | 398 | Se p 68%, Ge p 25% |
| GeSe2 | 7.0 ± 0.1 | 6.9 | 221 | Ge s 42%, Se s 31%, Se p 24% |
| GeSe2 | 8.4 ± 0.1 | 8.3 | 234 | Ge s 54%, Se p 23%, Se s 20% |
| GeSe2 | 12.8 ± 0.1 | 12.7 | 947 | Se s 94% |
| GeSe2 | 25.5 ± <0.1 | 25.5 | 9670 | Ge d 100% |

### LaY3Se6, a competing phase

In r²SCAN, on a 7×3×3 mesh, the highest filled level is at 3.6001 eV. The settings and the last cycles are below, and then, as a sample of VASP's projections, those of the highest filled band at the first k-point. The atoms are 12 Se, 6 Y, 2 La, in that order.

```
ENCUT = 500
ISMEAR = 0
SIGMA = 0.03
METAGGA = R2SCAN
LORBIT = 1
RWIGS = 1.2 1.45 1.45

       N       E                     dE             d eps       ncg     rms          rms(c)
DAV:   7    -0.397515357751E+03    0.11910E-03   -0.14026E-03  6208   0.134E-01    0.490E-01
DAV:   8    -0.397515353003E+03    0.47485E-05   -0.19319E-04  4480   0.110E-01
   1 F= -.39751535E+03 E0= -.39751535E+03  d E =-.417462E-34

band    80 # energy    3.60008318 # occ.  2.00000000
ion      s     py     pz     px    dxy    dyz    dz2    dxz  x2-y2  fy3x2   fxyz   fyz2    fz3   fxz2   fzx2    fx3    tot
    1  0.000  0.000  0.007  0.042  0.000  0.000  0.000  0.000  0.000  0.000  0.000  0.000  0.000  0.000  0.000  0.000  0.050
    2  0.000  0.000  0.007  0.042  0.000  0.000  0.000  0.000  0.000  0.000  0.000  0.000  0.000  0.000  0.000  0.000  0.050
    3  0.000  0.000  0.013  0.032  0.000  0.000  0.000  0.000  0.000  0.000  0.000  0.000  0.000  0.000  0.000  0.000  0.045
    4  0.000  0.000  0.013  0.032  0.000  0.000  0.000  0.000  0.000  0.000  0.000  0.000  0.000  0.000  0.000  0.000  0.045
    5  0.000  0.000  0.011  0.012  0.000  0.000  0.000  0.000  0.000  0.000  0.000  0.000  0.000  0.000  0.000  0.000  0.023
    6  0.000  0.000  0.011  0.012  0.000  0.000  0.000  0.000  0.000  0.000  0.000  0.000  0.000  0.000  0.000  0.000  0.023
    7  0.000  0.000  0.031  0.019  0.000  0.000  0.000  0.000  0.000  0.000  0.000  0.000  0.000  0.000  0.000  0.000  0.051
    8  0.000  0.000  0.031  0.019  0.000  0.000  0.000  0.000  0.000  0.000  0.000  0.000  0.000  0.000  0.000  0.000  0.051
    9  0.000  0.000  0.034  0.029  0.000  0.000  0.000  0.000  0.000  0.000  0.000  0.000  0.000  0.000  0.000  0.000  0.062
   10  0.000  0.000  0.034  0.029  0.000  0.000  0.000  0.000  0.000  0.000  0.000  0.000  0.000  0.000  0.000  0.000  0.062
   11  0.000  0.000  0.009  0.038  0.000  0.000  0.000  0.000  0.000  0.000  0.000  0.000  0.000  0.000  0.000  0.000  0.047
   12  0.000  0.000  0.009  0.038  0.000  0.000  0.000  0.000  0.000  0.000  0.000  0.000  0.000  0.000  0.000  0.000  0.047
   13  0.000  0.000  0.001  0.000  0.000  0.000  0.000  0.000  0.000  0.000  0.000  0.000  0.000  0.001  0.000  0.000  0.002
   14  0.000  0.000  0.001  0.000  0.000  0.000  0.000  0.000  0.000  0.000  0.000  0.000  0.000  0.001  0.000  0.000  0.002
   15  0.000  0.000  0.001  0.002  0.000  0.000  0.000  0.000  0.001  0.000  0.000  0.000  0.000  0.000  0.001  0.000  0.005
   16  0.000  0.000  0.001  0.002  0.000  0.000  0.000  0.000  0.001  0.000  0.000  0.000  0.000  0.000  0.001  0.000  0.005
   17  0.001  0.000  0.000  0.000  0.000  0.000  0.000  0.000  0.000  0.000  0.000  0.000  0.000  0.000  0.000  0.001  0.004
   18  0.001  0.000  0.000  0.000  0.000  0.000  0.000  0.000  0.000  0.000  0.000  0.000  0.000  0.000  0.000  0.001  0.004
   19  0.000  0.000  0.002  0.002  0.000  0.000  0.000  0.000  0.000  0.000  0.000  0.000  0.000  0.001  0.000  0.001  0.006
   20  0.000  0.000  0.002  0.002  0.000  0.000  0.000  0.000  0.000  0.000  0.000  0.000  0.000  0.001  0.000  0.001  0.006
tot    0.003  0.000  0.215  0.355  0.000  0.000  0.001  0.002  0.002  0.000  0.000  0.000  0.001  0.004  0.003  0.005  0.592
```

In LAK, on a 7×3×3 mesh, the highest filled level is at 3.7427 eV. The settings and the last cycles are below, and then, as a sample of VASP's projections, those of the highest filled band at the first k-point. The atoms are 12 Se, 6 Y, 2 La, in that order.

```
ENCUT = 500
ISMEAR = 0
SIGMA = 0.03
METAGGA = LAK
LORBIT = 1
RWIGS = 1.2 1.45 1.45

       N       E                     dE             d eps       ncg     rms          rms(c)
DAV:  11     0.307078004761E+03    0.26087E-04   -0.33964E-05  3208   0.894E-02    0.491E-02
DAV:  12     0.307078008434E+03    0.36721E-05   -0.15768E-05  2976   0.734E-02
   1 F= 0.30707801E+03 E0= 0.30707801E+03  d E =-.351914E-36

band    80 # energy    3.74270120 # occ.  2.00000000
ion      s     py     pz     px    dxy    dyz    dz2    dxz  x2-y2  fy3x2   fxyz   fyz2    fz3   fxz2   fzx2    fx3    tot
    1  0.000  0.000  0.007  0.042  0.000  0.000  0.000  0.000  0.000  0.000  0.000  0.000  0.000  0.000  0.000  0.000  0.049
    2  0.000  0.000  0.007  0.042  0.000  0.000  0.000  0.000  0.000  0.000  0.000  0.000  0.000  0.000  0.000  0.000  0.049
    3  0.000  0.000  0.012  0.032  0.000  0.000  0.000  0.000  0.000  0.000  0.000  0.000  0.000  0.000  0.000  0.000  0.044
    4  0.000  0.000  0.012  0.032  0.000  0.000  0.000  0.000  0.000  0.000  0.000  0.000  0.000  0.000  0.000  0.000  0.044
    5  0.000  0.000  0.010  0.012  0.000  0.000  0.000  0.000  0.000  0.000  0.000  0.000  0.000  0.000  0.000  0.000  0.022
    6  0.000  0.000  0.010  0.012  0.000  0.000  0.000  0.000  0.000  0.000  0.000  0.000  0.000  0.000  0.000  0.000  0.022
    7  0.000  0.000  0.031  0.019  0.000  0.000  0.000  0.000  0.000  0.000  0.000  0.000  0.000  0.000  0.000  0.000  0.050
    8  0.000  0.000  0.031  0.019  0.000  0.000  0.000  0.000  0.000  0.000  0.000  0.000  0.000  0.000  0.000  0.000  0.050
    9  0.000  0.000  0.034  0.029  0.000  0.000  0.000  0.000  0.000  0.000  0.000  0.000  0.000  0.000  0.000  0.000  0.063
   10  0.000  0.000  0.034  0.029  0.000  0.000  0.000  0.000  0.000  0.000  0.000  0.000  0.000  0.000  0.000  0.000  0.063
   11  0.000  0.000  0.008  0.039  0.000  0.000  0.000  0.000  0.000  0.000  0.000  0.000  0.000  0.000  0.000  0.000  0.047
   12  0.000  0.000  0.008  0.039  0.000  0.000  0.000  0.000  0.000  0.000  0.000  0.000  0.000  0.000  0.000  0.000  0.047
   13  0.000  0.000  0.001  0.000  0.000  0.000  0.000  0.000  0.000  0.000  0.000  0.000  0.000  0.001  0.000  0.000  0.002
   14  0.000  0.000  0.001  0.000  0.000  0.000  0.000  0.000  0.000  0.000  0.000  0.000  0.000  0.001  0.000  0.000  0.002
   15  0.000  0.000  0.000  0.002  0.000  0.000  0.000  0.000  0.000  0.000  0.000  0.000  0.000  0.000  0.001  0.000  0.005
   16  0.000  0.000  0.000  0.002  0.000  0.000  0.000  0.000  0.000  0.000  0.000  0.000  0.000  0.000  0.001  0.000  0.005
   17  0.001  0.000  0.000  0.000  0.000  0.000  0.000  0.000  0.000  0.000  0.000  0.000  0.000  0.000  0.000  0.001  0.004
   18  0.001  0.000  0.000  0.000  0.000  0.000  0.000  0.000  0.000  0.000  0.000  0.000  0.000  0.000  0.000  0.001  0.004
   19  0.000  0.000  0.002  0.002  0.000  0.000  0.000  0.000  0.000  0.000  0.000  0.000  0.000  0.000  0.000  0.001  0.006
   20  0.000  0.000  0.002  0.002  0.000  0.000  0.000  0.000  0.000  0.000  0.000  0.000  0.000  0.000  0.000  0.001  0.006
tot    0.003  0.000  0.212  0.354  0.000  0.000  0.001  0.002  0.002  0.000  0.000  0.000  0.001  0.003  0.003  0.005  0.586
```

The filled states of r²SCAN, per eV and atom, summed from VASP's projections with a Gaussian of standard deviation 0.15 eV, and the two spectra in barns per eV and atom, are below. Rows with next to no filled states are left out.

| Binding energy (eV) | Se s | Se p | Y s | Y p | Y d | Y f | La s | La p | La d | La f | At 1.5 keV | At 6 keV |
| --- | --- | --- | --- | --- | --- | --- | --- | --- | --- | --- | --- | --- |
| -0.2 | 0.000 | 0.002 | 0.000 | 0.000 | 0.000 | 0.000 | 0.000 | 0.000 | 0.000 | 0.000 | 8.18 | 0.215 |
| 0.0 | 0.000 | 0.012 | 0.000 | 0.000 | 0.000 | 0.000 | 0.000 | 0.000 | 0.000 | 0.000 | 27.7 | 0.726 |
| 0.2 | 0.000 | 0.042 | 0.000 | 0.001 | 0.002 | 0.000 | 0.000 | 0.001 | 0.000 | 0.001 | 71.4 | 1.86 |
| 0.4 | 0.001 | 0.093 | 0.000 | 0.002 | 0.006 | 0.001 | 0.000 | 0.001 | 0.001 | 0.002 | 153 | 3.94 |
| 0.6 | 0.001 | 0.198 | 0.001 | 0.004 | 0.016 | 0.003 | 0.000 | 0.002 | 0.003 | 0.004 | 278 | 7.16 |
| 0.8 | 0.002 | 0.329 | 0.001 | 0.008 | 0.030 | 0.004 | 0.000 | 0.003 | 0.008 | 0.006 | 431 | 11.1 |
| 1.0 | 0.003 | 0.453 | 0.002 | 0.012 | 0.045 | 0.005 | 0.000 | 0.003 | 0.014 | 0.007 | 567 | 14.6 |
| 1.2 | 0.003 | 0.505 | 0.003 | 0.014 | 0.052 | 0.005 | 0.000 | 0.004 | 0.019 | 0.007 | 645 | 16.6 |
| 1.4 | 0.004 | 0.499 | 0.003 | 0.015 | 0.054 | 0.004 | 0.001 | 0.004 | 0.018 | 0.006 | 656 | 16.9 |
| 1.6 | 0.004 | 0.452 | 0.003 | 0.015 | 0.053 | 0.004 | 0.001 | 0.004 | 0.013 | 0.005 | 629 | 16.3 |
| 1.8 | 0.003 | 0.425 | 0.003 | 0.015 | 0.055 | 0.003 | 0.001 | 0.004 | 0.011 | 0.004 | 610 | 15.7 |
| 2.0 | 0.003 | 0.438 | 0.004 | 0.014 | 0.064 | 0.003 | 0.001 | 0.004 | 0.012 | 0.004 | 627 | 16.1 |
| 2.2 | 0.003 | 0.487 | 0.004 | 0.014 | 0.081 | 0.002 | 0.001 | 0.004 | 0.015 | 0.004 | 665 | 17 |
| 2.4 | 0.004 | 0.522 | 0.005 | 0.014 | 0.095 | 0.002 | 0.001 | 0.005 | 0.017 | 0.004 | 680 | 17.4 |
| 2.6 | 0.004 | 0.471 | 0.005 | 0.013 | 0.082 | 0.002 | 0.001 | 0.005 | 0.017 | 0.003 | 638 | 16.5 |
| 2.8 | 0.004 | 0.373 | 0.006 | 0.012 | 0.059 | 0.001 | 0.001 | 0.005 | 0.012 | 0.002 | 574 | 15.1 |
| 3.0 | 0.005 | 0.363 | 0.006 | 0.015 | 0.051 | 0.001 | 0.001 | 0.006 | 0.010 | 0.001 | 540 | 14.5 |
| 3.2 | 0.005 | 0.395 | 0.009 | 0.018 | 0.047 | 0.001 | 0.001 | 0.007 | 0.012 | 0.001 | 521 | 14.2 |
| 3.4 | 0.005 | 0.329 | 0.012 | 0.014 | 0.034 | 0.000 | 0.002 | 0.005 | 0.011 | 0.001 | 478 | 13.2 |
| 3.6 | 0.005 | 0.285 | 0.018 | 0.008 | 0.026 | 0.000 | 0.003 | 0.004 | 0.009 | 0.001 | 422 | 11.9 |
| 3.8 | 0.004 | 0.271 | 0.021 | 0.006 | 0.024 | 0.000 | 0.003 | 0.003 | 0.008 | 0.001 | 361 | 10.4 |
| 4.0 | 0.003 | 0.211 | 0.018 | 0.004 | 0.018 | 0.000 | 0.003 | 0.002 | 0.007 | 0.000 | 267 | 7.75 |
| 4.2 | 0.001 | 0.083 | 0.007 | 0.001 | 0.007 | 0.000 | 0.001 | 0.001 | 0.003 | 0.000 | 147 | 4.29 |
| 4.4 | 0.000 | 0.010 | 0.001 | 0.000 | 0.001 | 0.000 | 0.000 | 0.000 | 0.000 | 0.000 | 54 | 1.58 |
| 11.4 | 0.001 | 0.000 | 0.000 | 0.000 | 0.000 | 0.000 | 0.000 | 0.000 | 0.000 | 0.000 | 51.1 | 2.98 |
| 11.6 | 0.044 | 0.000 | 0.000 | 0.001 | 0.001 | 0.000 | 0.000 | 0.001 | 0.000 | 0.000 | 217 | 12.6 |
| 11.8 | 0.348 | 0.000 | 0.000 | 0.005 | 0.004 | 0.001 | 0.000 | 0.009 | 0.001 | 0.000 | 562 | 32.7 |
| 12.0 | 0.791 | 0.001 | 0.001 | 0.014 | 0.008 | 0.001 | 0.000 | 0.022 | 0.002 | 0.000 | 953 | 55.4 |
| 12.2 | 0.938 | 0.001 | 0.002 | 0.019 | 0.010 | 0.001 | 0.000 | 0.020 | 0.002 | 0.000 | 1150 | 67 |
| 12.4 | 0.854 | 0.001 | 0.004 | 0.015 | 0.010 | 0.001 | 0.000 | 0.014 | 0.001 | 0.000 | 1060 | 61.9 |
| 12.6 | 0.546 | 0.001 | 0.004 | 0.008 | 0.005 | 0.000 | 0.001 | 0.012 | 0.001 | 0.000 | 769 | 44.9 |
| 12.8 | 0.252 | 0.000 | 0.003 | 0.004 | 0.001 | 0.000 | 0.001 | 0.007 | 0.000 | 0.000 | 444 | 25.9 |
| 13.0 | 0.109 | 0.000 | 0.002 | 0.001 | 0.000 | 0.000 | 0.000 | 0.002 | 0.000 | 0.000 | 212 | 12.4 |
| 13.2 | 0.038 | 0.000 | 0.001 | 0.000 | 0.000 | 0.000 | 0.000 | 0.001 | 0.000 | 0.000 | 85.4 | 5.02 |
| 13.4 | 0.005 | 0.000 | 0.000 | 0.000 | 0.000 | 0.000 | 0.000 | 0.000 | 0.000 | 0.000 | 27 | 1.59 |
| 16.2 | 0.000 | 0.000 | 0.000 | 0.000 | 0.000 | 0.000 | 0.000 | 0.002 | 0.000 | 0.000 | 91.7 | 4.62 |
| 16.4 | 0.000 | 0.000 | 0.000 | 0.000 | 0.000 | 0.000 | 0.000 | 0.068 | 0.000 | 0.000 | 372 | 18.7 |
| 16.6 | 0.005 | 0.001 | 0.000 | 0.000 | 0.000 | 0.000 | 0.000 | 0.526 | 0.000 | 0.000 | 872 | 43.9 |
| 16.8 | 0.015 | 0.003 | 0.000 | 0.000 | 0.000 | 0.000 | 0.000 | 1.041 | 0.000 | 0.000 | 1200 | 60.7 |
| 17.0 | 0.015 | 0.002 | 0.000 | 0.000 | 0.000 | 0.000 | 0.000 | 0.665 | 0.000 | 0.000 | 1000 | 50.4 |
| 17.2 | 0.005 | 0.001 | 0.000 | 0.000 | 0.000 | 0.000 | 0.000 | 0.177 | 0.000 | 0.000 | 510 | 25.7 |
| 17.4 | 0.000 | 0.000 | 0.000 | 0.000 | 0.000 | 0.000 | 0.000 | 0.015 | 0.000 | 0.000 | 161 | 8.14 |
| 22.6 | 0.000 | 0.000 | 0.000 | 0.001 | 0.000 | 0.000 | 0.000 | 0.000 | 0.000 | 0.000 | 268 | 8.55 |
| 22.8 | 0.000 | 0.000 | 0.000 | 0.102 | 0.000 | 0.000 | 0.000 | 0.000 | 0.000 | 0.000 | 1290 | 41.3 |
| 23.0 | 0.002 | 0.001 | 0.000 | 1.421 | 0.000 | 0.000 | 0.000 | 0.000 | 0.000 | 0.000 | 3470 | 111 |
| 23.2 | 0.007 | 0.004 | 0.000 | 4.039 | 0.000 | 0.000 | 0.000 | 0.000 | 0.000 | 0.000 | 5200 | 166 |
| 23.4 | 0.006 | 0.003 | 0.000 | 2.546 | 0.000 | 0.000 | 0.000 | 0.000 | 0.000 | 0.000 | 4360 | 139 |
| 23.6 | 0.001 | 0.000 | 0.000 | 0.364 | 0.000 | 0.000 | 0.000 | 0.000 | 0.000 | 0.000 | 2050 | 65.3 |
| 23.8 | 0.000 | 0.000 | 0.000 | 0.011 | 0.000 | 0.000 | 0.000 | 0.000 | 0.000 | 0.000 | 540 | 17.2 |
| 33.0 | 0.000 | 0.000 | 0.000 | 0.000 | 0.000 | 0.000 | 0.004 | 0.000 | 0.000 | 0.000 | 92.6 | 6.44 |
| 33.2 | 0.000 | 0.000 | 0.000 | 0.000 | 0.000 | 0.000 | 0.101 | 0.000 | 0.000 | 0.000 | 287 | 19.9 |
| 33.4 | 0.000 | 0.000 | 0.000 | 0.000 | 0.000 | 0.000 | 0.445 | 0.000 | 0.000 | 0.000 | 480 | 33.4 |
| 33.6 | 0.000 | 0.000 | 0.000 | 0.000 | 0.000 | 0.000 | 0.333 | 0.000 | 0.000 | 0.000 | 434 | 30.2 |
| 33.8 | 0.000 | 0.000 | 0.000 | 0.000 | 0.000 | 0.000 | 0.042 | 0.000 | 0.000 | 0.000 | 214 | 14.9 |
| 34.0 | 0.000 | 0.000 | 0.000 | 0.000 | 0.000 | 0.000 | 0.001 | 0.000 | 0.000 | 0.000 | 78.7 | 5.47 |

The peaks at 1.5 keV are below. A peak's place in LAK is the energy that has the same share of the electrons above it.

| Phase | Binding energy (eV) | In LAK (eV) | Height (b/eV per atom) | Made of |
| --- | --- | --- | --- | --- |
| LaY3Se6 | 1.3 ± <0.1 | 1.3 | 658 | Se p 85% |
| LaY3Se6 | 2.4 ± <0.1 | 2.4 | 680 | Se p 83% |
| LaY3Se6 | 12.2 ± <0.1 | 12.2 | 1150 | Se s 94% |
| LaY3Se6 | 16.8 ± 0.1 | 16.9 | 1200 | La p 99% |
| LaY3Se6 | 23.2 ± 0.1 | 23.3 | 5200 | Y p 100% |
| LaY3Se6 | 33.5 ± 0.1 | 33.6 | 493 | La s 100% |

### LiLa3GeSe7, a competing phase

In r²SCAN, on a 5×3×3 mesh, the highest filled level is at 4.6405 eV. The settings and the last cycles are below, and then, as a sample of VASP's projections, those of the highest filled band at the first k-point. The atoms are 2 Li, 2 Ge, 14 Se, 6 La, in that order.

```
ENCUT = 500
ISMEAR = 0
SIGMA = 0.03
METAGGA = R2SCAN
LORBIT = 1
RWIGS = 1.28 1.2 1.2 1.45

       N       E                     dE             d eps       ncg     rms          rms(c)
DAV:  24    -0.456124247982E+03    0.22793E-04   -0.37353E-04  2592   0.151E-01    0.702E-02
DAV:  25    -0.456124250759E+03   -0.27775E-05   -0.48144E-05  1816   0.130E-01
   1 F= -.45612425E+03 E0= -.45612425E+03  d E =-.184658E-19

band    92 # energy    4.64048032 # occ.  2.00000000
ion      s     py     pz     px    dxy    dyz    dz2    dxz  x2-y2  fy3x2   fxyz   fyz2    fz3   fxz2   fzx2    fx3    tot
    1  0.000  0.000  0.001  0.000  0.000  0.000  0.000  0.000  0.000  0.000  0.000  0.000  0.000  0.000  0.000  0.000  0.002
    2  0.000  0.000  0.001  0.000  0.000  0.000  0.000  0.000  0.000  0.000  0.000  0.000  0.000  0.000  0.000  0.000  0.002
    3  0.000  0.000  0.004  0.000  0.000  0.000  0.003  0.000  0.000  0.000  0.000  0.000  0.000  0.000  0.000  0.000  0.008
    4  0.000  0.000  0.004  0.000  0.000  0.000  0.003  0.000  0.000  0.000  0.000  0.000  0.000  0.000  0.000  0.000  0.008
    5  0.001  0.000  0.031  0.000  0.000  0.000  0.000  0.000  0.000  0.000  0.000  0.000  0.000  0.000  0.000  0.000  0.032
    6  0.001  0.000  0.031  0.000  0.000  0.000  0.000  0.000  0.000  0.000  0.000  0.000  0.000  0.000  0.000  0.000  0.032
    7  0.000  0.000  0.043  0.000  0.000  0.000  0.000  0.000  0.000  0.000  0.000  0.000  0.000  0.000  0.000  0.000  0.044
    8  0.000  0.000  0.043  0.001  0.000  0.000  0.000  0.000  0.000  0.000  0.000  0.000  0.000  0.000  0.000  0.000  0.044
    9  0.000  0.001  0.043  0.000  0.000  0.000  0.000  0.000  0.000  0.000  0.000  0.000  0.000  0.000  0.000  0.000  0.044
   10  0.000  0.001  0.043  0.000  0.000  0.000  0.000  0.000  0.000  0.000  0.000  0.000  0.000  0.000  0.000  0.000  0.044
   11  0.000  0.000  0.043  0.001  0.000  0.000  0.000  0.000  0.000  0.000  0.000  0.000  0.000  0.000  0.000  0.000  0.044
   12  0.000  0.000  0.043  0.000  0.000  0.000  0.000  0.000  0.000  0.000  0.000  0.000  0.000  0.000  0.000  0.000  0.044
   13  0.000  0.000  0.036  0.001  0.000  0.000  0.000  0.000  0.000  0.000  0.000  0.000  0.000  0.000  0.000  0.000  0.037
   14  0.000  0.000  0.036  0.001  0.000  0.000  0.000  0.000  0.000  0.000  0.000  0.000  0.000  0.000  0.000  0.000  0.037
   15  0.000  0.001  0.036  0.000  0.000  0.000  0.000  0.000  0.000  0.000  0.000  0.000  0.000  0.000  0.000  0.000  0.037
   16  0.000  0.001  0.036  0.000  0.000  0.000  0.000  0.000  0.000  0.000  0.000  0.000  0.000  0.000  0.000  0.000  0.037
   17  0.000  0.000  0.036  0.001  0.000  0.000  0.000  0.000  0.000  0.000  0.000  0.000  0.000  0.000  0.000  0.000  0.037
   18  0.000  0.000  0.036  0.001  0.000  0.000  0.000  0.000  0.000  0.000  0.000  0.000  0.000  0.000  0.000  0.000  0.037
   19  0.000  0.000  0.002  0.000  0.000  0.000  0.000  0.000  0.000  0.000  0.000  0.000  0.001  0.000  0.000  0.001  0.006
   20  0.000  0.000  0.002  0.000  0.000  0.000  0.000  0.000  0.000  0.000  0.000  0.000  0.001  0.000  0.000  0.001  0.006
   21  0.000  0.000  0.002  0.000  0.000  0.000  0.000  0.000  0.000  0.000  0.000  0.000  0.001  0.000  0.000  0.001  0.006
   22  0.000  0.000  0.002  0.000  0.000  0.000  0.000  0.000  0.000  0.000  0.000  0.000  0.001  0.000  0.000  0.001  0.006
   23  0.000  0.000  0.002  0.000  0.000  0.000  0.000  0.000  0.000  0.000  0.000  0.000  0.001  0.000  0.000  0.001  0.006
   24  0.000  0.000  0.002  0.000  0.000  0.000  0.000  0.000  0.000  0.000  0.000  0.000  0.001  0.000  0.000  0.001  0.006
tot    0.002  0.005  0.562  0.005  0.002  0.001  0.008  0.001  0.002  0.002  0.001  0.000  0.005  0.000  0.001  0.007  0.605
```

In LAK, on a 5×3×3 mesh, the highest filled level is at 4.8019 eV. The settings and the last cycles are below, and then, as a sample of VASP's projections, those of the highest filled band at the first k-point. The atoms are 2 Li, 2 Ge, 14 Se, 6 La, in that order.

```
ENCUT = 500
ISMEAR = 0
SIGMA = 0.03
METAGGA = LAK
LORBIT = 1
RWIGS = 1.28 1.2 1.2 1.45

       N       E                     dE             d eps       ncg     rms          rms(c)
DAV:  31     0.401745374786E+03   -0.24298E-04   -0.21799E-05  1800   0.131E-01    0.199E-01
DAV:  32     0.401745362137E+03   -0.12649E-04   -0.22823E-05  1800   0.129E-01
   1 F= 0.40174536E+03 E0= 0.40174536E+03  d E =-.186694E-34

band    92 # energy    4.80189937 # occ.  2.00000000
ion      s     py     pz     px    dxy    dyz    dz2    dxz  x2-y2  fy3x2   fxyz   fyz2    fz3   fxz2   fzx2    fx3    tot
    1  0.000  0.000  0.001  0.000  0.000  0.000  0.000  0.000  0.000  0.000  0.000  0.000  0.000  0.000  0.000  0.000  0.002
    2  0.000  0.000  0.001  0.000  0.000  0.000  0.000  0.000  0.000  0.000  0.000  0.000  0.000  0.000  0.000  0.000  0.002
    3  0.000  0.000  0.005  0.000  0.000  0.000  0.003  0.000  0.000  0.000  0.000  0.000  0.000  0.000  0.000  0.000  0.008
    4  0.000  0.000  0.005  0.000  0.000  0.000  0.003  0.000  0.000  0.000  0.000  0.000  0.000  0.000  0.000  0.000  0.008
    5  0.001  0.000  0.030  0.000  0.000  0.000  0.000  0.000  0.000  0.000  0.000  0.000  0.000  0.000  0.000  0.000  0.031
    6  0.001  0.000  0.030  0.000  0.000  0.000  0.000  0.000  0.000  0.000  0.000  0.000  0.000  0.000  0.000  0.000  0.031
    7  0.000  0.000  0.043  0.000  0.000  0.000  0.000  0.000  0.000  0.000  0.000  0.000  0.000  0.000  0.000  0.000  0.044
    8  0.000  0.000  0.043  0.001  0.000  0.000  0.000  0.000  0.000  0.000  0.000  0.000  0.000  0.000  0.000  0.000  0.044
    9  0.000  0.001  0.043  0.000  0.000  0.000  0.000  0.000  0.000  0.000  0.000  0.000  0.000  0.000  0.000  0.000  0.044
   10  0.000  0.001  0.043  0.000  0.000  0.000  0.000  0.000  0.000  0.000  0.000  0.000  0.000  0.000  0.000  0.000  0.044
   11  0.000  0.000  0.043  0.001  0.000  0.000  0.000  0.000  0.000  0.000  0.000  0.000  0.000  0.000  0.000  0.000  0.044
   12  0.000  0.000  0.043  0.000  0.000  0.000  0.000  0.000  0.000  0.000  0.000  0.000  0.000  0.000  0.000  0.000  0.044
   13  0.000  0.000  0.036  0.001  0.000  0.000  0.000  0.000  0.000  0.000  0.000  0.000  0.000  0.000  0.000  0.000  0.037
   14  0.000  0.000  0.036  0.001  0.000  0.000  0.000  0.000  0.000  0.000  0.000  0.000  0.000  0.000  0.000  0.000  0.037
   15  0.000  0.001  0.036  0.000  0.000  0.000  0.000  0.000  0.000  0.000  0.000  0.000  0.000  0.000  0.000  0.000  0.037
   16  0.000  0.001  0.036  0.000  0.000  0.000  0.000  0.000  0.000  0.000  0.000  0.000  0.000  0.000  0.000  0.000  0.037
   17  0.000  0.000  0.036  0.001  0.000  0.000  0.000  0.000  0.000  0.000  0.000  0.000  0.000  0.000  0.000  0.000  0.037
   18  0.000  0.000  0.036  0.001  0.000  0.000  0.000  0.000  0.000  0.000  0.000  0.000  0.000  0.000  0.000  0.000  0.037
   19  0.000  0.000  0.002  0.000  0.000  0.000  0.000  0.000  0.000  0.000  0.000  0.000  0.001  0.000  0.000  0.001  0.005
   20  0.000  0.000  0.002  0.000  0.000  0.000  0.000  0.000  0.000  0.000  0.000  0.000  0.001  0.000  0.000  0.001  0.005
   21  0.000  0.000  0.002  0.000  0.000  0.000  0.000  0.000  0.000  0.000  0.000  0.000  0.001  0.000  0.000  0.001  0.005
   22  0.000  0.000  0.002  0.000  0.000  0.000  0.000  0.000  0.000  0.000  0.000  0.000  0.001  0.000  0.000  0.001  0.005
   23  0.000  0.000  0.002  0.000  0.000  0.000  0.000  0.000  0.000  0.000  0.000  0.000  0.001  0.000  0.000  0.001  0.005
   24  0.000  0.000  0.002  0.000  0.000  0.000  0.000  0.000  0.000  0.000  0.000  0.000  0.001  0.000  0.000  0.001  0.005
tot    0.002  0.006  0.558  0.006  0.002  0.001  0.009  0.001  0.002  0.001  0.000  0.000  0.005  0.000  0.000  0.006  0.599
```

The filled states of r²SCAN, per eV and atom, summed from VASP's projections with a Gaussian of standard deviation 0.15 eV, and the two spectra in barns per eV and atom, are below. Rows with next to no filled states are left out.

| Binding energy (eV) | Li s | Li p | Ge s | Ge p | Ge d | Se s | Se p | La s | La p | La d | La f | At 1.5 keV | At 6 keV |
| --- | --- | --- | --- | --- | --- | --- | --- | --- | --- | --- | --- | --- | --- |
| -0.2 | 0.000 | 0.000 | 0.000 | 0.000 | 0.000 | 0.000 | 0.003 | 0.000 | 0.000 | 0.000 | 0.000 | 20.8 | 0.546 |
| 0.0 | 0.000 | 0.000 | 0.000 | 0.000 | 0.000 | 0.000 | 0.026 | 0.000 | 0.001 | 0.001 | 0.001 | 74.9 | 1.96 |
| 0.2 | 0.000 | 0.001 | 0.000 | 0.001 | 0.001 | 0.000 | 0.117 | 0.000 | 0.003 | 0.003 | 0.005 | 184 | 4.81 |
| 0.4 | 0.000 | 0.002 | 0.000 | 0.002 | 0.001 | 0.001 | 0.263 | 0.000 | 0.006 | 0.010 | 0.012 | 325 | 8.46 |
| 0.6 | 0.000 | 0.003 | 0.001 | 0.003 | 0.002 | 0.002 | 0.358 | 0.001 | 0.007 | 0.016 | 0.017 | 445 | 11.6 |
| 0.8 | 0.000 | 0.003 | 0.001 | 0.003 | 0.002 | 0.002 | 0.387 | 0.001 | 0.007 | 0.022 | 0.017 | 531 | 13.8 |
| 1.0 | 0.001 | 0.003 | 0.001 | 0.005 | 0.002 | 0.003 | 0.444 | 0.001 | 0.010 | 0.034 | 0.019 | 602 | 15.7 |
| 1.2 | 0.001 | 0.004 | 0.001 | 0.006 | 0.003 | 0.003 | 0.494 | 0.001 | 0.012 | 0.046 | 0.020 | 644 | 16.8 |
| 1.4 | 0.001 | 0.004 | 0.001 | 0.006 | 0.003 | 0.003 | 0.457 | 0.001 | 0.013 | 0.047 | 0.016 | 633 | 16.6 |
| 1.6 | 0.001 | 0.004 | 0.001 | 0.006 | 0.003 | 0.004 | 0.398 | 0.001 | 0.012 | 0.041 | 0.012 | 597 | 15.8 |
| 1.8 | 0.001 | 0.006 | 0.001 | 0.007 | 0.003 | 0.005 | 0.387 | 0.002 | 0.012 | 0.037 | 0.010 | 587 | 15.7 |
| 2.0 | 0.001 | 0.008 | 0.001 | 0.009 | 0.003 | 0.006 | 0.423 | 0.002 | 0.014 | 0.041 | 0.009 | 613 | 16.6 |
| 2.2 | 0.002 | 0.009 | 0.002 | 0.010 | 0.003 | 0.007 | 0.472 | 0.003 | 0.017 | 0.049 | 0.008 | 628 | 17.2 |
| 2.4 | 0.002 | 0.008 | 0.002 | 0.009 | 0.003 | 0.006 | 0.415 | 0.004 | 0.016 | 0.044 | 0.006 | 588 | 16.2 |
| 2.6 | 0.003 | 0.007 | 0.001 | 0.007 | 0.002 | 0.005 | 0.341 | 0.004 | 0.014 | 0.038 | 0.004 | 507 | 14 |
| 2.8 | 0.004 | 0.004 | 0.001 | 0.007 | 0.002 | 0.004 | 0.266 | 0.004 | 0.010 | 0.029 | 0.003 | 433 | 12.1 |
| 3.0 | 0.008 | 0.003 | 0.001 | 0.009 | 0.002 | 0.005 | 0.269 | 0.007 | 0.008 | 0.024 | 0.002 | 387 | 10.9 |
| 3.2 | 0.008 | 0.002 | 0.001 | 0.011 | 0.002 | 0.004 | 0.254 | 0.008 | 0.008 | 0.021 | 0.002 | 336 | 9.57 |
| 3.4 | 0.003 | 0.001 | 0.001 | 0.012 | 0.001 | 0.003 | 0.154 | 0.005 | 0.004 | 0.012 | 0.001 | 273 | 7.76 |
| 3.6 | 0.001 | 0.001 | 0.001 | 0.029 | 0.001 | 0.004 | 0.131 | 0.003 | 0.003 | 0.007 | 0.001 | 244 | 6.84 |
| 3.8 | 0.001 | 0.000 | 0.000 | 0.044 | 0.001 | 0.005 | 0.161 | 0.002 | 0.004 | 0.007 | 0.001 | 256 | 7.1 |
| 4.0 | 0.001 | 0.001 | 0.000 | 0.049 | 0.001 | 0.006 | 0.183 | 0.002 | 0.004 | 0.009 | 0.001 | 265 | 7.31 |
| 4.2 | 0.001 | 0.001 | 0.000 | 0.043 | 0.001 | 0.005 | 0.161 | 0.002 | 0.003 | 0.009 | 0.000 | 235 | 6.47 |
| 4.4 | 0.000 | 0.000 | 0.001 | 0.029 | 0.000 | 0.004 | 0.104 | 0.001 | 0.002 | 0.005 | 0.000 | 171 | 4.73 |
| 4.6 | 0.000 | 0.000 | 0.000 | 0.016 | 0.000 | 0.002 | 0.055 | 0.001 | 0.001 | 0.002 | 0.000 | 105 | 2.91 |
| 4.8 | 0.000 | 0.000 | 0.000 | 0.009 | 0.000 | 0.001 | 0.028 | 0.000 | 0.001 | 0.001 | 0.000 | 54.9 | 1.52 |
| 5.0 | 0.000 | 0.000 | 0.000 | 0.003 | 0.000 | 0.000 | 0.008 | 0.000 | 0.000 | 0.000 | 0.000 | 23.2 | 0.644 |
| 5.2 | 0.000 | 0.000 | 0.000 | 0.000 | 0.000 | 0.000 | 0.001 | 0.000 | 0.000 | 0.000 | 0.000 | 6.95 | 0.192 |
| 7.2 | 0.000 | 0.000 | 0.002 | 0.000 | 0.000 | 0.001 | 0.001 | 0.000 | 0.000 | 0.000 | 0.000 | 36.4 | 1.85 |
| 7.4 | 0.000 | 0.000 | 0.029 | 0.000 | 0.000 | 0.017 | 0.013 | 0.000 | 0.001 | 0.000 | 0.000 | 108 | 5.48 |
| 7.6 | 0.000 | 0.000 | 0.105 | 0.000 | 0.000 | 0.062 | 0.049 | 0.000 | 0.002 | 0.001 | 0.000 | 182 | 9.22 |
| 7.8 | 0.000 | 0.000 | 0.096 | 0.000 | 0.000 | 0.056 | 0.045 | 0.000 | 0.002 | 0.001 | 0.000 | 173 | 8.8 |
| 8.0 | 0.000 | 0.000 | 0.019 | 0.000 | 0.000 | 0.011 | 0.009 | 0.000 | 0.000 | 0.000 | 0.000 | 93.3 | 4.73 |
| 8.2 | 0.000 | 0.000 | 0.001 | 0.000 | 0.000 | 0.000 | 0.000 | 0.000 | 0.000 | 0.000 | 0.000 | 28.1 | 1.43 |
| 11.2 | 0.000 | 0.000 | 0.000 | 0.000 | 0.000 | 0.001 | 0.000 | 0.000 | 0.000 | 0.000 | 0.000 | 63 | 3.67 |
| 11.4 | 0.000 | 0.000 | 0.000 | 0.000 | 0.000 | 0.052 | 0.000 | 0.000 | 0.004 | 0.000 | 0.000 | 252 | 14.7 |
| 11.6 | 0.000 | 0.001 | 0.000 | 0.000 | 0.000 | 0.429 | 0.000 | 0.001 | 0.035 | 0.003 | 0.000 | 567 | 33 |
| 11.8 | 0.001 | 0.003 | 0.001 | 0.001 | 0.000 | 0.750 | 0.000 | 0.002 | 0.064 | 0.005 | 0.001 | 732 | 42.6 |
| 12.0 | 0.001 | 0.001 | 0.001 | 0.001 | 0.000 | 0.335 | 0.000 | 0.001 | 0.032 | 0.002 | 0.000 | 615 | 35.7 |
| 12.2 | 0.000 | 0.000 | 0.000 | 0.003 | 0.001 | 0.170 | 0.001 | 0.000 | 0.010 | 0.001 | 0.000 | 533 | 30.8 |
| 12.4 | 0.000 | 0.000 | 0.001 | 0.014 | 0.004 | 0.533 | 0.002 | 0.001 | 0.025 | 0.002 | 0.000 | 645 | 37.1 |
| 12.6 | 0.000 | 0.000 | 0.001 | 0.016 | 0.004 | 0.629 | 0.003 | 0.001 | 0.030 | 0.002 | 0.000 | 663 | 38.2 |
| 12.8 | 0.000 | 0.000 | 0.001 | 0.007 | 0.002 | 0.271 | 0.001 | 0.001 | 0.013 | 0.001 | 0.000 | 439 | 25.3 |
| 13.0 | 0.000 | 0.000 | 0.000 | 0.001 | 0.000 | 0.039 | 0.000 | 0.000 | 0.002 | 0.000 | 0.000 | 181 | 10.4 |
| 13.2 | 0.000 | 0.000 | 0.000 | 0.000 | 0.000 | 0.002 | 0.000 | 0.000 | 0.000 | 0.000 | 0.000 | 68.2 | 3.92 |
| 13.4 | 0.000 | 0.000 | 0.006 | 0.000 | 0.000 | 0.020 | 0.001 | 0.000 | 0.002 | 0.000 | 0.000 | 95.6 | 5.48 |
| 13.6 | 0.000 | 0.000 | 0.034 | 0.000 | 0.000 | 0.120 | 0.004 | 0.000 | 0.015 | 0.000 | 0.000 | 183 | 10.5 |
| 13.8 | 0.000 | 0.000 | 0.045 | 0.000 | 0.000 | 0.167 | 0.006 | 0.001 | 0.021 | 0.000 | 0.000 | 213 | 12.2 |
| 14.0 | 0.000 | 0.000 | 0.018 | 0.000 | 0.000 | 0.070 | 0.002 | 0.000 | 0.009 | 0.000 | 0.000 | 146 | 8.36 |
| 14.2 | 0.000 | 0.000 | 0.003 | 0.000 | 0.000 | 0.010 | 0.000 | 0.000 | 0.001 | 0.000 | 0.000 | 59.3 | 3.4 |
| 14.4 | 0.000 | 0.000 | 0.000 | 0.000 | 0.000 | 0.000 | 0.000 | 0.000 | 0.000 | 0.000 | 0.000 | 14.5 | 0.832 |
| 16.0 | 0.000 | 0.000 | 0.000 | 0.000 | 0.000 | 0.000 | 0.000 | 0.000 | 0.010 | 0.000 | 0.000 | 313 | 15.8 |
| 16.2 | 0.000 | 0.000 | 0.000 | 0.000 | 0.000 | 0.001 | 0.001 | 0.000 | 0.286 | 0.000 | 0.000 | 1140 | 57.2 |
| 16.4 | 0.000 | 0.000 | 0.000 | 0.000 | 0.000 | 0.014 | 0.005 | 0.000 | 1.655 | 0.000 | 0.000 | 2390 | 121 |
| 16.6 | 0.000 | 0.000 | 0.001 | 0.000 | 0.000 | 0.047 | 0.008 | 0.000 | 2.514 | 0.000 | 0.000 | 3000 | 151 |
| 16.8 | 0.000 | 0.000 | 0.001 | 0.000 | 0.000 | 0.052 | 0.004 | 0.000 | 1.418 | 0.000 | 0.000 | 2280 | 115 |
| 17.0 | 0.000 | 0.000 | 0.000 | 0.000 | 0.000 | 0.015 | 0.001 | 0.000 | 0.288 | 0.000 | 0.000 | 1070 | 53.8 |
| 17.2 | 0.000 | 0.000 | 0.000 | 0.000 | 0.000 | 0.001 | 0.000 | 0.000 | 0.015 | 0.000 | 0.000 | 302 | 15.3 |
| 25.0 | 0.000 | 0.000 | 0.000 | 0.000 | 0.001 | 0.000 | 0.000 | 0.000 | 0.000 | 0.000 | 0.000 | 140 | 0.742 |
| 25.2 | 0.000 | 0.000 | 0.000 | 0.000 | 0.055 | 0.000 | 0.000 | 0.000 | 0.000 | 0.000 | 0.000 | 667 | 3.53 |
| 25.4 | 0.000 | 0.000 | 0.000 | 0.000 | 0.826 | 0.000 | 0.000 | 0.000 | 0.000 | 0.000 | 0.000 | 1730 | 9.14 |
| 25.6 | 0.000 | 0.000 | 0.000 | 0.000 | 2.161 | 0.001 | 0.001 | 0.000 | 0.000 | 0.000 | 0.000 | 2420 | 12.8 |
| 25.8 | 0.000 | 0.000 | 0.000 | 0.000 | 0.993 | 0.001 | 0.000 | 0.000 | 0.000 | 0.000 | 0.000 | 1840 | 9.76 |
| 26.0 | 0.000 | 0.000 | 0.000 | 0.000 | 0.080 | 0.000 | 0.000 | 0.000 | 0.000 | 0.000 | 0.000 | 760 | 4.03 |
| 26.2 | 0.000 | 0.000 | 0.000 | 0.000 | 0.001 | 0.000 | 0.000 | 0.000 | 0.000 | 0.000 | 0.000 | 170 | 0.901 |
| 32.8 | 0.000 | 0.000 | 0.000 | 0.000 | 0.000 | 0.000 | 0.000 | 0.036 | 0.000 | 0.000 | 0.000 | 364 | 25.3 |
| 33.0 | 0.000 | 0.000 | 0.000 | 0.000 | 0.000 | 0.000 | 0.000 | 0.510 | 0.000 | 0.000 | 0.000 | 914 | 63.6 |
| 33.2 | 0.000 | 0.000 | 0.000 | 0.000 | 0.000 | 0.000 | 0.000 | 1.232 | 0.000 | 0.000 | 0.000 | 1240 | 86.4 |
| 33.4 | 0.000 | 0.000 | 0.000 | 0.000 | 0.000 | 0.000 | 0.000 | 0.504 | 0.000 | 0.000 | 0.000 | 911 | 63.3 |
| 33.6 | 0.000 | 0.000 | 0.000 | 0.000 | 0.000 | 0.000 | 0.000 | 0.035 | 0.000 | 0.000 | 0.000 | 361 | 25.1 |

The peaks at 1.5 keV are below. A peak's place in LAK is the energy that has the same share of the electrons above it.

| Phase | Binding energy (eV) | In LAK (eV) | Height (b/eV per atom) | Made of |
| --- | --- | --- | --- | --- |
| LiLa3GeSe7 | 1.3 ± <0.1 | 1.3 | 645 | Se p 82% |
| LiLa3GeSe7 | 2.2 ± <0.1 | 2.2 | 628 | Se p 79% |
| LiLa3GeSe7 | 7.7 ± 0.1 | 7.6 | 191 | Ge s 45%, Se s 31%, Se p 22% |
| LiLa3GeSe7 | 11.8 ± <0.1 | 11.8 | 732 | Se s 89% |
| LiLa3GeSe7 | 12.5 ± <0.1 | 12.5 | 685 | Se s 91% |
| LiLa3GeSe7 | 13.8 ± <0.1 | 13.8 | 213 | Se s 70%, Ge s 16%, La p 11% |
| LiLa3GeSe7 | 16.6 ± 0.1 | 16.7 | 3000 | La p 98% |
| LiLa3GeSe7 | 25.6 ± <0.1 | 25.6 | 2420 | Ge d 100% |
| LiLa3GeSe7 | 33.2 ± 0.1 | 33.3 | 1240 | La s 100% |

### LiCl, a competing phase

In r²SCAN, on a 9×9×9 mesh, the highest filled level is at 0.5385 eV. The settings and the last cycles are below, and then, as a sample of VASP's projections, those of the highest filled band at the first k-point. The atoms are 1 Li, 1 Cl, in that order.

```
ENCUT = 500
ISMEAR = 0
SIGMA = 0.03
METAGGA = R2SCAN
LORBIT = 1
RWIGS = 1.28 1.1

       N       E                     dE             d eps       ncg     rms          rms(c)
DAV:   5    -0.143195406820E+02   -0.42012E-04   -0.15118E-05  1856   0.367E-02    0.136E-02
DAV:   6    -0.143195407926E+02   -0.11054E-06   -0.59867E-07  1392   0.695E-03
   1 F= -.14319541E+02 E0= -.14319541E+02  d E =-.339147E-51

band     5 # energy    0.53847816 # occ.  2.00000000
ion      s     py     pz     px    dxy    dyz    dz2    dxz  x2-y2    tot
    1  0.000  0.012  0.000  0.012  0.000  0.000  0.000  0.000  0.000  0.024
    2  0.000  0.338  0.000  0.338  0.000  0.000  0.000  0.000  0.000  0.676
tot    0.000  0.350  0.000  0.350  0.000  0.000  0.000  0.000  0.000  0.701
```

In LAK, on a 9×9×9 mesh, the highest filled level is at 0.5016 eV. The settings and the last cycles are below, and then, as a sample of VASP's projections, those of the highest filled band at the first k-point. The atoms are 1 Li, 1 Cl, in that order.

```
ENCUT = 500
ISMEAR = 0
SIGMA = 0.03
METAGGA = LAK
LORBIT = 1
RWIGS = 1.28 1.1

       N       E                     dE             d eps       ncg     rms          rms(c)
DAV:   6    -0.768970705628E+01    0.18550E-04   -0.91682E-06  1952   0.130E-02    0.111E-02
DAV:   7    -0.768970604228E+01    0.10140E-05   -0.21213E-07   992   0.308E-03
   1 F= -.76897060E+01 E0= -.76897060E+01  d E =-.352073E-25

band     5 # energy    0.50155888 # occ.  2.00000000
ion      s     py     pz     px    dxy    dyz    dz2    dxz  x2-y2    tot
    1  0.000  0.012  0.000  0.012  0.000  0.000  0.000  0.000  0.000  0.024
    2  0.000  0.337  0.000  0.337  0.000  0.000  0.000  0.000  0.000  0.675
tot    0.000  0.349  0.000  0.349  0.000  0.000  0.000  0.000  0.000  0.699
```

The filled states of r²SCAN, per eV and atom, summed from VASP's projections with a Gaussian of standard deviation 0.15 eV, and the two spectra in barns per eV and atom, are below. Rows with next to no filled states are left out.

| Binding energy (eV) | Li s | Li p | Li d | Cl s | Cl p | At 1.5 keV | At 6 keV |
| --- | --- | --- | --- | --- | --- | --- | --- |
| -0.4 | 0.000 | 0.000 | 0.000 | 0.000 | 0.002 | 16.4 | 0.169 |
| -0.2 | 0.000 | 0.001 | 0.001 | 0.000 | 0.044 | 66.7 | 0.689 |
| 0.0 | 0.000 | 0.005 | 0.005 | 0.000 | 0.268 | 176 | 1.82 |
| 0.2 | 0.000 | 0.013 | 0.014 | 0.000 | 0.664 | 320 | 3.31 |
| 0.4 | 0.002 | 0.021 | 0.021 | 0.001 | 0.921 | 430 | 4.45 |
| 0.6 | 0.003 | 0.030 | 0.020 | 0.001 | 0.937 | 467 | 4.85 |
| 0.8 | 0.007 | 0.036 | 0.015 | 0.001 | 0.861 | 449 | 4.68 |
| 1.0 | 0.011 | 0.040 | 0.010 | 0.002 | 0.790 | 402 | 4.22 |
| 1.2 | 0.009 | 0.039 | 0.008 | 0.003 | 0.654 | 331 | 3.5 |
| 1.4 | 0.006 | 0.027 | 0.005 | 0.002 | 0.400 | 257 | 2.75 |
| 1.6 | 0.010 | 0.026 | 0.004 | 0.003 | 0.383 | 215 | 2.34 |
| 1.8 | 0.013 | 0.025 | 0.004 | 0.004 | 0.374 | 200 | 2.19 |
| 2.0 | 0.016 | 0.020 | 0.004 | 0.004 | 0.328 | 198 | 2.19 |
| 2.2 | 0.023 | 0.018 | 0.004 | 0.005 | 0.355 | 220 | 2.44 |
| 2.4 | 0.035 | 0.032 | 0.006 | 0.005 | 0.527 | 256 | 2.8 |
| 2.6 | 0.037 | 0.040 | 0.005 | 0.004 | 0.572 | 252 | 2.71 |
| 2.8 | 0.024 | 0.027 | 0.003 | 0.002 | 0.362 | 183 | 1.96 |
| 3.0 | 0.008 | 0.010 | 0.001 | 0.000 | 0.120 | 93.5 | 0.99 |
| 3.2 | 0.001 | 0.002 | 0.000 | 0.000 | 0.017 | 32.1 | 0.338 |
| 3.4 | 0.000 | 0.000 | 0.000 | 0.000 | 0.001 | 7.15 | 0.0749 |
| 12.8 | 0.000 | 0.000 | 0.000 | 0.009 | 0.000 | 158 | 5.7 |
| 13.0 | 0.000 | 0.001 | 0.001 | 0.188 | 0.000 | 539 | 19.4 |
| 13.2 | 0.002 | 0.008 | 0.006 | 0.906 | 0.000 | 1080 | 39.1 |
| 13.4 | 0.004 | 0.015 | 0.006 | 1.258 | 0.000 | 1350 | 48.5 |
| 13.6 | 0.006 | 0.010 | 0.002 | 0.787 | 0.001 | 1100 | 39.7 |
| 13.8 | 0.006 | 0.004 | 0.000 | 0.373 | 0.000 | 653 | 23.5 |
| 14.0 | 0.004 | 0.001 | 0.000 | 0.149 | 0.000 | 302 | 10.9 |
| 14.2 | 0.001 | 0.000 | 0.000 | 0.030 | 0.000 | 108 | 3.88 |
| 14.4 | 0.000 | 0.000 | 0.000 | 0.002 | 0.000 | 27.3 | 0.984 |

The peaks at 1.5 keV are below. A peak's place in LAK is the energy that has the same share of the electrons above it.

| Phase | Binding energy (eV) | In LAK (eV) | Height (b/eV per atom) | Made of |
| --- | --- | --- | --- | --- |
| LiCl | 0.6 ± <0.1 | 0.6 | 467 | Cl p 100% |
| LiCl | 2.5 ± 0.1 | 2.4 | 262 | Cl p 97% |
| LiCl | 13.4 ± 0.2 | 13.6 | 1350 | Cl s 100% |

### LaCl3, a competing phase

In r²SCAN, on a 6×4×4 mesh, the highest filled level is at 2.5391 eV. The settings and the last cycles are below, and then, as a sample of VASP's projections, those of the highest filled band at the first k-point. The atoms are 6 Cl, 2 La, in that order.

```
ENCUT = 500
ISMEAR = 0
SIGMA = 0.03
METAGGA = R2SCAN
LORBIT = 1
RWIGS = 1.1 1.45

       N       E                     dE             d eps       ncg     rms          rms(c)
DAV:   8    -0.117526891873E+03    0.79982E-05   -0.18372E-04  2384   0.200E-01    0.157E-01
DAV:   9    -0.117526899192E+03   -0.73190E-05   -0.15864E-05  1248   0.309E-02
   1 F= -.11752690E+03 E0= -.11752690E+03  d E =-.467676E-15

band    32 # energy    2.52426925 # occ.  2.00000000
ion      s     py     pz     px    dxy    dyz    dz2    dxz  x2-y2  fy3x2   fxyz   fyz2    fz3   fxz2   fzx2    fx3    tot
    1  0.000  0.054  0.000  0.079  0.000  0.000  0.000  0.000  0.000  0.000  0.000  0.000  0.000  0.000  0.000  0.000  0.133
    2  0.000  0.037  0.000  0.054  0.000  0.000  0.000  0.000  0.000  0.000  0.000  0.000  0.000  0.000  0.000  0.000  0.090
    3  0.000  0.054  0.000  0.079  0.000  0.000  0.000  0.000  0.000  0.000  0.000  0.000  0.000  0.000  0.000  0.000  0.133
    4  0.000  0.037  0.000  0.054  0.000  0.000  0.000  0.000  0.000  0.000  0.000  0.000  0.000  0.000  0.000  0.000  0.090
    5  0.000  0.029  0.000  0.085  0.000  0.000  0.000  0.000  0.000  0.000  0.000  0.000  0.000  0.000  0.000  0.000  0.114
    6  0.000  0.029  0.000  0.085  0.000  0.000  0.000  0.000  0.000  0.000  0.000  0.000  0.000  0.000  0.000  0.000  0.114
    7  0.000  0.003  0.000  0.003  0.000  0.000  0.000  0.000  0.003  0.000  0.000  0.000  0.000  0.000  0.000  0.000  0.009
    8  0.000  0.003  0.000  0.003  0.000  0.000  0.000  0.000  0.003  0.000  0.000  0.000  0.000  0.000  0.000  0.000  0.009
tot    0.000  0.244  0.000  0.440  0.000  0.000  0.000  0.000  0.006  0.000  0.000  0.000  0.000  0.000  0.000  0.000  0.691
```

In LAK, on a 6×4×4 mesh, the highest filled level is at 2.5441 eV. The settings and the last cycles are below, and then, as a sample of VASP's projections, those of the highest filled band at the first k-point. The atoms are 6 Cl, 2 La, in that order.

```
ENCUT = 500
ISMEAR = 0
SIGMA = 0.03
METAGGA = LAK
LORBIT = 1
RWIGS = 1.1 1.45

       N       E                     dE             d eps       ncg     rms          rms(c)
DAV:   8     0.531675332960E+02   -0.15573E-03   -0.35555E-04  1936   0.143E-01    0.931E-02
DAV:   9     0.531675285112E+02   -0.47849E-05   -0.61266E-06  1008   0.713E-02
   1 F= 0.53167529E+02 E0= 0.53167529E+02  d E =-.463507E-17

band    32 # energy    2.51508637 # occ.  2.00000000
ion      s     py     pz     px    dxy    dyz    dz2    dxz  x2-y2  fy3x2   fxyz   fyz2    fz3   fxz2   fzx2    fx3    tot
    1  0.000  0.117  0.000  0.002  0.000  0.000  0.000  0.000  0.000  0.000  0.000  0.000  0.000  0.000  0.000  0.000  0.119
    2  0.000  0.128  0.000  0.000  0.000  0.000  0.000  0.000  0.000  0.000  0.000  0.000  0.000  0.000  0.000  0.000  0.129
    3  0.000  0.117  0.000  0.002  0.000  0.000  0.000  0.000  0.000  0.000  0.000  0.000  0.000  0.000  0.000  0.000  0.119
    4  0.000  0.128  0.000  0.000  0.000  0.000  0.000  0.000  0.000  0.000  0.000  0.000  0.000  0.000  0.000  0.000  0.129
    5  0.000  0.088  0.000  0.000  0.000  0.000  0.000  0.000  0.000  0.000  0.000  0.000  0.000  0.000  0.000  0.000  0.088
    6  0.000  0.088  0.000  0.000  0.000  0.000  0.000  0.000  0.000  0.000  0.000  0.000  0.000  0.000  0.000  0.000  0.088
    7  0.000  0.006  0.000  0.000  0.002  0.000  0.000  0.000  0.001  0.000  0.000  0.000  0.000  0.000  0.000  0.000  0.009
    8  0.000  0.006  0.000  0.000  0.002  0.000  0.000  0.000  0.001  0.000  0.000  0.000  0.000  0.000  0.000  0.000  0.009
tot    0.000  0.678  0.000  0.004  0.005  0.000  0.000  0.000  0.001  0.000  0.000  0.000  0.000  0.000  0.000  0.000  0.689
```

The filled states of r²SCAN, per eV and atom, summed from VASP's projections with a Gaussian of standard deviation 0.15 eV, and the two spectra in barns per eV and atom, are below. Rows with next to no filled states are left out.

| Binding energy (eV) | Cl s | Cl p | La s | La p | La d | La f | At 1.5 keV | At 6 keV |
| --- | --- | --- | --- | --- | --- | --- | --- | --- |
| -0.4 | 0.000 | 0.002 | 0.000 | 0.000 | 0.000 | 0.000 | 24.3 | 0.322 |
| -0.2 | 0.000 | 0.054 | 0.000 | 0.001 | 0.000 | 0.000 | 101 | 1.33 |
| 0.0 | 0.001 | 0.379 | 0.000 | 0.006 | 0.004 | 0.003 | 264 | 3.43 |
| 0.2 | 0.002 | 0.892 | 0.000 | 0.011 | 0.013 | 0.010 | 457 | 5.88 |
| 0.4 | 0.003 | 1.092 | 0.001 | 0.012 | 0.022 | 0.015 | 583 | 7.47 |
| 0.6 | 0.004 | 1.014 | 0.001 | 0.011 | 0.025 | 0.015 | 624 | 8.08 |
| 0.8 | 0.005 | 1.066 | 0.001 | 0.014 | 0.027 | 0.016 | 629 | 8.32 |
| 1.0 | 0.004 | 0.980 | 0.001 | 0.015 | 0.030 | 0.016 | 617 | 8.36 |
| 1.2 | 0.004 | 0.949 | 0.001 | 0.015 | 0.034 | 0.017 | 591 | 8.18 |
| 1.4 | 0.003 | 0.862 | 0.002 | 0.014 | 0.033 | 0.015 | 555 | 7.87 |
| 1.6 | 0.004 | 0.803 | 0.003 | 0.014 | 0.032 | 0.012 | 517 | 7.62 |
| 1.8 | 0.004 | 0.690 | 0.003 | 0.016 | 0.029 | 0.009 | 492 | 7.66 |
| 2.0 | 0.005 | 0.717 | 0.003 | 0.021 | 0.032 | 0.007 | 491 | 8.03 |
| 2.2 | 0.006 | 0.765 | 0.004 | 0.024 | 0.038 | 0.006 | 483 | 8.13 |
| 2.4 | 0.005 | 0.609 | 0.004 | 0.019 | 0.032 | 0.004 | 446 | 7.58 |
| 2.6 | 0.004 | 0.561 | 0.005 | 0.015 | 0.031 | 0.003 | 410 | 6.93 |
| 2.8 | 0.004 | 0.625 | 0.009 | 0.012 | 0.037 | 0.002 | 371 | 6.2 |
| 3.0 | 0.003 | 0.474 | 0.009 | 0.006 | 0.027 | 0.001 | 276 | 4.57 |
| 3.2 | 0.001 | 0.146 | 0.003 | 0.001 | 0.008 | 0.000 | 144 | 2.37 |
| 3.4 | 0.000 | 0.015 | 0.000 | 0.000 | 0.001 | 0.000 | 48.5 | 0.789 |
| 3.6 | 0.000 | 0.001 | 0.000 | 0.000 | 0.000 | 0.000 | 10.1 | 0.162 |
| 12.4 | 0.012 | 0.000 | 0.000 | 0.006 | 0.000 | 0.000 | 185 | 7.65 |
| 12.6 | 0.164 | 0.000 | 0.000 | 0.086 | 0.000 | 0.000 | 556 | 22.9 |
| 12.8 | 0.540 | 0.001 | 0.000 | 0.272 | 0.001 | 0.000 | 1070 | 43.6 |
| 13.0 | 0.715 | 0.001 | 0.001 | 0.301 | 0.002 | 0.000 | 1500 | 60.1 |
| 13.2 | 0.989 | 0.002 | 0.001 | 0.247 | 0.004 | 0.001 | 1740 | 68.1 |
| 13.4 | 1.196 | 0.002 | 0.001 | 0.178 | 0.005 | 0.001 | 1660 | 64 |
| 13.6 | 0.759 | 0.001 | 0.002 | 0.090 | 0.003 | 0.001 | 1200 | 45.7 |
| 13.8 | 0.229 | 0.001 | 0.001 | 0.037 | 0.001 | 0.000 | 615 | 23.4 |
| 14.0 | 0.058 | 0.000 | 0.001 | 0.011 | 0.000 | 0.000 | 233 | 8.94 |
| 14.2 | 0.024 | 0.000 | 0.000 | 0.003 | 0.000 | 0.000 | 91.4 | 3.71 |
| 14.4 | 0.006 | 0.000 | 0.000 | 0.003 | 0.000 | 0.000 | 146 | 7.05 |
| 14.6 | 0.002 | 0.001 | 0.000 | 0.094 | 0.000 | 0.000 | 511 | 25.4 |
| 14.8 | 0.021 | 0.005 | 0.000 | 0.684 | 0.000 | 0.000 | 1220 | 60.4 |
| 15.0 | 0.090 | 0.010 | 0.000 | 1.388 | 0.000 | 0.000 | 1810 | 89.3 |
| 15.2 | 0.137 | 0.007 | 0.000 | 1.031 | 0.000 | 0.000 | 1860 | 90.7 |
| 15.4 | 0.179 | 0.005 | 0.001 | 0.681 | 0.000 | 0.000 | 1620 | 78 |
| 15.6 | 0.254 | 0.005 | 0.000 | 0.753 | 0.000 | 0.000 | 1370 | 65 |
| 15.8 | 0.172 | 0.004 | 0.000 | 0.483 | 0.000 | 0.000 | 954 | 44.9 |
| 16.0 | 0.035 | 0.001 | 0.000 | 0.096 | 0.000 | 0.000 | 447 | 21 |
| 16.2 | 0.002 | 0.000 | 0.000 | 0.005 | 0.000 | 0.000 | 127 | 5.98 |
| 31.2 | 0.000 | 0.000 | 0.010 | 0.000 | 0.000 | 0.000 | 234 | 16.3 |
| 31.4 | 0.000 | 0.000 | 0.258 | 0.000 | 0.000 | 0.000 | 722 | 50.2 |
| 31.6 | 0.000 | 0.000 | 1.120 | 0.000 | 0.000 | 0.000 | 1200 | 83.6 |
| 31.8 | 0.000 | 0.000 | 0.824 | 0.000 | 0.000 | 0.000 | 1080 | 75.1 |
| 32.0 | 0.000 | 0.000 | 0.103 | 0.000 | 0.000 | 0.000 | 525 | 36.5 |
| 32.2 | 0.000 | 0.000 | 0.002 | 0.000 | 0.000 | 0.000 | 138 | 9.58 |

The peaks at 1.5 keV are below. A peak's place in LAK is the energy that has the same share of the electrons above it.

| Phase | Binding energy (eV) | In LAK (eV) | Height (b/eV per atom) | Made of |
| --- | --- | --- | --- | --- |
| LaCl3 | 0.7 ± <0.1 | 0.7 | 629 | Cl p 86% |
| LaCl3 | 13.3 ± 0.2 | 13.5 | 1750 | Cl s 80%, La p 20% |
| LaCl3 | 15.1 ± 0.1 | 15.2 | 1900 | La p 91% |
| LaCl3 | 31.7 ± 0.1 | 31.8 | 1230 | La s 100% |

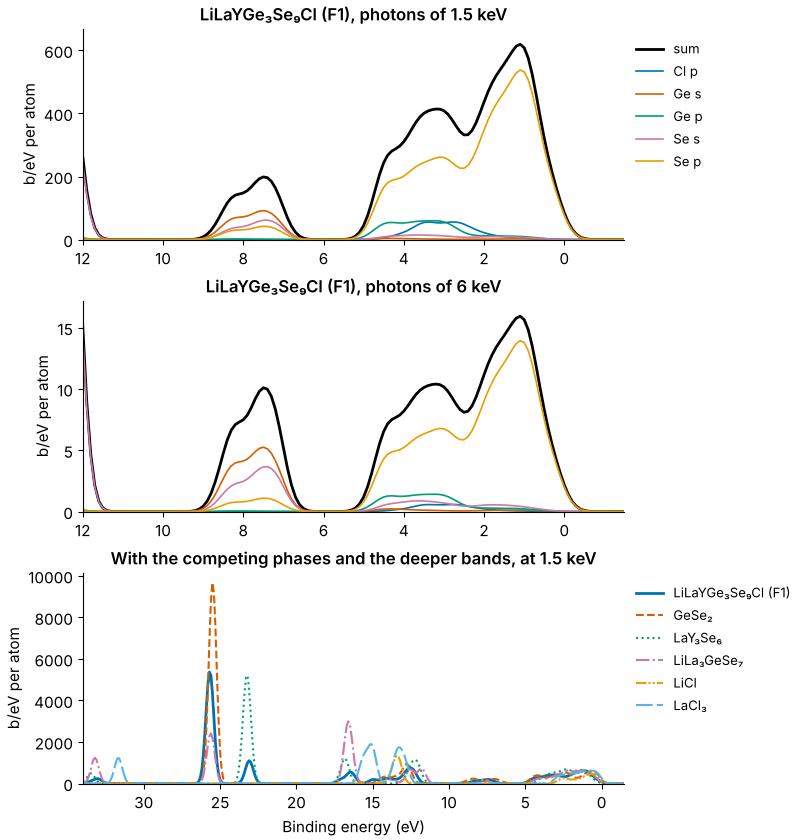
The valence photoemission of LiLaYGe3Se9Cl (F1) in r²SCAN without spin–orbit coupling, by orbital at two photon energies, and beside its competing phases. Each crystal's energies are counted from its own valence top, or Fermi level if it has no gap, and lines are drawn 0.6 eV wide. The first two panels are scaled to the upper band, so a deeper peak may run off them.

Each is the whole time from the start to the converged result. Like runs can differ several times over from one machine to another.

```
```

## X-ray absorption at the K edges of LiLaYGe3Se9Cl, polymorph F1

At a K edge an X-ray lifts a 1s electron into the empty states that have p character at the same atom. The edge's place follows the atom's charge, and its shape the neighbours' arrangement, so it is a fingerprint of the site that needs no long-range order. An electron-loss spectrum at small angles has the same shape.

The hole pulls those states down, so it is put in. For each absorbing site a supercell is converged in r²SCAN at a cutoff of 450 eV, with the atoms held and one electron taken from that atom's 1s shell. With that density held, many more bands are found on a mesh at least as fine, and VASP sums the dipole transitions into the imaginary permittivity ε₂. It prints that multiplied by the factor CH_AMPLIFICATION, and the cross-section is σ = ωε₂V/c, with V the supercell's volume.

A transition's energy is the cost of making the hole, plus the empty level's own energy, which in a metal is counted from the Fermi level. That holds a constant of the absorber's PAW file, so only differences between crystals have meaning. The absorbing atom can have a fuller PAW file than the others, with its hole or without, so one supercell's energy and count of electrons can differ from one absorbing element to the next. The holes are made on sites that are picked to differ in the ground state's core levels and in neighbours, and each stands for the sites that are most like it in both. Quadrupole transitions, spin–orbit coupling, vibrations, multiplets and the hole's lifetime are left out.

Ordering of polymorph F1: F1-1, P1, 64 atoms, standing for orderings with 84% of the polymorph's weight at 300 K. Within 0.1 Å F1-1 has the symmetry Pm, so small splittings between sites which that makes alike may be left over from the relaxation.

For reference, GeSe2, LaY3Se6, LiLa3GeSe7, LiCl and LaCl3 are relaxed in the same way and put through the same calculation. They made up the lowest mixture of competing phases at 0 K in the learned potential of the structure search. DFT may favour another mixture, so a sample that split could hold other phases, with other spectra.

### LiLaYGe3Se9Cl, polymorph F1, ordering F1-1

Within 0.02 Å its space group is P1, and its cell of 64 atoms has these vectors in Å, which fix x, y and z: a₁ = (12.1710, 0.0515, 0.0027); a₂ = (5.9063, 10.7908, 0.0016); a₃ = (0.0051, 0.0006, 15.3530). Each atom's number in VASP's tables for this cell (a supercell has its own), its site and its fractional coordinates are:

(This output is printed above, under “Field gradients at the nuclei of LiLaYGe3Se9Cl, polymorph F1”.)

(This table is printed above, under “Field gradients at the nuclei of LiLaYGe3Se9Cl, polymorph F1”.)

Its holes are made in a supercell of 64 atoms, in which a hole's images lie at least 12.2 Å away. The electron leaves the cell, whose charge a uniform background cancels.

With this electronic permittivity, from r²SCAN for independent particles, the images' energy is 0.249 eV.

```
  frequency dependent      REAL DIELECTRIC FUNCTION (independent particle, no local field effects) density-density
     E(ev)        X           Y           Z
  ------------------------------------------------
    0.000000    6.081141    6.410135    6.751648
```

Only the diagonal is shown and used.

A hole in Li1's 1s shell, on a 2×2×2 mesh. The settings with the hole are below, and then the last cycles without it and with it.

(This output is printed above, under “Core-level photoemission of LiLaYGe3Se9Cl, polymorph F1”.)

The transitions use 1320 bands on a 3×3×2 mesh, and are amplified 90 times. These are VASP's rows round the strongest, with the energy in eV on its own scale and ε₂ along xx, yy and zz, cut of the off-diagonal columns, which aren't used:

```
     54.187181834490      0.014292335604      0.000595690380      0.027100925643
     54.211490515097      0.028428972668      0.001057744619      0.050502533617
     54.235799195703      0.082139539699      0.002845525621      0.137389649693
     54.260107876309      0.239515651450      0.008465417495      0.391464775802
     54.284416556916      0.548188438331      0.020196633256      0.885113840604
     54.308725237522      0.931524814152      0.035628509817      1.490505405365
     54.333033918128      1.138383213144      0.044887362305      1.808657537941
     54.357342598735      0.983809147301      0.040059347193      1.550904044361
     54.381651279341      0.630312784794      0.027135859132      0.978720460011
     54.405959959947      0.355168365986      0.017012602701      0.535177887827
     54.430268640554      0.208923199099      0.011413226064      0.304703424081
     54.454577321160      0.114377240849      0.007056601247      0.163925465295
     54.478886001766      0.048117874409      0.003398369453      0.067757315177
```

In the strongest row the mean of xx, yy and zz is 0.997, so before any further broadening σ = 54.3 eV × (0.997/90) × 2012 Å³/(ħc = 1973.3 eV Å) = 61.4 Mb, as 1 Å² is 100 Mb. The table's scale differs from the bands' by a constant, and on theirs that row is at 2.12 eV.

With the PAW file's arbitrary constant, the hole changes the energy by (-977.284) − (-985.606) = 8.322 eV, and the lowest empty level is at 1.841 eV. So on the scale with that constant, which isn't the photon's energy, the transitions begin at 10.162 eV. This site stands for Li1, Li4.

A hole in Li2's 1s shell, on a 2×2×2 mesh. The settings with the hole are below, and then the last cycles without it and with it.

(This output is printed above, under “Core-level photoemission of LiLaYGe3Se9Cl, polymorph F1”.)

The transitions use 1320 bands on a 3×3×2 mesh, and are amplified 90 times. These are VASP's rows round the strongest, with the energy in eV on its own scale and ε₂ along xx, yy and zz, cut of the off-diagonal columns, which aren't used:

```
     57.744985028835      0.095591602294      0.521489624046      0.301280551471
     57.769313473754      0.113580366882      0.494763708797      0.334377743877
     57.793641918672      0.128536078817      0.467801864051      0.339210321095
     57.817970363590      0.148638390829      0.429381127011      0.347010647833
     57.842298808508      0.175428032714      0.395488546333      0.417078431556
     57.866627253426      0.192363739309      0.410493675922      0.533788342409
     57.890955698344      0.188218900105      0.440877235765      0.626602379341
     57.915284143262      0.177662395597      0.409094205572      0.634156670603
     57.939612588181      0.184807239467      0.338935423040      0.542901477562
     57.963941033099      0.215215710300      0.306290284522      0.403234504874
     57.988269478017      0.247127726303      0.310909635902      0.286902773212
     58.012597922935      0.249362504660      0.302883203490      0.218276759455
     58.036926367853      0.217266134205      0.261942120340      0.186662028534
```

In the strongest row the mean of xx, yy and zz is 0.419, so before any further broadening σ = 57.9 eV × (0.419/90) × 2012 Å³/(ħc = 1973.3 eV Å) = 27.4 Mb, as 1 Å² is 100 Mb. The table's scale differs from the bands' by a constant, and on theirs that row is at 5.68 eV.

With the PAW file's arbitrary constant, the hole changes the energy by (-978.004) − (-985.604) = 7.600 eV, and the lowest empty level is at 1.831 eV. So on the scale with that constant, which isn't the photon's energy, the transitions begin at 9.431 eV. This site stands for Li2.

A hole in Li3's 1s shell, on a 2×2×2 mesh. The settings with the hole are below, and then the last cycles without it and with it.

(This output is printed above, under “Core-level photoemission of LiLaYGe3Se9Cl, polymorph F1”.)

The transitions use 1320 bands on a 3×3×2 mesh, and are amplified 90 times. These are VASP's rows round the strongest, with the energy in eV on its own scale and ε₂ along xx, yy and zz, cut of the off-diagonal columns, which aren't used:

```
     58.972123944510      0.805431993040      0.085834565743      0.284056157828
     58.996474171277      0.873992268886      0.102208533454      0.210064184104
     59.020824398044      0.798643780601      0.112847127506      0.166052204829
     59.045174624811      0.693596975348      0.104738079745      0.178995802697
     59.069524851579      0.714552979166      0.088020789946      0.247098561590
     59.093875078346      0.808680883842      0.075548275655      0.302613941658
     59.118225305113      0.831760790200      0.069878110569      0.285115520168
     59.142575531880      0.779893708218      0.067383829378      0.230821704372
     59.166925758648      0.707458022298      0.061878112862      0.205846306306
     59.191275985415      0.598666896102      0.051684782495      0.226920346530
     59.215626212182      0.448891580504      0.042245432754      0.289347890955
     59.239976438949      0.327137634187      0.038312818355      0.361395955017
     59.264326665717      0.284222413368      0.039412523896      0.368786259259
```

In the strongest row the mean of xx, yy and zz is 0.396, so before any further broadening σ = 59.1 eV × (0.396/90) × 2012 Å³/(ħc = 1973.3 eV Å) = 26.5 Mb, as 1 Å² is 100 Mb. The table's scale differs from the bands' by a constant, and on theirs that row is at 6.88 eV.

With the PAW file's arbitrary constant, the hole changes the energy by (-978.206) − (-985.608) = 7.402 eV, and the lowest empty level is at 1.777 eV. So on the scale with that constant, which isn't the photon's energy, the transitions begin at 9.178 eV. This site stands for Li3.

A hole in Cl1's 1s shell, on a 2×2×2 mesh. The settings with the hole are below, and then the last cycles without it and with it.

```
ENCUT = 450
LREAL = Auto
NBANDS = 202
ISMEAR = 0
SIGMA = 0.03
METAGGA = R2SCAN
ICORELEVEL = 2
CLNT = 2
CLN = 1
CLL = 0
CLZ = 1
NELECT = 384.0

       N       E                     dE             d eps       ncg     rms          rms(c)
DAV:  13    -0.985610808727E+03   -0.16151E-03   -0.51571E-04  4620   0.544E-02    0.150E-02
DAV:  14    -0.985610838959E+03   -0.30232E-04   -0.23515E-04  3045   0.456E-02
   1 F= -.98561084E+03 E0= -.98561084E+03  d E =-.186397E-18
the core state eigenenergies are
   5-  1s  -2775.9074  2s   -253.9821  2p   -192.8678

       N       E                     dE             d eps       ncg     rms          rms(c)
DAV:  18    -0.960004540184E+03    0.21368E-03   -0.26659E-03  5475   0.138E-01    0.172E-01
DAV:  19    -0.960004604121E+03   -0.63937E-04   -0.36734E-04  4440   0.485E-02
   1 F= -.96000460E+03 E0= -.96000460E+03  d E =-.852141E-37
```

The transitions use 1320 bands on a 3×3×2 mesh, and are amplified 300000 times. These are VASP's rows round the strongest, with the energy in eV on its own scale and ε₂ along xx, yy and zz, cut of the off-diagonal columns, which aren't used:

```
   2759.005986681761      0.339698768837      0.146194258116      0.194143577069
   2759.030613292177      0.386115976270      0.143514196338      0.181680364782
   2759.055239902594      0.391644795152      0.137167320500      0.200570927857
   2759.079866513010      0.404436686257      0.173029583343      0.206855480314
   2759.104493123426      0.483117085205      0.280270660079      0.191375650230
   2759.129119733842      0.559895372189      0.389775710940      0.217616970563
   2759.153746344258      0.510973994951      0.387959970790      0.304487578189
   2759.178372954674      0.345509689985      0.266031221614      0.364258016642
   2759.202999565090      0.214541719420      0.136587282971      0.348855493399
   2759.227626175506      0.219765499659      0.085590112927      0.324374256883
   2759.252252785922      0.296494461583      0.093561161294      0.340128569747
   2759.276879396338      0.319876718041      0.101343027712      0.383197418409
   2759.301506006754      0.281284572643      0.092432627775      0.412957340621
```

In the strongest row the mean of xx, yy and zz is 0.401, so before any further broadening σ = 2759.2 eV × (0.401/300000) × 2012 Å³/(ħc = 1973.3 eV Å) = 0.376 Mb, as 1 Å² is 100 Mb. The table's scale differs from the bands' by a constant, and on theirs that row is at 7.94 eV.

With the PAW file's arbitrary constant, the hole changes the energy by (-960.005) − (-985.611) = 25.606 eV, and the lowest empty level is at 1.869 eV. So on the scale with that constant, which isn't the photon's energy, the transitions begin at 27.476 eV. This site stands for Cl1.

A hole in Cl2's 1s shell, on a 2×2×2 mesh. The settings with the hole are below, and then the last cycles without it and with it.

```
ENCUT = 450
LREAL = Auto
NBANDS = 202
ISMEAR = 0
SIGMA = 0.03
METAGGA = R2SCAN
ICORELEVEL = 2
CLNT = 2
CLN = 1
CLL = 0
CLZ = 1
NELECT = 384.0

       N       E                     dE             d eps       ncg     rms          rms(c)
DAV:  16    -0.985609846349E+03    0.10095E-03   -0.12002E-03  4410   0.897E-02    0.105E-02
DAV:  17    -0.985609872087E+03   -0.25739E-04   -0.48035E-05  2385   0.232E-02
   1 F= -.98560987E+03 E0= -.98560987E+03  d E =-.167990E-18
the core state eigenenergies are
   5-  1s  -2776.6330  2s   -254.6897  2p   -193.5770

       N       E                     dE             d eps       ncg     rms          rms(c)
DAV:  19    -0.959464392136E+03   -0.30945E-03   -0.30006E-04  3990   0.430E-02    0.366E-02
DAV:  20    -0.959464401910E+03   -0.97738E-05   -0.41014E-05  2085   0.298E-02
   1 F= -.95946440E+03 E0= -.95946440E+03  d E =-.294797E-22
```

The transitions use 1320 bands on a 3×3×2 mesh, and are amplified 300000 times. These are VASP's rows round the strongest, with the energy in eV on its own scale and ε₂ along xx, yy and zz, cut of the off-diagonal columns, which aren't used:

```
   2758.073082987799      0.061031365365      0.240710443450      0.042429370480
   2758.097701251878      0.055531418089      0.241876530617      0.041383047978
   2758.122319515958      0.046639182092      0.229260904689      0.039382615596
   2758.146937780037      0.042292797222      0.251591057860      0.036027960306
   2758.171556044117      0.051654618017      0.343229619620      0.032000415966
   2758.196174308196      0.068950405991      0.464938018678      0.026678360766
   2758.220792572276      0.081248771151      0.518880652181      0.021350464642
   2758.245410836355      0.085021241128      0.472086387217      0.020802201119
   2758.270029100434      0.089567751787      0.389001649424      0.027678038624
   2758.294647364514      0.104063289019      0.327237070550      0.037145503216
   2758.319265628593      0.123728731109      0.285027597397      0.040382332541
   2758.343883892673      0.130844462843      0.237013722622      0.037638231038
   2758.368502156752      0.119702794125      0.178775765567      0.038801947594
```

In the strongest row the mean of xx, yy and zz is 0.207, so before any further broadening σ = 2758.2 eV × (0.207/300000) × 2012 Å³/(ħc = 1973.3 eV Å) = 0.194 Mb, as 1 Å² is 100 Mb. The table's scale differs from the bands' by a constant, and on theirs that row is at 7.00 eV.

With the PAW file's arbitrary constant, the hole changes the energy by (-959.464) − (-985.610) = 26.145 eV, and the lowest empty level is at 1.876 eV. So on the scale with that constant, which isn't the photon's energy, the transitions begin at 28.021 eV. This site stands for Cl2.

A hole in Cl3's 1s shell, on a 2×2×2 mesh. The settings with the hole are below, and then the last cycles without it and with it.

```
ENCUT = 450
LREAL = Auto
NBANDS = 202
ISMEAR = 0
SIGMA = 0.03
METAGGA = R2SCAN
ICORELEVEL = 2
CLNT = 2
CLN = 1
CLL = 0
CLZ = 1
NELECT = 384.0

       N       E                     dE             d eps       ncg     rms          rms(c)
DAV:  13    -0.985609271724E+03   -0.18085E-03   -0.76232E-04  4320   0.668E-02    0.220E-02
DAV:  14    -0.985609289892E+03   -0.18168E-04   -0.14425E-04  2760   0.316E-02
   1 F= -.98560929E+03 E0= -.98560929E+03  d E =-.119270E-21
the core state eigenenergies are
   5-  1s  -2776.5026  2s   -254.5615  2p   -193.4487

       N       E                     dE             d eps       ncg     rms          rms(c)
DAV:  17    -0.959710834403E+03   -0.97748E-04   -0.19054E-03  5220   0.980E-02    0.254E-01
DAV:  18    -0.959710852077E+03   -0.17674E-04   -0.55721E-05  2355   0.291E-02
   1 F= -.95971085E+03 E0= -.95971085E+03  d E =-.421403E-20
```

The transitions use 1320 bands on a 3×3×2 mesh, and are amplified 300000 times. These are VASP's rows round the strongest, with the energy in eV on its own scale and ε₂ along xx, yy and zz, cut of the off-diagonal columns, which aren't used:

```
   2759.060462710360      0.122445893315      0.149116273784      0.235070422472
   2759.085085489379      0.109766105456      0.113715827029      0.216910465126
   2759.109708268398      0.094188974147      0.090004513341      0.180526984417
   2759.134331047418      0.083941707040      0.109957686345      0.169892292431
   2759.158953826437      0.087312880396      0.180119603377      0.214478691145
   2759.183576605456      0.098652604817      0.265408552531      0.282715640548
   2759.208199384475      0.103905831504      0.311697185172      0.308726630807
   2759.232822163494      0.108867046990      0.300598528102      0.270254098104
   2759.257444942513      0.132277290212      0.262354788345      0.205710072775
   2759.282067721533      0.169567903004      0.232024391180      0.159148430316
   2759.306690500552      0.187784825448      0.210787831007      0.134315099517
   2759.331313279571      0.169953812705      0.182574913703      0.113439904272
   2759.355936058590      0.139506818747      0.154066623356      0.101092489676
```

In the strongest row the mean of xx, yy and zz is 0.241, so before any further broadening σ = 2759.2 eV × (0.241/300000) × 2012 Å³/(ħc = 1973.3 eV Å) = 0.226 Mb, as 1 Å² is 100 Mb. The table's scale differs from the bands' by a constant, and on theirs that row is at 7.99 eV.

With the PAW file's arbitrary constant, the hole changes the energy by (-959.711) − (-985.609) = 25.898 eV, and the lowest empty level is at 1.856 eV. So on the scale with that constant, which isn't the photon's energy, the transitions begin at 27.754 eV. This site stands for Cl3, Cl4.

A hole in Ge2's 1s shell, on a 2×2×2 mesh. The settings with the hole are below, and then the last cycles without it and with it.

```
ENCUT = 450
LREAL = Auto
NBANDS = 202
ISMEAR = 0
SIGMA = 0.03
METAGGA = R2SCAN
ICORELEVEL = 2
CLNT = 3
CLN = 1
CLL = 0
CLZ = 1
NELECT = 384.0

       N       E                     dE             d eps       ncg     rms          rms(c)
DAV:  14    -0.985615164004E+03   -0.37471E-03   -0.53554E-04  4185   0.566E-02    0.213E-02
DAV:  15    -0.985615171041E+03   -0.70371E-05   -0.40423E-04  3750   0.545E-02
   1 F= -.98561517E+03 E0= -.98561517E+03  d E =-.750199E-18
the core state eigenenergies are
   9-  1s -11023.9219  2s  -1389.2602  2p  -1217.5311  3s   -172.7997  3p   -119.1398
       3d    -30.7197

       N       E                     dE             d eps       ncg     rms          rms(c)
DAV:  19    -0.660090837540E+03   -0.11917E-03   -0.61589E-04  4050   0.680E-02    0.178E-02
DAV:  20    -0.660090842057E+03   -0.45169E-05   -0.11573E-04  2595   0.365E-02
   1 F= -.66009084E+03 E0= -.66009084E+03  d E =-.312909E-07
```

The transitions use 1320 bands on a 3×3×2 mesh, and are amplified 5e+06 times. These are VASP's rows round the strongest, with the energy in eV on its own scale and ε₂ along xx, yy and zz, cut of the off-diagonal columns, which aren't used:

```
  10963.189227384539      0.273166769089      0.747232752056      0.395086814180
  10963.214029389339      0.318525890680      0.678814981998      0.317428382445
  10963.238831394139      0.421230048661      0.591705432608      0.294514591258
  10963.263633398941      0.506006815026      0.634979262604      0.448391997985
  10963.288435403741      0.519964176504      0.994157446368      0.882486296189
  10963.313237408542      0.487275042910      1.612792927705      1.455396924942
  10963.338039413344      0.446759753609      2.049832305683      1.759530406501
  10963.362841418144      0.461546707634      1.959073003622      1.574492609616
  10963.387643422946      0.612636469715      1.469164801924      1.098614665445
  10963.412445427746      0.875431316866      0.919168997132      0.634929268320
  10963.437247432546      1.080923466882      0.518054008799      0.333639194912
  10963.462049437348      1.119190206837      0.292139217372      0.197738839318
  10963.486851442149      1.155271535566      0.205899364645      0.199192440105
```

In the strongest row the mean of xx, yy and zz is 1.42, so before any further broadening σ = 10963.3 eV × (1.42/5e+06) × 2012 Å³/(ħc = 1973.3 eV Å) = 0.317 Mb, as 1 Å² is 100 Mb. The table's scale differs from the bands' by a constant, and on theirs that row is at 3.43 eV.

With the PAW file's arbitrary constant, the hole changes the energy by (-660.091) − (-985.615) = 325.524 eV, and the lowest empty level is at 1.181 eV. So on the scale with that constant, which isn't the photon's energy, the transitions begin at 326.705 eV. This site stands for Ge1, Ge2.

A hole in Ge10's 1s shell, on a 2×2×2 mesh. The settings with the hole are below, and then the last cycles without it and with it.

```
ENCUT = 450
LREAL = Auto
NBANDS = 202
ISMEAR = 0
SIGMA = 0.03
METAGGA = R2SCAN
ICORELEVEL = 2
CLNT = 3
CLN = 1
CLL = 0
CLZ = 1
NELECT = 384.0

       N       E                     dE             d eps       ncg     rms          rms(c)
DAV:  16    -0.985615222117E+03   -0.93052E-04   -0.63184E-04  4095   0.477E-02    0.112E-02
DAV:  17    -0.985615274982E+03   -0.52865E-04   -0.91588E-05  2400   0.336E-02
   1 F= -.98561527E+03 E0= -.98561527E+03  d E =-.773487E-19
the core state eigenenergies are
   9-  1s -11023.9389  2s  -1389.2692  2p  -1217.5413  3s   -172.7899  3p   -119.1293
       3d    -30.7048

       N       E                     dE             d eps       ncg     rms          rms(c)
DAV:  22    -0.660036469673E+03   -0.18656E-03   -0.82673E-04  4260   0.669E-02    0.247E-02
DAV:  23    -0.660036428567E+03    0.41106E-04   -0.15010E-04  2790   0.342E-02
   1 F= -.66003643E+03 E0= -.66003643E+03  d E =-.122099E-05
```

The transitions use 1320 bands on a 3×3×2 mesh, and are amplified 5e+06 times. These are VASP's rows round the strongest, with the energy in eV on its own scale and ε₂ along xx, yy and zz, cut of the off-diagonal columns, which aren't used:

```
  10963.077877895694      1.075715115577      0.169982072821      1.661315284465
  10963.102682984774      0.990392169089      0.171175767511      1.789085273910
  10963.127488073853      1.254070214428      0.199028132225      1.862617743746
  10963.152293162933      1.796247676887      0.240554312886      1.868970166924
  10963.177098252012      2.252383182618      0.259864122781      2.180574988369
  10963.201903341092      2.346153430078      0.260633760081      2.813569204125
  10963.226708430171      2.013019026566      0.255790605838      3.270960991908
  10963.251513519252      1.407575296178      0.235151695756      3.373255727611
  10963.276318608330      0.886706451513      0.201567499810      3.439362976117
  10963.301123697411      0.654249475335      0.178675909169      3.398139635469
  10963.325928786489      0.577745856436      0.183408786810      2.828054995284
  10963.350733875570      0.488886810866      0.205999566487      1.961237919401
  10963.375538964649      0.349381203631      0.205283089710      1.363045582057
```

In the strongest row the mean of xx, yy and zz is 1.85, so before any further broadening σ = 10963.2 eV × (1.85/5e+06) × 2012 Å³/(ħc = 1973.3 eV Å) = 0.413 Mb, as 1 Å² is 100 Mb. The table's scale differs from the bands' by a constant, and on theirs that row is at 3.32 eV.

With the PAW file's arbitrary constant, the hole changes the energy by (-660.036) − (-985.615) = 325.579 eV, and the lowest empty level is at 1.203 eV. So on the scale with that constant, which isn't the photon's energy, the transitions begin at 326.782 eV. This site stands for Ge3, Ge4, Ge5, Ge6, Ge7, Ge8, Ge9, Ge10, Ge11, Ge12.

A hole in Se2's 1s shell, on a 2×2×2 mesh. The settings with the hole are below, and then the last cycles without it and with it.

```
ENCUT = 450
LREAL = Auto
NBANDS = 202
ISMEAR = 0
SIGMA = 0.03
METAGGA = R2SCAN
ICORELEVEL = 2
CLNT = 4
CLN = 1
CLL = 0
CLZ = 1
NELECT = 384.0

       N       E                     dE             d eps       ncg     rms          rms(c)
DAV:  13    -0.985616020815E+03   -0.15942E-03   -0.74931E-05  2535   0.359E-02    0.119E-02
DAV:  14    -0.985616058088E+03   -0.37273E-04   -0.58327E-05  2340   0.364E-02
   1 F= -.98561606E+03 E0= -.98561606E+03  d E =-.266422E-20
the core state eigenenergies are
  21-  1s -12571.2866  2s  -1625.3040  2p  -1433.2036  3s   -217.3007  3p   -155.9898
       3d    -54.2435

       N       E                     dE             d eps       ncg     rms          rms(c)
DAV:  21    -0.679888669023E+03   -0.76613E-04   -0.42896E-05  2250   0.256E-02    0.943E-03
DAV:  22    -0.679888682620E+03   -0.13597E-04   -0.16122E-05  2040   0.264E-02
   1 F= -.67988868E+03 E0= -.67988868E+03  d E =-.132072E-19
```

The transitions use 1320 bands on a 3×3×2 mesh, and are amplified 6e+06 times. These are VASP's rows round the strongest, with the energy in eV on its own scale and ε₂ along xx, yy and zz, cut of the off-diagonal columns, which aren't used:

```
  12505.552403320115      0.157049380400      0.320293941136      0.072433639601
  12505.577221793515      0.358771298301      0.731704374478      0.262777441605
  12505.602040266918      0.582228530260      1.187501118876      0.649777632415
  12505.626858740321      0.669954487589      1.366529320636      1.176911289975
  12505.651677213724      0.529217644636      1.079125997875      1.793900972635
  12505.676495687127      0.278134430828      0.564622160173      2.582290282184
  12505.701314160528      0.102638976675      0.200056240701      3.217803705624
  12505.726132633930      0.043035042240      0.068688651571      2.916296934652
  12505.750951107333      0.037360757944      0.050868084821      1.745483279017
  12505.775769580736      0.040559363234      0.058113872982      0.713700819904
  12505.800588054139      0.041487311503      0.063265541026      0.402708888949
  12505.825406527541      0.037357646176      0.058740394750      0.716488477529
  12505.850225000942      0.029239291295      0.047974358620      1.349260223424
```

In the strongest row the mean of xx, yy and zz is 1.17, so before any further broadening σ = 12505.7 eV × (1.17/6e+06) × 2012 Å³/(ħc = 1973.3 eV Å) = 0.249 Mb, as 1 Å² is 100 Mb. The table's scale differs from the bands' by a constant, and on theirs that row is at 2.16 eV.

With the PAW file's arbitrary constant, the hole changes the energy by (-679.889) − (-985.616) = 305.727 eV, and the lowest empty level is at 1.419 eV. So on the scale with that constant, which isn't the photon's energy, the transitions begin at 307.146 eV. This site stands for Se2.

A hole in Se5's 1s shell, on a 2×2×2 mesh. The settings with the hole are below, and then the last cycles without it and with it.

```
ENCUT = 450
LREAL = Auto
NBANDS = 202
ISMEAR = 0
SIGMA = 0.03
METAGGA = R2SCAN
ICORELEVEL = 2
CLNT = 4
CLN = 1
CLL = 0
CLZ = 1
NELECT = 384.0

       N       E                     dE             d eps       ncg     rms          rms(c)
DAV:  11    -0.985615686231E+03   -0.38866E-03   -0.10266E-03  4755   0.786E-02    0.267E-02
DAV:  12    -0.985615634106E+03    0.52126E-04   -0.60769E-04  4005   0.725E-02
   1 F= -.98561563E+03 E0= -.98561563E+03  d E =-.773930E-22
the core state eigenenergies are
  21-  1s -12571.5773  2s  -1625.5898  2p  -1433.4901  3s   -217.5746  3p   -156.2631
       3d    -54.5155

       N       E                     dE             d eps       ncg     rms          rms(c)
DAV:  20    -0.679633867537E+03   -0.17691E-03   -0.49911E-04  3945   0.606E-02    0.111E-02
DAV:  21    -0.679633879600E+03   -0.12062E-04   -0.55367E-05  2280   0.321E-02
   1 F= -.67963388E+03 E0= -.67963388E+03  d E =-.127425E-17
```

The transitions use 1320 bands on a 3×3×2 mesh, and are amplified 6e+06 times. These are VASP's rows round the strongest, with the energy in eV on its own scale and ε₂ along xx, yy and zz, cut of the off-diagonal columns, which aren't used:

```
  12505.500067505969      0.066787203205      1.708599513194      0.302727543742
  12505.524885925885      0.081380778157      2.108661769860      0.661913625373
  12505.549704345802      0.062631480703      1.639197507482      1.114239147011
  12505.574522765717      0.030571230592      0.801762979147      1.536437429737
  12505.599341185633      0.010164471679      0.252987601710      2.047634646125
  12505.624159605550      0.003786337334      0.063257373401      2.705501461025
  12505.648978025465      0.003354276290      0.024881549611      2.930909167285
  12505.673796445382      0.004537304116      0.017238651312      2.309055831674
  12505.698614865298      0.007698670388      0.018802780893      1.462066452518
  12505.723433285213      0.012844919408      0.033443278309      1.111538617930
  12505.748251705130      0.016305592795      0.052774390269      1.146497761349
  12505.773070125046      0.015711476065      0.060989680291      1.187901469969
  12505.797888544963      0.014331197603      0.062213809056      1.211296352429
```

In the strongest row the mean of xx, yy and zz is 0.986, so before any further broadening σ = 12505.6 eV × (0.986/6e+06) × 2012 Å³/(ħc = 1973.3 eV Å) = 0.21 Mb, as 1 Å² is 100 Mb. The table's scale differs from the bands' by a constant, and on theirs that row is at 2.11 eV.

With the PAW file's arbitrary constant, the hole changes the energy by (-679.634) − (-985.616) = 305.982 eV, and the lowest empty level is at 1.379 eV. So on the scale with that constant, which isn't the photon's energy, the transitions begin at 307.361 eV. This site stands for Se5, Se20, Se23.

A hole in Se6's 1s shell, on a 2×2×2 mesh. The settings with the hole are below, and then the last cycles without it and with it.

```
ENCUT = 450
LREAL = Auto
NBANDS = 202
ISMEAR = 0
SIGMA = 0.03
METAGGA = R2SCAN
ICORELEVEL = 2
CLNT = 4
CLN = 1
CLL = 0
CLZ = 1
NELECT = 384.0

       N       E                     dE             d eps       ncg     rms          rms(c)
DAV:  13    -0.985615743637E+03   -0.33364E-03   -0.66655E-04  4110   0.617E-02    0.197E-02
DAV:  14    -0.985615704219E+03    0.39418E-04   -0.44728E-04  3870   0.573E-02
   1 F= -.98561570E+03 E0= -.98561570E+03  d E =-.318504E-18
the core state eigenenergies are
  21-  1s -12571.4741  2s  -1625.4933  2p  -1433.3928  3s   -217.4848  3p   -156.1734
       3d    -54.4269

       N       E                     dE             d eps       ncg     rms          rms(c)
DAV:  26    -0.679771393961E+03    0.12054E-03   -0.33590E-04  3585   0.438E-02    0.424E-02
DAV:  27    -0.679771350421E+03    0.43540E-04   -0.43713E-05  2505   0.188E-02
   1 F= -.67977135E+03 E0= -.67977135E+03  d E =-.132710E-17
```

The transitions use 1320 bands on a 3×3×2 mesh, and are amplified 6e+06 times. These are VASP's rows round the strongest, with the energy in eV on its own scale and ε₂ along xx, yy and zz, cut of the off-diagonal columns, which aren't used:

```
  12505.622947389264      0.502382196978      0.021310822213      0.148312461551
  12505.647768244422      0.943867519100      0.039465079471      0.360436949136
  12505.672589099580      1.337090778207      0.056436198015      0.653399637811
  12505.697409954739      1.387399652046      0.061723550848      0.991406684896
  12505.722230809897      1.011943255236      0.051369257550      1.386695570524
  12505.747051665056      0.526731508423      0.035825898961      1.859925100903
  12505.771872520214      0.226212872906      0.024492476827      2.260819096495
  12505.796693375371      0.101180543784      0.015892877846      2.226876984193
  12505.821514230529      0.051932050687      0.008432263302      1.611505967595
  12505.846335085687      0.042129849132      0.004324985204      0.820633595349
  12505.871155940846      0.058711370629      0.004521129291      0.384103364892
  12505.895976796004      0.074007554170      0.007579116325      0.423654145043
  12505.920797651163      0.069098691060      0.011746487436      0.733149340393
```

In the strongest row the mean of xx, yy and zz is 0.837, so before any further broadening σ = 12505.8 eV × (0.837/6e+06) × 2012 Å³/(ħc = 1973.3 eV Å) = 0.178 Mb, as 1 Å² is 100 Mb. The table's scale differs from the bands' by a constant, and on theirs that row is at 2.23 eV.

With the PAW file's arbitrary constant, the hole changes the energy by (-679.771) − (-985.616) = 305.844 eV, and the lowest empty level is at 1.477 eV. So on the scale with that constant, which isn't the photon's energy, the transitions begin at 307.322 eV. This site stands for Se3, Se4, Se6, Se22.

A hole in Se8's 1s shell, on a 2×2×2 mesh. The settings with the hole are below, and then the last cycles without it and with it.

```
ENCUT = 450
LREAL = Auto
NBANDS = 202
ISMEAR = 0
SIGMA = 0.03
METAGGA = R2SCAN
ICORELEVEL = 2
CLNT = 4
CLN = 1
CLL = 0
CLZ = 1
NELECT = 384.0

       N       E                     dE             d eps       ncg     rms          rms(c)
DAV:  11    -0.985615549929E+03   -0.54523E-03   -0.70799E-04  4755   0.617E-02    0.225E-02
DAV:  12    -0.985615590516E+03   -0.40587E-04   -0.40387E-04  4140   0.550E-02
   1 F= -.98561559E+03 E0= -.98561559E+03  d E =-.530643E-21
the core state eigenenergies are
  21-  1s -12570.9073  2s  -1624.9598  2p  -1432.8546  3s   -217.0087  3p   -155.6992
       3d    -53.9601

       N       E                     dE             d eps       ncg     rms          rms(c)
DAV:  21    -0.680082274345E+03   -0.97126E-04   -0.50235E-05  2445   0.296E-02    0.110E-02
DAV:  22    -0.680082312451E+03   -0.38106E-04   -0.16390E-04  2835   0.385E-02
   1 F= -.68008231E+03 E0= -.68008231E+03  d E =-.444814E-37
```

The transitions use 1320 bands on a 3×3×2 mesh, and are amplified 6e+06 times. These are VASP's rows round the strongest, with the energy in eV on its own scale and ε₂ along xx, yy and zz, cut of the off-diagonal columns, which aren't used:

```
  12505.582189837871      0.009014792090      0.053571823298      0.000422154341
  12505.607014805122      0.032064545450      0.187597146924      0.001473011893
  12505.631839772373      0.084986668604      0.494670919153      0.003747611412
  12505.656664739625      0.160718306107      0.921391373387      0.006449154627
  12505.681489706878      0.239605564879      1.332009109196      0.008184520185
  12505.706314674129      0.303439507686      1.625593358220      0.008735887796
  12505.731139641381      0.312154996606      1.627193545430      0.008192637186
  12505.755964608632      0.241320164730      1.234679353381      0.006314146908
  12505.780789575883      0.148907209252      0.745912152829      0.004209019490
  12505.805614543135      0.092690065624      0.454052778739      0.002994920044
  12505.830439510388      0.060822032184      0.295977448749      0.002143160606
  12505.855264477639      0.038939858723      0.191396450302      0.001253817078
  12505.880089444890      0.041060489807      0.204108038853      0.000805412851
```

In the strongest row the mean of xx, yy and zz is 0.649, so before any further broadening σ = 12505.7 eV × (0.649/6e+06) × 2012 Å³/(ħc = 1973.3 eV Å) = 0.138 Mb, as 1 Å² is 100 Mb. The table's scale differs from the bands' by a constant, and on theirs that row is at 2.19 eV.

With the PAW file's arbitrary constant, the hole changes the energy by (-680.082) − (-985.616) = 305.533 eV, and the lowest empty level is at 1.672 eV. So on the scale with that constant, which isn't the photon's energy, the transitions begin at 307.205 eV. This site stands for Se7, Se8.

A hole in Se17's 1s shell, on a 2×2×2 mesh. The settings with the hole are below, and then the last cycles without it and with it.

```
ENCUT = 450
LREAL = Auto
NBANDS = 202
ISMEAR = 0
SIGMA = 0.03
METAGGA = R2SCAN
ICORELEVEL = 2
CLNT = 4
CLN = 1
CLL = 0
CLZ = 1
NELECT = 384.0

       N       E                     dE             d eps       ncg     rms          rms(c)
DAV:  12    -0.985616320773E+03   -0.33579E-03   -0.73709E-04  4230   0.655E-02    0.241E-02
DAV:  13    -0.985616275764E+03    0.45010E-04   -0.44786E-04  3645   0.616E-02
   1 F= -.98561628E+03 E0= -.98561628E+03  d E =-.309518E-22
the core state eigenenergies are
  21-  1s -12570.3833  2s  -1624.4235  2p  -1432.3201  3s   -216.4507  3p   -155.1407
       3d    -53.3991

       N       E                     dE             d eps       ncg     rms          rms(c)
DAV:  21    -0.680563082886E+03   -0.19884E-03   -0.51724E-04  4260   0.632E-02    0.171E-02
DAV:  22    -0.680563135205E+03   -0.52318E-04   -0.60136E-05  2400   0.272E-02
   1 F= -.68056314E+03 E0= -.68056314E+03  d E =-.868917E-18
```

The transitions use 1320 bands on a 3×3×2 mesh, and are amplified 6e+06 times. These are VASP's rows round the strongest, with the energy in eV on its own scale and ε₂ along xx, yy and zz, cut of the off-diagonal columns, which aren't used:

```
  12505.471524295988      0.171054684161      0.289029685631      0.003660836965
  12505.496346085592      0.114876334204      0.203189677876      0.003727634208
  12505.521167875197      0.172712265136      0.319261654865      0.007430214243
  12505.545989664803      0.299621144055      0.562144326097      0.012812884134
  12505.570811454407      0.431174978785      0.821515704655      0.016493738896
  12505.595633244011      0.586092242633      1.136101714804      0.018778746245
  12505.620455033615      0.741017001049      1.448175523529      0.020951560253
  12505.645276823219      0.728902588020      1.421808443853      0.020075692171
  12505.670098612825      0.515689809853      0.996708092856      0.014819056069
  12505.694920402429      0.281116159638      0.536344474242      0.008617812889
  12505.719742192034      0.157277590852      0.298575585936      0.004536562177
  12505.744563981638      0.135639969157      0.258702885796      0.003040288592
  12505.769385771242      0.136269337481      0.259582318663      0.002879425597
```

In the strongest row the mean of xx, yy and zz is 0.737, so before any further broadening σ = 12505.6 eV × (0.737/6e+06) × 2012 Å³/(ħc = 1973.3 eV Å) = 0.157 Mb, as 1 Å² is 100 Mb. The table's scale differs from the bands' by a constant, and on theirs that row is at 2.08 eV.

With the PAW file's arbitrary constant, the hole changes the energy by (-680.563) − (-985.616) = 305.053 eV, and the lowest empty level is at 1.635 eV. So on the scale with that constant, which isn't the photon's energy, the transitions begin at 306.688 eV. This site stands for Se11, Se12, Se17, Se18.

A hole in Se21's 1s shell, on a 2×2×2 mesh. The settings with the hole are below, and then the last cycles without it and with it.

```
ENCUT = 450
LREAL = Auto
NBANDS = 202
ISMEAR = 0
SIGMA = 0.03
METAGGA = R2SCAN
ICORELEVEL = 2
CLNT = 4
CLN = 1
CLL = 0
CLZ = 1
NELECT = 384.0

       N       E                     dE             d eps       ncg     rms          rms(c)
DAV:  15    -0.985616099220E+03   -0.10547E-03   -0.25816E-04  3210   0.410E-02    0.163E-02
DAV:  16    -0.985616081170E+03    0.18050E-04   -0.66437E-05  2415   0.347E-02
   1 F= -.98561608E+03 E0= -.98561608E+03  d E =-.805895E-18
the core state eigenenergies are
  21-  1s -12571.3981  2s  -1625.4181  2p  -1433.3173  3s   -217.4184  3p   -156.1076
       3d    -54.3617

       N       E                     dE             d eps       ncg     rms          rms(c)
DAV:  21    -0.679766497798E+03   -0.81127E-04   -0.32125E-05  2055   0.335E-02    0.912E-03
DAV:  22    -0.679766544181E+03   -0.46384E-04   -0.31196E-05  2130   0.211E-02
   1 F= -.67976654E+03 E0= -.67976654E+03  d E =-.458003E-22
```

The transitions use 1320 bands on a 3×3×2 mesh, and are amplified 6e+06 times. These are VASP's rows round the strongest, with the energy in eV on its own scale and ε₂ along xx, yy and zz, cut of the off-diagonal columns, which aren't used:

```
  12505.579494447406      0.005530045972      0.108208380077      0.000610847227
  12505.604317885080      0.008579832767      0.218559275731      0.006604355749
  12505.629141322752      0.020043941850      0.497933897699      0.050712188340
  12505.653964760426      0.041323502259      0.980054811382      0.258576142459
  12505.678788198098      0.065041978286      1.495449059897      0.861248620176
  12505.703611635772      0.077655922061      1.738245660140      1.875359362837
  12505.728435073444      0.068156980517      1.492287678442      2.705671712157
  12505.753258511118      0.041386084366      0.891933569751      2.659060227114
  12505.778081948791      0.016523064453      0.352054976265      1.851148230685
  12505.802905386465      0.004227931587      0.089140441849      0.968012831421
  12505.827728824137      0.000693686090      0.014401264914      0.522790092642
  12505.852552261811      0.000077285220      0.001519704570      0.640165745700
  12505.877375699485      0.000010956565      0.000134232529      1.121035537620
```

In the strongest row the mean of xx, yy and zz is 1.42, so before any further broadening σ = 12505.7 eV × (1.42/6e+06) × 2012 Å³/(ħc = 1973.3 eV Å) = 0.302 Mb, as 1 Å² is 100 Mb. The table's scale differs from the bands' by a constant, and on theirs that row is at 2.19 eV.

With the PAW file's arbitrary constant, the hole changes the energy by (-679.767) − (-985.616) = 305.850 eV, and the lowest empty level is at 1.594 eV. So on the scale with that constant, which isn't the photon's energy, the transitions begin at 307.443 eV. This site stands for Se1, Se19, Se21, Se24.

A hole in Se28's 1s shell, on a 2×2×2 mesh. The settings with the hole are below, and then the last cycles without it and with it.

```
ENCUT = 450
LREAL = Auto
NBANDS = 202
ISMEAR = 0
SIGMA = 0.03
METAGGA = R2SCAN
ICORELEVEL = 2
CLNT = 4
CLN = 1
CLL = 0
CLZ = 1
NELECT = 384.0

       N       E                     dE             d eps       ncg     rms          rms(c)
DAV:  16    -0.985616350217E+03    0.20275E-03   -0.16493E-03  4620   0.100E-01    0.988E-03
DAV:  17    -0.985616386455E+03   -0.36238E-04   -0.62449E-05  2535   0.278E-02
   1 F= -.98561639E+03 E0= -.98561639E+03  d E =-.628520E-19
the core state eigenenergies are
  21-  1s -12570.5707  2s  -1624.6124  2p  -1432.5088  3s   -216.6398  3p   -155.3297
       3d    -53.5884

       N       E                     dE             d eps       ncg     rms          rms(c)
DAV:  24    -0.680395528226E+03   -0.11718E-03   -0.18945E-04  3285   0.395E-02    0.190E-02
DAV:  25    -0.680395536387E+03   -0.81613E-05   -0.26820E-04  3015   0.501E-02
   1 F= -.68039554E+03 E0= -.68039554E+03  d E =-.291044E-23
```

The transitions use 1320 bands on a 3×3×2 mesh, and are amplified 6e+06 times. These are VASP's rows round the strongest, with the energy in eV on its own scale and ε₂ along xx, yy and zz, cut of the off-diagonal columns, which aren't used:

```
  12505.559753858626      0.029476251398      0.003681615092      0.000043523406
  12505.584573953298      0.098937965891      0.010493686831      0.000062173285
  12505.609394047968      0.330559544077      0.034648700975      0.000205415891
  12505.634214142639      0.800742465750      0.083712821221      0.000528465362
  12505.659034237309      1.461181785410      0.152545686908      0.001073547076
  12505.683854331981      2.063437809533      0.214259563007      0.001788952337
  12505.708674426653      2.218012570211      0.227620288913      0.002353772355
  12505.733494521322      1.742075002610      0.176065337911      0.002330484368
  12505.758314615994      1.022260916899      0.101627973751      0.001797851482
  12505.783134710664      0.588988720398      0.057177407182      0.001249782599
  12505.807954805336      0.464385156585      0.043069938257      0.000922757596
  12505.832774900005      0.378419181365      0.032562914474      0.000730687734
  12505.857594994677      0.254165103761      0.019340504677      0.000566109672
```

In the strongest row the mean of xx, yy and zz is 0.816, so before any further broadening σ = 12505.7 eV × (0.816/6e+06) × 2012 Å³/(ħc = 1973.3 eV Å) = 0.173 Mb, as 1 Å² is 100 Mb. The table's scale differs from the bands' by a constant, and on theirs that row is at 2.17 eV.

With the PAW file's arbitrary constant, the hole changes the energy by (-680.396) − (-985.616) = 305.221 eV, and the lowest empty level is at 1.671 eV. So on the scale with that constant, which isn't the photon's energy, the transitions begin at 306.892 eV. This site stands for Se9, Se10, Se27, Se28, Se29, Se30, Se35, Se36.

A hole in Se31's 1s shell, on a 2×2×2 mesh. The settings with the hole are below, and then the last cycles without it and with it.

```
ENCUT = 450
LREAL = Auto
NBANDS = 202
ISMEAR = 0
SIGMA = 0.03
METAGGA = R2SCAN
ICORELEVEL = 2
CLNT = 4
CLN = 1
CLL = 0
CLZ = 1
NELECT = 384.0

       N       E                     dE             d eps       ncg     rms          rms(c)
DAV:  15    -0.985616501192E+03   -0.13111E-03   -0.54838E-04  3870   0.446E-02    0.608E-02
DAV:  16    -0.985616512997E+03   -0.11805E-04   -0.40085E-05  2265   0.217E-02
   1 F= -.98561651E+03 E0= -.98561651E+03  d E =-.417586E-18
the core state eigenenergies are
  21-  1s -12570.6667  2s  -1624.7083  2p  -1432.6046  3s   -216.7399  3p   -155.4299
       3d    -53.6887

       N       E                     dE             d eps       ncg     rms          rms(c)
DAV:  26    -0.680276591303E+03   -0.92407E-04   -0.54982E-05  2235   0.284E-02    0.617E-03
DAV:  27    -0.680276616118E+03   -0.24815E-04   -0.26578E-05  2040   0.316E-02
   1 F= -.68027662E+03 E0= -.68027662E+03  d E =-.453219E-22
```

The transitions use 1320 bands on a 3×3×2 mesh, and are amplified 6e+06 times. These are VASP's rows round the strongest, with the energy in eV on its own scale and ε₂ along xx, yy and zz, cut of the off-diagonal columns, which aren't used:

```
  12505.447650119613      0.429940999391      0.003379240321      0.000092887612
  12505.472478818027      0.153714266570      0.001434820180      0.000046340982
  12505.497307516440      0.135649760944      0.002155232050      0.000080531202
  12505.522136214853      0.390431048898      0.006801339727      0.000209773154
  12505.546964913265      1.047635954229      0.018257686935      0.000442531085
  12505.571793611678      2.068424986109      0.036127125418      0.000732578582
  12505.596622310091      2.760091906765      0.048619123768      0.000900527491
  12505.621451008505      2.381826130057      0.043329540312      0.000793449021
  12505.646279706918      1.344500135133      0.027927537202      0.000567544112
  12505.671108405331      0.567043055593      0.017292050680      0.000438895645
  12505.695937103745      0.240893134606      0.011945890896      0.000353788861
  12505.720765802156      0.108910447047      0.006956241260      0.000220477942
  12505.745594500569      0.039056684505      0.002745428797      0.000092983383
```

In the strongest row the mean of xx, yy and zz is 0.937, so before any further broadening σ = 12505.6 eV × (0.937/6e+06) × 2012 Å³/(ħc = 1973.3 eV Å) = 0.199 Mb, as 1 Å² is 100 Mb. The table's scale differs from the bands' by a constant, and on theirs that row is at 2.06 eV.

With the PAW file's arbitrary constant, the hole changes the energy by (-680.277) − (-985.617) = 305.340 eV, and the lowest empty level is at 1.727 eV. So on the scale with that constant, which isn't the photon's energy, the transitions begin at 307.067 eV. This site stands for Se13, Se14, Se15, Se16, Se25, Se26, Se31, Se32, Se33, Se34.

A hole in Y4's 1s shell, on a 2×2×2 mesh. The settings with the hole are below, and then the last cycles without it and with it.

```
ENCUT = 450
LREAL = Auto
NBANDS = 202
ISMEAR = 0
SIGMA = 0.03
METAGGA = R2SCAN
ICORELEVEL = 2
CLNT = 5
CLN = 1
CLL = 0
CLZ = 1
NELECT = 384.0

       N       E                     dE             d eps       ncg     rms          rms(c)
DAV:  11    -0.985610266896E+03   -0.40265E-03   -0.87446E-04  5040   0.747E-02    0.232E-02
DAV:  12    -0.985610283810E+03   -0.16914E-04   -0.58554E-04  4050   0.677E-02
   1 F= -.98561028E+03 E0= -.98561028E+03  d E =-.254541E-22
the core state eigenenergies are
  57-  1s -16946.7079  2s  -2335.6732  2p  -2083.8061  3s   -376.2431  3p   -293.2485
       3d   -156.2270

       N       E                     dE             d eps       ncg     rms          rms(c)
DAV:  24    -0.741483488163E+03   -0.81425E-04   -0.40811E-05  2100   0.314E-02    0.352E-02
DAV:  25    -0.741483534239E+03   -0.46076E-04   -0.29078E-05  2070   0.299E-02
   1 F= -.74148353E+03 E0= -.74148353E+03  d E =-.132264E-18
```

The transitions use 1320 bands on a 3×3×2 mesh, and are amplified 1e+07 times. These are VASP's rows round the strongest, with the energy in eV on its own scale and ε₂ along xx, yy and zz, cut of the off-diagonal columns, which aren't used:

```
  16871.485681493239      0.229413587656      0.136385849399      0.031423310546
  16871.510665781221      0.255752851202      0.156069866370      0.041459749300
  16871.535650069200      0.221206274719      0.178231883566      0.055613582732
  16871.560634357182      0.208016495142      0.183218423874      0.057687229916
  16871.585618645160      0.273459830307      0.176508808141      0.045896230803
  16871.610602933142      0.351004245959      0.198884159830      0.036001366677
  16871.635587221121      0.352864926409      0.247948152881      0.033574086112
  16871.660571509103      0.281999985020      0.254991737732      0.032845857310
  16871.685555797081      0.196172158156      0.196789543248      0.035014923432
  16871.710540085063      0.138802163765      0.141655761338      0.042145427976
  16871.735524373045      0.116746717963      0.147018182219      0.047057060384
  16871.760508661024      0.114623289624      0.200193457618      0.044092582408
  16871.785492949006      0.123177185860      0.249305212554      0.036500733626
```

In the strongest row the mean of xx, yy and zz is 0.211, so before any further broadening σ = 16871.6 eV × (0.211/1e+07) × 2012 Å³/(ħc = 1973.3 eV Å) = 0.0364 Mb, as 1 Å² is 100 Mb. The table's scale differs from the bands' by a constant, and on theirs that row is at 8.36 eV.

With the PAW file's arbitrary constant, the hole changes the energy by (-741.484) − (-985.610) = 244.127 eV, and the lowest empty level is at 1.723 eV. So on the scale with that constant, which isn't the photon's energy, the transitions begin at 245.850 eV. This site stands for Y1, Y2, Y3, Y4.

### GeSe2, a competing phase

Within 0.02 Å its space group is I-42d, and its cell of 6 atoms has these vectors in Å, which fix x, y and z: a₁ = (-5.8098, 0.0000, 0.0000); a₂ = (0.0000, 5.8098, 0.0000); a₃ = (2.9049, -2.9049, -4.8164). Each atom's number in VASP's tables for this cell (a supercell has its own), its site and its fractional coordinates are:

```
  1 Ge1   0.25000 0.75000 0.50000
  2 Ge1   0.50000 0.50000 0.00000
  3 Se1   0.87500 0.37784 0.25000
  4 Se1   0.62216 0.62500 0.75000
  5 Se1   0.12784 0.12500 0.75000
  6 Se1   0.37500 0.87216 0.25000
```

| Site | Atoms in the cell | Neighbours (within 1.2 times either atom's nearest, as they are or scaled by covalent radii, with no atom but hydrogen between; a cation among anions lists only those) |
| --- | --- | --- |
| Ge1 | 2 | 4 Se at 2.37 Å |
| Se1 | 4 | 2 Ge at 2.37 Å |

Its holes are made in a supercell of 30 atoms, in which a hole's images lie at least 9.6 Å away. The electron leaves the cell, whose charge a uniform background cancels.

With this electronic permittivity, from r²SCAN for independent particles, the images' energy is 0.289 eV.

```
  frequency dependent      REAL DIELECTRIC FUNCTION (independent particle, no local field effects) density-density
     E(ev)        X           Y           Z
  ------------------------------------------------
    0.000000    7.836708    7.836708    7.412153
```

Only the diagonal is shown and used.

A hole in Ge1's 1s shell, on a 3×3×3 mesh. The settings with the hole are below, and then the last cycles without it and with it.

```
ENCUT = 450
LREAL = Auto
NBANDS = 88
ISMEAR = 0
SIGMA = 0.03
METAGGA = R2SCAN
ICORELEVEL = 2
CLNT = 1
CLN = 1
CLL = 0
CLZ = 1
NELECT = 160.0

       N       E                     dE             d eps       ncg     rms          rms(c)
DAV:   6    -0.434113557135E+03    0.48880E-04   -0.63103E-04  1440   0.638E-02    0.375E-02
DAV:   7    -0.434113557012E+03    0.12356E-06   -0.51492E-05   680   0.221E-02
   1 F= -.43411356E+03 E0= -.43411356E+03  d E =-.978526E-19
the core state eigenenergies are
   1-  1s -11023.1725  2s  -1388.5125  2p  -1216.7834  3s   -172.0480  3p   -118.3880
       3d    -29.9683

       N       E                     dE             d eps       ncg     rms          rms(c)
DAV:  11    -0.109391132857E+03   -0.14239E-03   -0.35145E-04  1352   0.497E-02    0.696E-02
DAV:  12    -0.109391127202E+03    0.56551E-05   -0.22880E-04  1200   0.502E-02
   1 F= -.10939113E+03 E0= -.10939113E+03  d E =-.791657E-16
```

The transitions use 544 bands on a 4×3×3 mesh, and are amplified 5e+06 times. These are VASP's rows round the strongest, with the energy in eV on its own scale and ε₂ along xx, yy and zz, cut of the off-diagonal columns, which aren't used:

```
  10964.524418177985      3.382611351637      3.382611351637      0.461797212220
  10964.548518415517      4.061431719384      4.061431719384      0.491669692181
  10964.572618653048      4.846998453023      4.846998453023      0.347115560466
  10964.596718890580      5.950709923636      5.950709923636      0.183115476398
  10964.620819128111      7.175826141425      7.175826141425      0.116965048660
  10964.644919365641      8.128906611632      8.128906611632      0.130512182277
  10964.669019603172      8.200041850802      8.200041850802      0.162010709964
  10964.693119840704      7.297018465316      7.297018465316      0.181333455771
  10964.717220078235      6.262768032260      6.262768032260      0.192570653271
  10964.741320315767      5.541554024640      5.541554024640      0.221554516016
  10964.765420553298      4.707830549552      4.707830549552      0.312094849325
  10964.789520790830      3.525979896518      3.525979896518      0.462851163132
  10964.813621028361      2.316447069325      2.316447069325      0.549345833236
```

In the strongest row the mean of xx, yy and zz is 5.52, so before any further broadening σ = 10964.7 eV × (5.52/5e+06) × 813 Å³/(ħc = 1973.3 eV Å) = 0.499 Mb, as 1 Å² is 100 Mb. The table's scale differs from the bands' by a constant, and on theirs that row is at 4.76 eV.

With the PAW file's arbitrary constant, the hole changes the energy by (-109.391) − (-434.114) = 324.722 eV, and the lowest empty level is at 2.508 eV. So on the scale with that constant, which isn't the photon's energy, the transitions begin at 327.231 eV. This site stands for Ge1.

A hole in Se1's 1s shell, on a 3×3×3 mesh. The settings with the hole are below, and then the last cycles without it and with it.

```
ENCUT = 450
LREAL = Auto
NBANDS = 88
ISMEAR = 0
SIGMA = 0.03
METAGGA = R2SCAN
ICORELEVEL = 2
CLNT = 2
CLN = 1
CLL = 0
CLZ = 1
NELECT = 160.0

       N       E                     dE             d eps       ncg     rms          rms(c)
DAV:   6    -0.434114681667E+03    0.25951E-04   -0.34762E-04  2968   0.521E-02    0.296E-02
DAV:   7    -0.434114679189E+03    0.24777E-05   -0.67260E-05  1632   0.207E-02
   1 F= -.43411468E+03 E0= -.43411468E+03  d E =-.494776E-17
the core state eigenenergies are
  11-  1s -12570.5879  2s  -1624.6095  2p  -1432.5084  3s   -216.6164  3p   -155.3058
       3d    -53.5605

       N       E                     dE             d eps       ncg     rms          rms(c)
DAV:  13    -0.129071251014E+03    0.57937E-04   -0.15531E-04  2312   0.446E-02    0.401E-02
DAV:  14    -0.129071262108E+03   -0.11095E-04   -0.15764E-04  2336   0.294E-02
   1 F= -.12907126E+03 E0= -.12907126E+03  d E =-.285972E-14
```

The transitions use 544 bands on a 4×3×3 mesh, and are amplified 6e+06 times. These are VASP's rows round the strongest, with the energy in eV on its own scale and ε₂ along xx, yy and zz, cut of the off-diagonal columns, which aren't used:

```
  12506.595522222764      1.538020001190      1.217467132510      1.004762748998
  12506.619767500155      2.328915671404      2.627633138500      1.517690874798
  12506.644012777546      3.224461140447      4.572941912128      2.106452145578
  12506.668258054935      4.098422067295      6.298033728434      2.713283773562
  12506.692503332326      4.640981047967      7.081906632288      3.144170782465
  12506.716748609717      4.819548973501      7.196547334264      3.345558588992
  12506.740993887108      4.930145049867      7.222895035893      3.462378393701
  12506.765239164499      4.834885926799      6.660883758532      3.373325978860
  12506.789484441890      4.061090243372      4.853971345352      2.785394939673
  12506.813729719279      2.716465791802      2.548518388644      1.825989473414
  12506.837974996670      1.402094014675      0.930469854629      0.925085193285
  12506.862220274061      0.539849441404      0.233711239383      0.351016491261
  12506.886465551452      0.148279537351      0.040358806333      0.095430549091
```

In the strongest row the mean of xx, yy and zz is 5.21, so before any further broadening σ = 12506.7 eV × (5.21/6e+06) × 813 Å³/(ħc = 1973.3 eV Å) = 0.447 Mb, as 1 Å² is 100 Mb. The table's scale differs from the bands' by a constant, and on theirs that row is at 3.20 eV.

With the PAW file's arbitrary constant, the hole changes the energy by (-129.071) − (-434.115) = 305.043 eV, and the lowest empty level is at 3.049 eV. So on the scale with that constant, which isn't the photon's energy, the transitions begin at 308.093 eV. This site stands for Se1.

### LaY3Se6, a competing phase

Within 0.02 Å its space group is P21/m, and its cell of 20 atoms has these vectors in Å, which fix x, y and z: a₁ = (0.0000, -4.1538, 0.0000); a₂ = (-11.5892, 0.0000, 0.0045); a₃ = (3.8960, 0.0000, -11.2243). Each atom's number in VASP's tables for this cell (a supercell has its own), its site and its fractional coordinates are:

(This output is printed above, under “Field gradients at the nuclei of LiLaYGe3Se9Cl, polymorph F1”.)

(This table is printed above, under “Field gradients at the nuclei of LiLaYGe3Se9Cl, polymorph F1”.)

Its holes are made in a supercell of 60 atoms, in which a hole's images lie at least 12.3 Å away. The electron leaves the cell, whose charge a uniform background cancels.

With this electronic permittivity, from r²SCAN for independent particles, the images' energy is 0.239 eV.

(This output is printed above, under “Core-level photoemission of LiLaYGe3Se9Cl, polymorph F1”.)

A hole in Se1's 1s shell, on a 2×2×2 mesh. The settings with the hole are below, and then the last cycles without it and with it.

```
ENCUT = 450
LREAL = Auto
NBANDS = 249
ISMEAR = 0
SIGMA = 0.03
METAGGA = R2SCAN
ICORELEVEL = 2
CLNT = 1
CLN = 1
CLL = 0
CLZ = 1
NELECT = 480.0

       N       E                     dE             d eps       ncg     rms          rms(c)
DAV:  10    -0.119391850021E+04   -0.34478E-03   -0.16807E-03  6090   0.111E-01    0.323E-02
DAV:  11    -0.119391849566E+04    0.45524E-05   -0.36824E-04  3315   0.434E-02
   1 F= -.11939185E+04 E0= -.11939185E+04  d E =-.654661E-29
the core state eigenenergies are
   1-  1s -12567.6588  2s  -1621.7279  2p  -1429.6208  3s   -213.7898  3p   -152.4807
       3d    -50.7452

       N       E                     dE             d eps       ncg     rms          rms(c)
DAV:  54    -0.891561390357E+03   -0.34334E-03   -0.25264E-03  5820   0.145E-01    0.377E-01
DAV:  55    -0.891561433691E+03   -0.43335E-04   -0.42270E-04  4230   0.561E-02
   1 F= -.89156143E+03 E0= -.89156143E+03  d E =-.123426E-29
```

The transitions use 1200 bands on a 3×2×3 mesh, and are amplified 6e+06 times. These are VASP's rows round the strongest, with the energy in eV on its own scale and ε₂ along xx, yy and zz, cut of the off-diagonal columns, which aren't used:

```
  12512.023156591400      0.214783225169      0.126061525770      0.365333703128
  12512.047950976770      0.253721234657      0.126174960071      0.363574833855
  12512.072745362140      0.281273834990      0.139007041372      0.330980225832
  12512.097539747510      0.283712522249      0.165528366919      0.293441011661
  12512.122334132880      0.277855726251      0.193615238502      0.288330330451
  12512.147128518251      0.278914386873      0.207887147339      0.305632400426
  12512.171922903621      0.282848190232      0.204677017088      0.311645115196
  12512.196717288991      0.289135653617      0.188312666587      0.299099631926
  12512.221511674361      0.302818086032      0.168470924309      0.278527236871
  12512.246306059731      0.311888177278      0.153124156735      0.262006286430
  12512.271100445101      0.309484650305      0.141240558828      0.259040286889
  12512.295894830473      0.309440682347      0.135631102618      0.271176240848
  12512.320689215843      0.304745015718      0.138530880000      0.282722836766
```

In the strongest row the mean of xx, yy and zz is 0.266, so before any further broadening σ = 12512.2 eV × (0.266/6e+06) × 1621 Å³/(ħc = 1973.3 eV Å) = 0.0456 Mb, as 1 Å² is 100 Mb. The table's scale differs from the bands' by a constant, and on theirs that row is at 8.63 eV.

With the PAW file's arbitrary constant, the hole changes the energy by (-891.561) − (-1193.918) = 302.357 eV, and the lowest empty level is at 4.620 eV. So on the scale with that constant, which isn't the photon's energy, the transitions begin at 306.977 eV. This site stands for Se1, Se6.

A hole in Se2's 1s shell, on a 2×2×2 mesh. The settings with the hole are below, and then the last cycles without it and with it.

```
ENCUT = 450
LREAL = Auto
NBANDS = 249
ISMEAR = 0
SIGMA = 0.03
METAGGA = R2SCAN
ICORELEVEL = 2
CLNT = 1
CLN = 1
CLL = 0
CLZ = 1
NELECT = 480.0

       N       E                     dE             d eps       ncg     rms          rms(c)
DAV:   9    -0.119391827920E+04   -0.15319E-03   -0.92220E-05  2775   0.441E-02    0.146E-02
DAV:  10    -0.119391828249E+04   -0.32911E-05   -0.35243E-05  2400   0.421E-02
   1 F= -.11939183E+04 E0= -.11939183E+04  d E =-.932284E-29
the core state eigenenergies are
   1-  1s -12568.1567  2s  -1622.2195  2p  -1430.1132  3s   -214.2694  3p   -152.9598
       3d    -51.2227

       N       E                     dE             d eps       ncg     rms          rms(c)
DAV:  28    -0.891098322101E+03    0.63577E-03   -0.85813E-04  6090   0.653E-02    0.538E-01
DAV:  29    -0.891098337972E+03   -0.15871E-04   -0.49088E-05  2400   0.351E-02
   1 F= -.89109834E+03 E0= -.89109834E+03  d E =-.127640E-17
```

The transitions use 1200 bands on a 3×2×3 mesh, and are amplified 6e+06 times. These are VASP's rows round the strongest, with the energy in eV on its own scale and ε₂ along xx, yy and zz, cut of the off-diagonal columns, which aren't used:

```
  12515.292306391415      0.107673038482      0.241515927465      0.189764961128
  12515.317097294763      0.092287032199      0.274840394813      0.186762189227
  12515.341888198111      0.089962845014      0.302766327149      0.161542183520
  12515.366679101458      0.102015459501      0.352115266275      0.140707951222
  12515.391470004806      0.118388888990      0.428398599243      0.149884065770
  12515.416260908154      0.125177625591      0.486895240268      0.182236606659
  12515.441051811502      0.115429099304      0.481289353533      0.202626313816
  12515.465842714850      0.095597821095      0.418489127714      0.182533847652
  12515.490633618198      0.079349610471      0.332945528778      0.139022729391
  12515.515424521544      0.077564329390      0.259730656205      0.115191839935
  12515.540215424891      0.087828052521      0.217242508781      0.122768609914
  12515.565006328239      0.095314154910      0.187190181129      0.136370573035
  12515.589797231587      0.091861257289      0.151618107391      0.136481983452
```

In the strongest row the mean of xx, yy and zz is 0.266, so before any further broadening σ = 12515.4 eV × (0.266/6e+06) × 1621 Å³/(ħc = 1973.3 eV Å) = 0.0456 Mb, as 1 Å² is 100 Mb. The table's scale differs from the bands' by a constant, and on theirs that row is at 11.90 eV.

With the PAW file's arbitrary constant, the hole changes the energy by (-891.098) − (-1193.918) = 302.820 eV, and the lowest empty level is at 4.548 eV. So on the scale with that constant, which isn't the photon's energy, the transitions begin at 307.368 eV. This site stands for Se2, Se4.

A hole in Se3's 1s shell, on a 2×2×2 mesh. The settings with the hole are below, and then the last cycles without it and with it.

```
ENCUT = 450
LREAL = Auto
NBANDS = 249
ISMEAR = 0
SIGMA = 0.03
METAGGA = R2SCAN
ICORELEVEL = 2
CLNT = 1
CLN = 1
CLL = 0
CLZ = 1
NELECT = 480.0

       N       E                     dE             d eps       ncg     rms          rms(c)
DAV:  12    -0.119391835754E+04    0.23933E-04   -0.13720E-03  4290   0.923E-02    0.200E-02
DAV:  13    -0.119391836218E+04   -0.46392E-05   -0.18079E-04  3480   0.388E-02
   1 F= -.11939184E+04 E0= -.11939184E+04  d E =-.124299E-27
the core state eigenenergies are
   1-  1s -12567.9478  2s  -1622.0169  2p  -1429.9099  3s   -214.0736  3p   -152.7643
       3d    -51.0286

       N       E                     dE             d eps       ncg     rms          rms(c)
DAV:  31    -0.891207873335E+03   -0.92093E-04   -0.20532E-04  2865   0.455E-02    0.890E-02
DAV:  32    -0.891207853288E+03    0.20047E-04   -0.77805E-05  2760   0.393E-02
   1 F= -.89120785E+03 E0= -.89120785E+03  d E =-.300293E-22
```

The transitions use 1200 bands on a 3×2×3 mesh, and are amplified 6e+06 times. These are VASP's rows round the strongest, with the energy in eV on its own scale and ε₂ along xx, yy and zz, cut of the off-diagonal columns, which aren't used:

```
  12512.388958010815      0.297689468285      0.188161570022      0.147745392206
  12512.413752764012      0.295280720864      0.198283861857      0.139576782013
  12512.438547517208      0.276824317522      0.204335457437      0.155461040411
  12512.463342270403      0.292756575449      0.203837923556      0.190722192844
  12512.488137023600      0.377012548571      0.206130476961      0.227322987921
  12512.512931776795      0.474361741912      0.213847286103      0.247243222067
  12512.537726529990      0.489044020313      0.204473623988      0.244849812747
  12512.562521283187      0.418760482615      0.169818623616      0.225641365421
  12512.587316036383      0.340503083677      0.138954240219      0.206001079886
  12512.612110789578      0.308859870359      0.128455514326      0.199054812079
  12512.636905542775      0.339017064932      0.124273349403      0.203977451747
  12512.661700295970      0.403281341110      0.122298308722      0.208164723272
  12512.686495049167      0.443249851536      0.135412247421      0.200841938967
```

In the strongest row the mean of xx, yy and zz is 0.313, so before any further broadening σ = 12512.5 eV × (0.313/6e+06) × 1621 Å³/(ħc = 1973.3 eV Å) = 0.0536 Mb, as 1 Å² is 100 Mb. The table's scale differs from the bands' by a constant, and on theirs that row is at 9.00 eV.

With the PAW file's arbitrary constant, the hole changes the energy by (-891.208) − (-1193.918) = 302.711 eV, and the lowest empty level is at 4.597 eV. So on the scale with that constant, which isn't the photon's energy, the transitions begin at 307.308 eV. This site stands for Se3.

A hole in Se5's 1s shell, on a 2×2×2 mesh. The settings with the hole are below, and then the last cycles without it and with it.

```
ENCUT = 450
LREAL = Auto
NBANDS = 249
ISMEAR = 0
SIGMA = 0.03
METAGGA = R2SCAN
ICORELEVEL = 2
CLNT = 1
CLN = 1
CLL = 0
CLZ = 1
NELECT = 480.0

       N       E                     dE             d eps       ncg     rms          rms(c)
DAV:   9    -0.119391803383E+04   -0.15368E-03   -0.94726E-05  2790   0.442E-02    0.151E-02
DAV:  10    -0.119391803493E+04   -0.10983E-05   -0.33369E-05  2400   0.407E-02
   1 F= -.11939180E+04 E0= -.11939180E+04  d E =-.573435E-29
the core state eigenenergies are
   1-  1s -12567.9080  2s  -1621.9598  2p  -1429.8551  3s   -213.9886  3p   -152.6783
       3d    -50.9386

       N       E                     dE             d eps       ncg     rms          rms(c)
DAV:  21    -0.891424460317E+03   -0.11489E-03   -0.19142E-03  6570   0.797E-02    0.614E-02
DAV:  22    -0.891424506995E+03   -0.46678E-04   -0.23367E-04  3345   0.456E-02
   1 F= -.89142451E+03 E0= -.89142451E+03  d E =-.104830E-37
```

The transitions use 1200 bands on a 3×2×3 mesh, and are amplified 6e+06 times. These are VASP's rows round the strongest, with the energy in eV on its own scale and ε₂ along xx, yy and zz, cut of the off-diagonal columns, which aren't used:

```
  12512.164803283964      0.259051993757      0.276446057771      0.243448157324
  12512.189591182889      0.269138520915      0.231312946140      0.250568610058
  12512.214379081812      0.299462160165      0.189145886072      0.229868283349
  12512.239166980735      0.354788761979      0.161023147809      0.194210967866
  12512.263954879660      0.449515564798      0.145497652767      0.173098516717
  12512.288742778583      0.568986439829      0.141818642832      0.172059269591
  12512.313530677506      0.640133023637      0.145867310505      0.170803219691
  12512.338318576429      0.606335531634      0.149988758188      0.154952544209
  12512.363106475354      0.496491844980      0.153305339613      0.128939925172
  12512.387894374277      0.385376292430      0.160624530905      0.105202761403
  12512.412682273200      0.326707426961      0.171490426222      0.090123567706
  12512.437470172123      0.335583472762      0.171161862910      0.084670456896
  12512.462258071047      0.401541855414      0.148954776571      0.089378720097
```

In the strongest row the mean of xx, yy and zz is 0.319, so before any further broadening σ = 12512.3 eV × (0.319/6e+06) × 1621 Å³/(ħc = 1973.3 eV Å) = 0.0546 Mb, as 1 Å² is 100 Mb. The table's scale differs from the bands' by a constant, and on theirs that row is at 8.77 eV.

With the PAW file's arbitrary constant, the hole changes the energy by (-891.425) − (-1193.918) = 302.494 eV, and the lowest empty level is at 4.560 eV. So on the scale with that constant, which isn't the photon's energy, the transitions begin at 307.053 eV. This site stands for Se5.

A hole in Y1's 1s shell, on a 2×2×2 mesh. The settings with the hole are below, and then the last cycles without it and with it.

```
ENCUT = 450
LREAL = Auto
NBANDS = 249
ISMEAR = 0
SIGMA = 0.03
METAGGA = R2SCAN
ICORELEVEL = 2
CLNT = 2
CLN = 1
CLL = 0
CLZ = 1
NELECT = 480.0

       N       E                     dE             d eps       ncg     rms          rms(c)
DAV:   9    -0.119391347014E+04   -0.15034E-03   -0.91648E-05  2730   0.443E-02    0.147E-02
DAV:  10    -0.119391347547E+04   -0.53294E-05   -0.38106E-05  2400   0.420E-02
   1 F= -.11939135E+04 E0= -.11939135E+04  d E =-.104199E-27
the core state eigenenergies are
  37-  1s -16944.4043  2s  -2333.3890  2p  -2081.5200  3s   -373.9744  3p   -290.9802
       3d   -153.9594

       N       E                     dE             d eps       ncg     rms          rms(c)
DAV:  13    -0.951960305777E+03    0.34721E-03   -0.31465E-03  6360   0.133E-01    0.187E-01
DAV:  14    -0.951960316812E+03   -0.11034E-04   -0.32799E-04  3975   0.539E-02
   1 F= -.95196032E+03 E0= -.95196032E+03  d E =-.401066E-40
```

The transitions use 1200 bands on a 3×2×3 mesh, and are amplified 1e+07 times. These are VASP's rows round the strongest, with the energy in eV on its own scale and ε₂ along xx, yy and zz, cut of the off-diagonal columns, which aren't used:

```
  16875.328505834539      0.098463697447      0.074415722657      0.123229926660
  16875.353466919358      0.102315325508      0.075599273600      0.122408453281
  16875.378428004180      0.105667960692      0.091867301756      0.113518358847
  16875.403389089002      0.121034464925      0.122143721405      0.112919505733
  16875.428350173825      0.149601949799      0.154218909730      0.140471315207
  16875.453311258643      0.169376156810      0.180469403654      0.188476193798
  16875.478272343466      0.161495540617      0.195910639572      0.216957937235
  16875.503233428288      0.137408620424      0.200812458837      0.206518932534
  16875.528194513106      0.122071578544      0.194627746900      0.177202226535
  16875.553155597929      0.117735376499      0.171866683816      0.150639794643
  16875.578116682751      0.111582020412      0.142939610542      0.137610529409
  16875.603077767570      0.103897378284      0.124012938416      0.135491783883
  16875.628038852392      0.102162325996      0.124453599525      0.128145146539
```

In the strongest row the mean of xx, yy and zz is 0.191, so before any further broadening σ = 16875.5 eV × (0.191/1e+07) × 1621 Å³/(ħc = 1973.3 eV Å) = 0.0265 Mb, as 1 Å² is 100 Mb. The table's scale differs from the bands' by a constant, and on theirs that row is at 12.20 eV.

With the PAW file's arbitrary constant, the hole changes the energy by (-951.960) − (-1193.913) = 241.953 eV, and the lowest empty level is at 4.179 eV. So on the scale with that constant, which isn't the photon's energy, the transitions begin at 246.133 eV. This site stands for Y1.

A hole in Y2's 1s shell, on a 2×2×2 mesh. The settings with the hole are below, and then the last cycles without it and with it.

```
ENCUT = 450
LREAL = Auto
NBANDS = 249
ISMEAR = 0
SIGMA = 0.03
METAGGA = R2SCAN
ICORELEVEL = 2
CLNT = 2
CLN = 1
CLL = 0
CLZ = 1
NELECT = 480.0

       N       E                     dE             d eps       ncg     rms          rms(c)
DAV:   9    -0.119391347014E+04   -0.15034E-03   -0.91648E-05  2730   0.443E-02    0.147E-02
DAV:  10    -0.119391347547E+04   -0.53299E-05   -0.38106E-05  2400   0.420E-02
   1 F= -.11939135E+04 E0= -.11939135E+04  d E =-.104199E-27
the core state eigenenergies are
  37-  1s -16944.3902  2s  -2333.3564  2p  -2081.4896  3s   -373.9184  3p   -290.9237
       3d   -153.9027

       N       E                     dE             d eps       ncg     rms          rms(c)
DAV:  12    -0.952087936216E+03    0.21249E-03   -0.40835E-03  5850   0.170E-01    0.151E-01
DAV:  13    -0.952087962687E+03   -0.26471E-04   -0.46294E-04  4560   0.627E-02
   1 F= -.95208796E+03 E0= -.95208796E+03  d E =-.162358E-12
```

The transitions use 1200 bands on a 3×2×3 mesh, and are amplified 1e+07 times. These are VASP's rows round the strongest, with the energy in eV on its own scale and ε₂ along xx, yy and zz, cut of the off-diagonal columns, which aren't used:

```
  16874.963159782517      0.121027037915      0.168286222712      0.098154352403
  16874.988116965025      0.103407938987      0.141185876459      0.085156232612
  16875.013074147533      0.099390686504      0.117779702566      0.089541735655
  16875.038031330041      0.106316095217      0.111214147992      0.124137157738
  16875.062988512549      0.118529408340      0.132246339502      0.190693586383
  16875.087945695057      0.126508893718      0.174223300770      0.247238904697
  16875.112902877565      0.119375934590      0.209431661199      0.238416549121
  16875.137860060069      0.098216650999      0.222544151556      0.182919760235
  16875.162817242577      0.079029210586      0.220041173053      0.143912829935
  16875.187774425085      0.076366362230      0.206937113176      0.130581950677
  16875.212731607593      0.085403290448      0.178289569126      0.115810072720
  16875.237688790101      0.092704925758      0.136966941584      0.101242127356
  16875.262645972609      0.097830373140      0.110218831673      0.101853525763
```

In the strongest row the mean of xx, yy and zz is 0.189, so before any further broadening σ = 16875.1 eV × (0.189/1e+07) × 1621 Å³/(ħc = 1973.3 eV Å) = 0.0262 Mb, as 1 Å² is 100 Mb. The table's scale differs from the bands' by a constant, and on theirs that row is at 11.83 eV.

With the PAW file's arbitrary constant, the hole changes the energy by (-952.088) − (-1193.913) = 241.826 eV, and the lowest empty level is at 4.439 eV. So on the scale with that constant, which isn't the photon's energy, the transitions begin at 246.265 eV. This site stands for Y2.

A hole in Y3's 1s shell, on a 2×2×2 mesh. The settings with the hole are below, and then the last cycles without it and with it.

```
ENCUT = 450
LREAL = Auto
NBANDS = 249
ISMEAR = 0
SIGMA = 0.03
METAGGA = R2SCAN
ICORELEVEL = 2
CLNT = 2
CLN = 1
CLL = 0
CLZ = 1
NELECT = 480.0

       N       E                     dE             d eps       ncg     rms          rms(c)
DAV:   9    -0.119391347014E+04   -0.15034E-03   -0.91648E-05  2730   0.443E-02    0.147E-02
DAV:  10    -0.119391347547E+04   -0.53298E-05   -0.38106E-05  2400   0.420E-02
   1 F= -.11939135E+04 E0= -.11939135E+04  d E =-.104199E-27
the core state eigenenergies are
  37-  1s -16944.2613  2s  -2333.2478  2p  -2081.3782  3s   -373.8444  3p   -290.8502
       3d   -153.8290

       N       E                     dE             d eps       ncg     rms          rms(c)
DAV:  70    -0.952117185726E+03    0.22374E-03   -0.19385E-03  5010   0.993E-02    0.237E-02
DAV:  71    -0.952117239027E+03   -0.53301E-04   -0.18936E-04  3000   0.334E-02
   1 F= -.95211724E+03 E0= -.95211724E+03  d E =-.120598E-44
```

The transitions use 1200 bands on a 3×2×3 mesh, and are amplified 1e+07 times. These are VASP's rows round the strongest, with the energy in eV on its own scale and ε₂ along xx, yy and zz, cut of the off-diagonal columns, which aren't used:

```
  16876.109113040719      0.065919597274      0.101089559295      0.043949655322
  16876.134071659082      0.070686107242      0.106260072752      0.039889980260
  16876.159030277446      0.089477892671      0.126307637560      0.044651991294
  16876.183988895809      0.116290949392      0.157753327778      0.054419202697
  16876.208947514169      0.138686085155      0.201996048999      0.066459083656
  16876.233906132533      0.149720410829      0.237269993029      0.077291112810
  16876.258864750896      0.153334769062      0.236021265009      0.085487426588
  16876.283823369260      0.157261503757      0.202344458682      0.098025822930
  16876.308781987624      0.157729077387      0.154957685937      0.120142434258
  16876.333740605984      0.147523168927      0.107533901000      0.144611642950
  16876.358699224347      0.132412730797      0.073750418671      0.154539354012
  16876.383657842711      0.120324955058      0.063684352351      0.137129896725
  16876.408616461074      0.116371435930      0.075058388678      0.104641235289
```

In the strongest row the mean of xx, yy and zz is 0.158, so before any further broadening σ = 16876.3 eV × (0.158/1e+07) × 1621 Å³/(ħc = 1973.3 eV Å) = 0.0219 Mb, as 1 Å² is 100 Mb. The table's scale differs from the bands' by a constant, and on theirs that row is at 12.98 eV.

With the PAW file's arbitrary constant, the hole changes the energy by (-952.117) − (-1193.913) = 241.796 eV, and the lowest empty level is at 4.221 eV. So on the scale with that constant, which isn't the photon's energy, the transitions begin at 246.017 eV. This site stands for Y3.

### LiLa3GeSe7, a competing phase

Within 0.02 Å its space group is P63, and its cell of 24 atoms has these vectors in Å, which fix x, y and z: a₁ = (0.0000, 0.0000, 6.0752); a₂ = (10.7848, 0.0000, 0.0000); a₃ = (-5.3924, 9.3399, 0.0000). Each atom's number in VASP's tables for this cell (a supercell has its own), its site and its fractional coordinates are:

(This output is printed above, under “Field gradients at the nuclei of LiLaYGe3Se9Cl, polymorph F1”.)

(This table is printed above, under “Field gradients at the nuclei of LiLaYGe3Se9Cl, polymorph F1”.)

Its holes are made in a supercell of 48 atoms, in which a hole's images lie at least 10.8 Å away. The electron leaves the cell, whose charge a uniform background cancels.

With this electronic permittivity, from r²SCAN for independent particles, the images' energy is 0.247 eV.

```
  frequency dependent      REAL DIELECTRIC FUNCTION (independent particle, no local field effects) density-density
     E(ev)        X           Y           Z
  ------------------------------------------------
    0.000000    7.827373    7.827373    7.937657
```

Only the diagonal is shown and used.

A hole in Li1's 1s shell, on a 3×2×3 mesh. The settings with the hole are below, and then the last cycles without it and with it.

(This output is printed above, under “Core-level photoemission of LiLaYGe3Se9Cl, polymorph F1”.)

The transitions use 900 bands on a 3×3×3 mesh, and are amplified 80 times. These are VASP's rows round the strongest, with the energy in eV on its own scale and ε₂ along xx, yy and zz, cut of the off-diagonal columns, which aren't used:

```
     63.031779229914      0.199200110428      0.156991850038      0.098929487658
     63.052583337378      0.223009328190      0.195944019810      0.069033124447
     63.073387444842      0.361239785933      0.329791415379      0.053673312273
     63.094191552306      0.624262289621      0.602073420617      0.056853966304
     63.114995659770      0.906451692566      0.964424222370      0.071902278440
     63.135799767235      1.067164244467      1.251160702025      0.086062546851
     63.156603874699      1.083613052552      1.319603159920      0.091084447872
     63.177407982163      1.047382401694      1.196435527500      0.088267136911
     63.198212089627      1.013812576222      1.012006287585      0.081737583413
     63.219016197091      0.954234626589      0.849496234044      0.073082336002
     63.239820304556      0.839444715719      0.711401271380      0.062686127790
     63.260624412020      0.690225645708      0.580520510527      0.050774625731
     63.281428519484      0.554341780983      0.475007330069      0.038437502637
```

In the strongest row the mean of xx, yy and zz is 0.831, so before any further broadening σ = 63.2 eV × (0.831/80) × 1224 Å³/(ħc = 1973.3 eV Å) = 40.7 Mb, as 1 Å² is 100 Mb. The table's scale differs from the bands' by a constant, and on theirs that row is at 10.94 eV.

With the PAW file's arbitrary constant, the hole changes the energy by (-904.270) − (-907.922) = 3.653 eV, and the lowest empty level is at 6.187 eV. So on the scale with that constant, which isn't the photon's energy, the transitions begin at 9.840 eV. This site stands for Li1.

A hole in Ge1's 1s shell, on a 3×2×3 mesh. The settings with the hole are below, and then the last cycles without it and with it.

```
ENCUT = 450
LREAL = Auto
NBANDS = 168
ISMEAR = 0
SIGMA = 0.03
METAGGA = R2SCAN
ICORELEVEL = 2
CLNT = 2
CLN = 1
CLL = 0
CLZ = 1
NELECT = 320.0

       N       E                     dE             d eps       ncg     rms          rms(c)
DAV:  12    -0.907930692950E+03    0.35186E-03   -0.30809E-03  5700   0.194E-01    0.128E-02
DAV:  13    -0.907930723385E+03   -0.30434E-04   -0.23359E-04  3525   0.582E-02
   1 F= -.90793072E+03 E0= -.90793072E+03  d E =-.572093E-20
the core state eigenenergies are
   5-  1s -11020.3302  2s  -1385.6726  2p  -1213.9424  3s   -169.2400  3p   -115.5813
       3d    -27.1646

       N       E                     dE             d eps       ncg     rms          rms(c)
DAV:  25    -0.586058892767E+03   -0.16601E-04   -0.86769E-04  5820   0.691E-02    0.200E-02
DAV:  26    -0.586058880982E+03    0.11785E-04   -0.94474E-05  2850   0.401E-02
   1 F= -.58605888E+03 E0= -.58605888E+03  d E =-.128098E-19
```

The transitions use 900 bands on a 3×3×3 mesh, and are amplified 5e+06 times. These are VASP's rows round the strongest, with the energy in eV on its own scale and ε₂ along xx, yy and zz, cut of the off-diagonal columns, which aren't used:

```
  10966.724534040177      1.952566194519      1.628778129344      0.292057465777
  10966.749026772453      2.392768135465      2.498143577589      0.494667321340
  10966.773519504728      2.982098927016      3.768407982058      0.842229240384
  10966.798012237005      3.646741865231      5.077427610683      1.565520573274
  10966.822504969279      4.339779500088      5.922873465241      2.904708614552
  10966.846997701556      5.086325295690      5.979913708568      4.565910291024
  10966.871490433830      5.596866820898      5.272759852784      5.855658669353
  10966.895983166107      5.242895567650      4.024162886352      6.373131065442
  10966.920475898381      3.863788170744      2.628345384328      5.887594576021
  10966.944968630658      2.246526534973      1.568772622340      4.487036818771
  10966.969461362933      1.282943915381      1.094364677257      3.085533668395
  10966.993954095209      0.996080252352      1.015926766484      2.346862541533
  10967.018446827484      0.878255268230      0.948134181331      1.916505245053
```

In the strongest row the mean of xx, yy and zz is 5.58, so before any further broadening σ = 10966.9 eV × (5.58/5e+06) × 1224 Å³/(ħc = 1973.3 eV Å) = 0.758 Mb, as 1 Å² is 100 Mb. The table's scale differs from the bands' by a constant, and on theirs that row is at 6.97 eV.

With the PAW file's arbitrary constant, the hole changes the energy by (-586.059) − (-907.931) = 321.872 eV, and the lowest empty level is at 5.199 eV. So on the scale with that constant, which isn't the photon's energy, the transitions begin at 327.071 eV. This site stands for Ge1.

A hole in Se1's 1s shell, on a 3×2×3 mesh. The settings with the hole are below, and then the last cycles without it and with it.

```
ENCUT = 450
LREAL = Auto
NBANDS = 168
ISMEAR = 0
SIGMA = 0.03
METAGGA = R2SCAN
ICORELEVEL = 2
CLNT = 3
CLN = 1
CLL = 0
CLZ = 1
NELECT = 320.0

       N       E                     dE             d eps       ncg     rms          rms(c)
DAV:  11    -0.907931503783E+03   -0.11546E-04   -0.56738E-04  4410   0.988E-02    0.201E-02
DAV:  12    -0.907931492396E+03    0.11386E-04   -0.24775E-04  3465   0.724E-02
   1 F= -.90793149E+03 E0= -.90793149E+03  d E =-.867355E-22
the core state eigenenergies are
   9-  1s -12567.3968  2s  -1621.4442  2p  -1429.3398  3s   -213.4822  3p   -152.1723
       3d    -50.4318

       N       E                     dE             d eps       ncg     rms          rms(c)
DAV:  11    -0.605975962628E+03    0.17265E-05   -0.35190E-03  5970   0.193E-01    0.576E-02
DAV:  12    -0.605975996273E+03   -0.33645E-04   -0.27116E-04  4035   0.654E-02
   1 F= -.60597600E+03 E0= -.60597600E+03  d E =-.401207E-20
```

The transitions use 900 bands on a 3×3×3 mesh, and are amplified 6e+06 times. These are VASP's rows round the strongest, with the energy in eV on its own scale and ε₂ along xx, yy and zz, cut of the off-diagonal columns, which aren't used:

```
  12509.211691114848      0.000016783556      0.000003749334      0.057033837064
  12509.236239140375      0.000065631965      0.000026508095      0.218654906919
  12509.260787165904      0.000192555119      0.000140307750      0.606917307708
  12509.285335191431      0.000498498550      0.000530504415      1.431823900238
  12509.309883216958      0.001154791319      0.001397718925      3.066169143230
  12509.334431242487      0.002070045290      0.002535047202      5.308620280345
  12509.358979268014      0.002564237238      0.003122773895      6.572161948108
  12509.383527293543      0.002106169282      0.002569730051      5.575786604864
  12509.408075319070      0.001142656036      0.001394814774      3.298778417671
  12509.432623344597      0.000416356896      0.000499374509      1.432834280250
  12509.457171370126      0.000105403028      0.000120384000      0.476650851737
  12509.481719395653      0.000019328898      0.000020402029      0.119437112738
  12509.506267421182      0.000002624187      0.000002544549      0.021136061322
```

In the strongest row the mean of xx, yy and zz is 2.19, so before any further broadening σ = 12509.4 eV × (2.19/6e+06) × 1224 Å³/(ħc = 1973.3 eV Å) = 0.284 Mb, as 1 Å² is 100 Mb. The table's scale differs from the bands' by a constant, and on theirs that row is at 5.82 eV.

With the PAW file's arbitrary constant, the hole changes the energy by (-605.976) − (-907.931) = 301.955 eV, and the lowest empty level is at 5.746 eV. So on the scale with that constant, which isn't the photon's energy, the transitions begin at 307.702 eV. This site stands for Se1, Se3.

A hole in Se2's 1s shell, on a 3×2×3 mesh. The settings with the hole are below, and then the last cycles without it and with it.

```
ENCUT = 450
LREAL = Auto
NBANDS = 168
ISMEAR = 0
SIGMA = 0.03
METAGGA = R2SCAN
ICORELEVEL = 2
CLNT = 3
CLN = 1
CLL = 0
CLZ = 1
NELECT = 320.0

       N       E                     dE             d eps       ncg     rms          rms(c)
DAV:  11    -0.907930092319E+03    0.22979E-03   -0.19239E-03  5625   0.157E-01    0.205E-02
DAV:  12    -0.907930115392E+03   -0.23073E-04   -0.16127E-04  3420   0.591E-02
   1 F= -.90793012E+03 E0= -.90793012E+03  d E =-.590557E-22
the core state eigenenergies are
   9-  1s -12566.7110  2s  -1620.7641  2p  -1428.6593  3s   -212.7934  3p   -151.4831
       3d    -49.7437

       N       E                     dE             d eps       ncg     rms          rms(c)
DAV:  17    -0.606655481892E+03   -0.12016E-04   -0.75972E-04  5040   0.849E-02    0.541E-02
DAV:  18    -0.606655496611E+03   -0.14719E-04   -0.38414E-04  4740   0.662E-02
   1 F= -.60665550E+03 E0= -.60665550E+03  d E =-.424948E-22
```

The transitions use 900 bands on a 3×3×3 mesh, and are amplified 6e+06 times. These are VASP's rows round the strongest, with the energy in eV on its own scale and ε₂ along xx, yy and zz, cut of the off-diagonal columns, which aren't used:

```
  12517.119427740361      0.168486005908      0.182322590476      0.160846183342
  12517.143978690417      0.169409237844      0.193799655729      0.189137281849
  12517.168529640474      0.198208884643      0.220044424641      0.225818036299
  12517.193080590529      0.243134401470      0.260648141466      0.274041511365
  12517.217631540585      0.276040726130      0.321122169297      0.335234201636
  12517.242182490641      0.293186107416      0.391300177634      0.392650310155
  12517.266733440698      0.299102992068      0.416484113996      0.401128828045
  12517.291284390752      0.287094198455      0.366322418851      0.344893999345
  12517.315835340809      0.255074620024      0.287669952131      0.275825293115
  12517.340386290865      0.218120150309      0.239696712724      0.241803917722
  12517.364937240922      0.195121130228      0.236170491595      0.231436240504
  12517.389488190976      0.184474490430      0.247732137730      0.214321975127
  12517.414039141033      0.175643481119      0.245474924408      0.187826480067
```

In the strongest row the mean of xx, yy and zz is 0.372, so before any further broadening σ = 12517.3 eV × (0.372/6e+06) × 1224 Å³/(ħc = 1973.3 eV Å) = 0.0482 Mb, as 1 Å² is 100 Mb. The table's scale differs from the bands' by a constant, and on theirs that row is at 13.73 eV.

With the PAW file's arbitrary constant, the hole changes the energy by (-606.655) − (-907.930) = 301.275 eV, and the lowest empty level is at 6.198 eV. So on the scale with that constant, which isn't the photon's energy, the transitions begin at 307.473 eV. This site stands for Se2.

### LiCl, a competing phase

Within 0.02 Å its space group is Fm-3m, and its cell of 2 atoms has these vectors in Å, which fix x, y and z: a₁ = (0.0000, 2.5422, 2.5422); a₂ = (2.5422, 0.0000, 2.5422); a₃ = (2.5422, 2.5422, 0.0000). Each atom's number in VASP's tables for this cell (a supercell has its own), its site and its fractional coordinates are:

```
  1 Li1   0.00000 0.00000 0.00000
  2 Cl1   0.50000 0.50000 0.50000
```

| Site | Atoms in the cell | Neighbours (within 1.2 times either atom's nearest, as they are or scaled by covalent radii, with no atom but hydrogen between; a cation among anions lists only those) |
| --- | --- | --- |
| Li1 | 1 | 6 Cl at 2.54 Å |
| Cl1 | 1 | 6 Li at 2.54 Å |

Its holes are made in a supercell of 32 atoms, in which a hole's images lie at least 8.8 Å away. The electron leaves the cell, whose charge a uniform background cancels.

With this electronic permittivity, from r²SCAN for independent particles, the images' energy is 0.849 eV.

(This output is printed above, under “Core-level photoemission of LiLaYGe3Se9Cl, polymorph F1”.)

A hole in Li1's 1s shell, on a 3×3×3 mesh. The settings with the hole are below, and then the last cycles without it and with it.

(This output is printed above, under “Core-level photoemission of LiLaYGe3Se9Cl, polymorph F1”.)

The transitions use 368 bands on a 4×4×4 mesh, and are amplified 80 times. These are VASP's rows round the strongest, with the energy in eV on its own scale and ε₂ along xx, yy and zz, cut of the off-diagonal columns, which aren't used:

```
     59.383218582388      5.826990955605      5.826990955605      5.826990955605
     59.399851342398      7.215558419848      7.215558419848      7.215558419848
     59.416484102408      8.634383066666      8.634383066666      8.634383066666
     59.433116862418     10.044657469193     10.044657469193     10.044657469193
     59.449749622428     11.451272475559     11.451272475559     11.451272475559
     59.466382382437     12.635202900494     12.635202900494     12.635202900494
     59.483015142447     13.129718759443     13.129718759443     13.129718759443
     59.499647902457     12.536579078355     12.536579078355     12.536579078355
     59.516280662467     10.835591163125     10.835591163125     10.835591163125
     59.532913422477      8.398860702945      8.398860702945      8.398860702945
     59.549546182487      5.780097372892      5.780097372892      5.780097372892
     59.566178942497      3.483442671085      3.483442671085      3.483442671085
     59.582811702507      1.808040262507      1.808040262507      1.808040262507
```

In the strongest row the mean of xx, yy and zz is 13.1, so before any further broadening σ = 59.5 eV × (13.1/80) × 526 Å³/(ħc = 1973.3 eV Å) = 260 Mb, as 1 Å² is 100 Mb. The table's scale differs from the bands' by a constant, and on theirs that row is at 7.27 eV.

With the PAW file's arbitrary constant, the hole changes the energy by (-193.697) − (-200.120) = 6.423 eV, and the lowest empty level is at 5.956 eV. So on the scale with that constant, which isn't the photon's energy, the transitions begin at 12.379 eV. This site stands for Li1.

A hole in Cl1's 1s shell, on a 3×3×3 mesh. The settings with the hole are below, and then the last cycles without it and with it.

```
ENCUT = 450
LREAL = Auto
NBANDS = 72
ISMEAR = 0
SIGMA = 0.03
METAGGA = R2SCAN
ICORELEVEL = 2
CLNT = 2
CLN = 1
CLL = 0
CLZ = 1
NELECT = 128.0

       N       E                     dE             d eps       ncg     rms          rms(c)
DAV:   4    -0.200130842188E+03   -0.11012E-03   -0.30477E-04   640   0.104E-01    0.334E-02
DAV:   5    -0.200130862289E+03   -0.20101E-04   -0.65606E-05   384   0.338E-02
   1 F= -.20013086E+03 E0= -.20013086E+03  d E =-.838468E-21
the core state eigenenergies are
  17-  1s  -2775.3541  2s   -253.4328  2p   -192.3181

       N       E                     dE             d eps       ncg     rms          rms(c)
DAV:  13    -0.175424024574E+03   -0.13512E-03   -0.24039E-04   552   0.536E-02    0.220E-02
DAV:  14    -0.175424024341E+03    0.23214E-06   -0.65588E-06   384   0.101E-02
   1 F= -.17542402E+03 E0= -.17542402E+03  d E =-.342403E-25
```

The transitions use 368 bands on a 4×4×4 mesh, and are amplified 300000 times. These are VASP's rows round the strongest, with the energy in eV on its own scale and ε₂ along xx, yy and zz, cut of the off-diagonal columns, which aren't used:

```
   2761.417637924274      0.890466008480      0.890466008480      0.890466008480
   2761.440638500792      0.857710067954      0.857710067954      0.857710067954
   2761.463639077310      1.209454879781      1.209454879781      1.209454879781
   2761.486639653827      1.983664971559      1.983664971559      1.983664971559
   2761.509640230345      2.722274983461      2.722274983461      2.722274983461
   2761.532640806863      3.069377667590      3.069377667590      3.069377667590
   2761.555641383381      3.087539562669      3.087539562669      3.087539562669
   2761.578641959899      2.773260411791      2.773260411791      2.773260411791
   2761.601642536416      2.153630649448      2.153630649448      2.153630649448
   2761.624643112934      1.672467495317      1.672467495317      1.672467495317
   2761.647643689452      1.617857724744      1.617857724744      1.617857724744
   2761.670644265969      1.678714917033      1.678714917033      1.678714917033
   2761.693644842487      1.502017030929      1.502017030929      1.502017030929
```

In the strongest row the mean of xx, yy and zz is 3.09, so before any further broadening σ = 2761.6 eV × (3.09/300000) × 526 Å³/(ħc = 1973.3 eV Å) = 0.757 Mb, as 1 Å² is 100 Mb. The table's scale differs from the bands' by a constant, and on theirs that row is at 10.34 eV.

With the PAW file's arbitrary constant, the hole changes the energy by (-175.424) − (-200.131) = 24.707 eV, and the lowest empty level is at 7.171 eV. So on the scale with that constant, which isn't the photon's energy, the transitions begin at 31.878 eV. This site stands for Cl1.

### LaCl3, a competing phase

Within 0.02 Å its space group is P63/m, and its cell of 8 atoms has these vectors in Å, which fix x, y and z: a₁ = (0.0000, 0.0000, 4.3664); a₂ = (7.4641, 0.0000, 0.0000); a₃ = (-3.7320, 6.4641, 0.0000). Each atom's number in VASP's tables for this cell (a supercell has its own), its site and its fractional coordinates are:

```
  1 Cl1   0.25000 0.61383 0.91419
  2 Cl1   0.75000 0.91419 0.30037
  3 Cl1   0.75000 0.38618 0.08581
  4 Cl1   0.25000 0.08581 0.69963
  5 Cl1   0.25000 0.30037 0.38618
  6 Cl1   0.75000 0.69963 0.61383
  7 La1   0.25000 0.66667 0.33333
  8 La1   0.75000 0.33333 0.66667
```

| Site | Atoms in the cell | Neighbours (within 1.2 times either atom's nearest, as they are or scaled by covalent radii, with no atom but hydrogen between; a cation among anions lists only those) |
| --- | --- | --- |
| Cl1 | 6 | 3 La at 2.95 Å; 8 Cl at 3.39–3.43 Å |
| La1 | 2 | 9 Cl at 2.95 Å |

Its holes are made in a supercell of 48 atoms, in which a hole's images lie at least 11.5 Å away. The electron leaves the cell, whose charge a uniform background cancels.

With this electronic permittivity, from r²SCAN for independent particles, the images' energy is 0.495 eV.

(This output is printed above, under “Core-level photoemission of LiLaYGe3Se9Cl, polymorph F1”.)

A hole in Cl1's 1s shell, on a 2×2×2 mesh. The settings with the hole are below, and then the last cycles without it and with it.

```
ENCUT = 450
LREAL = Auto
NBANDS = 200
ISMEAR = 0
SIGMA = 0.03
METAGGA = R2SCAN
ICORELEVEL = 2
CLNT = 1
CLN = 1
CLL = 0
CLZ = 1
NELECT = 384.0

       N       E                     dE             d eps       ncg     rms          rms(c)
DAV:   9    -0.708005690650E+03   -0.50106E-04   -0.52795E-04  4605   0.655E-02    0.377E-02
DAV:  10    -0.708005683423E+03    0.72275E-05   -0.67756E-05  2580   0.425E-02
   1 F= -.70800568E+03 E0= -.70800568E+03  d E =-.440472E-28
the core state eigenenergies are
   1-  1s  -2773.9852  2s   -252.0571  2p   -190.9432

       N       E                     dE             d eps       ncg     rms          rms(c)
DAV:  25    -0.684865730461E+03    0.39462E-03   -0.33141E-04  3570   0.510E-02    0.824E-01
DAV:  26    -0.684865755916E+03   -0.25455E-04   -0.29085E-05  2040   0.340E-02
   1 F= -.68486576E+03 E0= -.68486576E+03  d E =-.406623E-20
```

The transitions use 900 bands on a 3×3×3 mesh, and are amplified 300000 times. These are VASP's rows round the strongest, with the energy in eV on its own scale and ε₂ along xx, yy and zz, cut of the off-diagonal columns, which aren't used:

```
   2758.859753425531      0.293872618714      0.658426645860      0.298902885653
   2758.883342669479      0.294649958769      0.767835028602      0.478743479954
   2758.906931913427      0.268912586566      0.804306739879      0.713385333006
   2758.930521157375      0.234500806880      0.826033173452      0.993425993268
   2758.954110401323      0.209978970244      0.891276817004      1.263410956946
   2758.977699645271      0.198654941032      0.993099982061      1.422723509494
   2759.001288889219      0.192155102607      1.059351767438      1.389694702845
   2759.024878133167      0.183646740977      1.034481654134      1.196767887284
   2759.048467377115      0.171868709158      0.925399791668      0.958385166574
   2759.072056621063      0.156847097277      0.779572924899      0.745842371589
   2759.095645865010      0.141704490734      0.643195212349      0.583003600040
   2759.119235108958      0.129883718025      0.536546335219      0.479926483777
   2759.142824352906      0.121772353434      0.468338431807      0.414755649650
```

In the strongest row the mean of xx, yy and zz is 0.88, so before any further broadening σ = 2759.0 eV × (0.88/300000) × 1264 Å³/(ħc = 1973.3 eV Å) = 0.519 Mb, as 1 Å² is 100 Mb. The table's scale differs from the bands' by a constant, and on theirs that row is at 7.78 eV.

With the PAW file's arbitrary constant, the hole changes the energy by (-684.866) − (-708.006) = 23.140 eV, and the lowest empty level is at 5.960 eV. So on the scale with that constant, which isn't the photon's energy, the transitions begin at 29.100 eV. This site stands for Cl1.

### The spectra

Each is the mean over directions and sites, broadened by a Gaussian of 0.7 eV and a Lorentzian of 0.4 eV. Energies are counted from where the reference's curve first reaches half its greatest height. Two crystals' maxima need not be the same features. So the reference's whole curve is moved, in steps of 0.01 eV up to 4 either way, and scaled, until it fits the other best by least squares, leaving out the last 4 eV. The misfit is the root mean square of what is left, as a share of the curve's own, and the shift is given only where that is under 15%. Transitions are kept up to 20 eV above the lowest empty level, or until bands run out, so an edge with weak low states ends soon after its main peak. A charged cell's images would raise a tightly bound final state by their energy and lower a free one by as much, so they aren't corrected for. The error bar is the largest of the difference between two crystals' image energies, the fit's own uncertainty, taken as half the range of shifts whose misfit is within a tenth of the best, and the spectra's step of 0.05 eV. La's edge in LiLaYGe3Se9Cl wasn't calculated. In F1-1 these sites' edges stand in for their element's other sites: Li1, Li2 and Li3 (of 4 sites); Cl1, Cl2 and Cl3 (of 4 sites); Ge2 and Ge10 (of 12 sites); Se2, Se5, Se6, Se8, Se17, Se21, Se28 and Se31 (of 36 sites); Y4 (of 4 sites).

#### Li

The curves' zero, the half height of LiLa3GeSe7's, lies at 12.53 eV on the scale with the file's constant. The cross-sections are in Mb per atom.

| Energy (eV) | LiLaYGe3Se9Cl (F1) | LiLa3GeSe7 | LiCl |
| --- | --- | --- | --- |
| -6.35 | 0.0224 | 0.0174 | 0 |
| -6.10 | 0.0273 | 0.0222 | 0 |
| -5.85 | 0.0337 | 0.0278 | 0 |
| -5.60 | 0.0426 | 0.0343 | 0 |
| -5.35 | 0.0582 | 0.0421 | 0 |
| -5.10 | 0.0793 | 0.0524 | 0 |
| -4.85 | 0.1 | 0.0653 | 0 |
| -4.60 | 0.124 | 0.0827 | 0.0746 |
| -4.35 | 0.152 | 0.102 | 0.093 |
| -4.10 | 0.19 | 0.125 | 0.105 |
| -3.85 | 0.237 | 0.156 | 0.117 |
| -3.60 | 0.303 | 0.198 | 0.13 |
| -3.35 | 0.414 | 0.253 | 0.146 |
| -3.10 | 0.626 | 0.341 | 0.168 |
| -2.85 | 1.08 | 0.497 | 0.192 |
| -2.60 | 1.98 | 0.764 | 0.221 |
| -2.35 | 3.27 | 1.22 | 0.255 |
| -2.10 | 4.18 | 1.96 | 0.299 |
| -1.85 | 4.02 | 2.9 | 0.354 |
| -1.60 | 3.28 | 3.54 | 0.425 |
| -1.35 | 2.86 | 3.66 | 0.517 |
| -1.10 | 3 | 3.77 | 0.643 |
| -0.85 | 3.54 | 4.42 | 0.824 |
| -0.60 | 4.44 | 5.39 | 1.1 |
| -0.35 | 5.8 | 6.12 | 1.56 |
| -0.10 | 7.89 | 6.62 | 2.4 |
| +0.15 | 10.9 | 7.26 | 4.25 |
| +0.40 | 14.4 | 8.27 | 8.78 |
| +0.65 | 16.6 | 9.69 | 18.3 |
| +0.90 | 16.5 | 11.2 | 31.1 |
| +1.15 | 15 | 12.4 | 37.3 |
| +1.40 | 13.7 | 13 | 30.3 |
| +1.65 | 12.8 | 13.4 | 17.6 |
| +1.90 | 11.5 | 13.6 | 8.91 |
| +2.15 | 9.56 | 12.7 | 5.53 |
| +2.40 | 7.51 | 9.9 | 5.1 |
| +2.65 | 5.86 | 6.67 | 5.54 |
| +2.90 | 4.78 | 4.45 | 5.59 |
| +3.15 | 4.24 | 3.35 | 5.09 |
| +3.40 | 4.09 | 2.9 | 4.65 |
| +3.65 | 4.15 | 2.79 | 4.59 |
| +3.90 | 4.24 | 2.84 | 4.64 |
| +4.15 | 4.25 | 2.97 | 4.29 |
| +4.40 | 4.19 | 3.09 | 3.58 |
| +4.65 | 4.07 | 3.14 | 2.92 |
| +4.90 | 3.92 | 3.09 | 2.55 |
| +5.15 | 3.78 | 2.97 | 2.37 |
| +5.40 | 3.66 | 2.8 | 2.29 |
| +5.65 | 3.56 | 2.63 | 2.3 |
| +5.90 | 3.49 | 2.51 | 2.37 |
| +6.15 | 3.46 | 2.48 | 2.36 |
| +6.40 | 3.47 | 2.52 | 2.26 |
| +6.65 | 3.5 | 2.6 | 2.18 |
| +6.90 | 3.52 | 2.69 | 2.2 |
| +7.15 | 3.53 | 2.83 | 2.31 |
| +7.40 | 3.47 | 3.01 | 2.44 |
| +7.65 | 3.36 | 3.15 | 2.6 |
| +7.90 | 3.25 | 3.26 | 2.91 |
| +8.15 | 3.19 | 3.36 | 3.45 |
| +8.40 | 3.15 | 3.41 | 4.06 |
| +8.65 | 3.11 | 3.4 | 4.47 |
| +8.90 | 3.09 | 3.39 | 4.49 |
| +9.15 | 3.09 | 3.43 | 4.3 |
| +9.40 | 3.14 | 3.5 | 4.36 |
| +9.65 | 3.26 | 3.53 | 4.71 |
| +9.90 | 3.38 | 3.49 | 4.79 |
| +10.15 | 3.42 | 3.36 | 4.37 |
| +10.40 | 3.39 | 3.18 | 3.88 |
| +10.65 | 3.35 | 3.02 | 3.74 |
| +10.90 | 3.34 | 2.91 | 3.87 |
| +11.15 | 3.33 | 2.82 | 3.89 |
| +11.40 | 3.32 | 2.77 | 3.54 |
| +11.65 | 3.36 | 2.78 | 3.02 |
| +11.90 | 3.42 | 2.85 | 2.74 |
| +12.15 | 3.47 | 2.97 | 2.79 |
| +12.40 | 3.49 | 3.11 | 3 |
| +12.65 | 3.47 | 3.23 | 3.18 |
| +12.90 | 3.43 | 3.33 | 3.29 |
| +13.15 | 3.41 | 3.4 | 3.42 |
| +13.40 | 3.4 | 3.42 | 3.49 |
| +13.65 | 3.39 | 3.45 | 3.33 |
| +13.90 | 3.35 | 3.49 | 2.96 |
| +14.15 | 3.33 | 3.52 | 2.48 |
| +14.40 | 3.32 | 3.52 | 2.03 |
| +14.65 | 3.31 | 3.46 | 1.7 |
| +14.90 | 3.29 | 3.38 | 1.5 |
| +15.15 | 3.25 | 3.34 | 1.43 |
| +15.40 | 3.17 | 3.37 | 1.46 |
| +15.65 |  | 3.4 | 1.52 |
| +15.90 |  | 3.39 | 1.62 |
| +16.15 |  | 3.29 | 1.81 |
| +16.40 |  |  | 2.06 |
| +16.65 |  |  | 2.29 |
| +16.90 |  |  | 2.39 |
| +17.15 |  |  | 2.41 |
| +17.40 |  |  | 2.64 |
| +17.65 |  |  | 3.35 |
| +17.90 |  |  | 4.44 |
| +18.15 |  |  | 5.31 |
| +18.40 |  |  | 5.49 |
| +18.65 |  |  | 5.06 |

#### Cl

The curves' zero, the half height of LiCl's, lies at 33.28 eV on the scale with the file's constant. The cross-sections are in Mb per atom.

| Energy (eV) | LiLaYGe3Se9Cl (F1) | LiCl | LaCl3 |
| --- | --- | --- | --- |
| -8.80 | 0.00017 | 0 | 0 |
| -8.55 | 0.000218 | 0 | 0.000224 |
| -8.30 | 0.000275 | 0 | 0.000381 |
| -8.05 | 0.000334 | 0 | 0.000545 |
| -7.80 | 0.000408 | 0 | 0.000691 |
| -7.55 | 0.0005 | 0 | 0.000833 |
| -7.30 | 0.000617 | 0 | 0.000975 |
| -7.05 | 0.000754 | 0 | 0.00113 |
| -6.80 | 0.000934 | 0 | 0.00131 |
| -6.55 | 0.00118 | 0 | 0.00152 |
| -6.30 | 0.00148 | 0 | 0.00178 |
| -6.05 | 0.00191 | 0 | 0.00212 |
| -5.80 | 0.00257 | 0 | 0.00257 |
| -5.55 | 0.00363 | 0 | 0.00322 |
| -5.30 | 0.00541 | 0.000413 | 0.00428 |
| -5.05 | 0.00861 | 0.000596 | 0.00627 |
| -4.80 | 0.0143 | 0.000758 | 0.0106 |
| -4.55 | 0.0228 | 0.000989 | 0.0197 |
| -4.30 | 0.0314 | 0.00123 | 0.0333 |
| -4.05 | 0.0355 | 0.0016 | 0.0447 |
| -3.80 | 0.0346 | 0.00192 | 0.0471 |
| -3.55 | 0.0333 | 0.00224 | 0.0454 |
| -3.30 | 0.0355 | 0.00265 | 0.0514 |
| -3.05 | 0.0418 | 0.00309 | 0.0722 |
| -2.80 | 0.05 | 0.00364 | 0.109 |
| -2.55 | 0.0566 | 0.00431 | 0.15 |
| -2.30 | 0.061 | 0.00514 | 0.171 |
| -2.05 | 0.0657 | 0.0062 | 0.159 |
| -1.80 | 0.0722 | 0.00765 | 0.128 |
| -1.55 | 0.0789 | 0.00975 | 0.0981 |
| -1.30 | 0.0844 | 0.0129 | 0.0748 |
| -1.05 | 0.0899 | 0.0184 | 0.057 |
| -0.80 | 0.0963 | 0.029 | 0.0424 |
| -0.55 | 0.103 | 0.0504 | 0.0308 |
| -0.30 | 0.111 | 0.0891 | 0.0234 |
| -0.05 | 0.121 | 0.144 | 0.0211 |
| +0.20 | 0.129 | 0.201 | 0.0243 |
| +0.45 | 0.132 | 0.239 | 0.0326 |
| +0.70 | 0.131 | 0.252 | 0.0448 |
| +0.95 | 0.126 | 0.255 | 0.0596 |
| +1.20 | 0.118 | 0.266 | 0.0761 |
| +1.45 | 0.113 | 0.286 | 0.0929 |
| +1.70 | 0.111 | 0.294 | 0.109 |
| +1.95 | 0.114 | 0.273 | 0.125 |
| +2.20 | 0.118 | 0.237 | 0.136 |
| +2.45 | 0.12 | 0.211 | 0.141 |
| +2.70 | 0.121 | 0.197 | 0.138 |
| +2.95 | 0.121 | 0.188 | 0.134 |
| +3.20 | 0.119 | 0.176 | 0.131 |
| +3.45 | 0.114 | 0.157 | 0.131 |
| +3.70 | 0.11 | 0.137 | 0.13 |
| +3.95 | 0.106 | 0.119 | 0.128 |
| +4.20 | 0.104 | 0.103 | 0.126 |
| +4.45 | 0.102 | 0.0887 | 0.122 |
| +4.70 | 0.101 | 0.0781 | 0.118 |
| +4.95 | 0.099 | 0.0712 | 0.111 |
| +5.20 | 0.0962 | 0.0644 | 0.103 |
| +5.45 | 0.0928 | 0.0552 | 0.0953 |
| +5.70 | 0.0893 | 0.0466 | 0.0872 |
| +5.95 | 0.0862 | 0.0434 | 0.0785 |
| +6.20 | 0.0841 | 0.0472 | 0.0705 |
| +6.45 | 0.0836 | 0.0555 | 0.0655 |
| +6.70 | 0.0844 | 0.0653 | 0.0658 |
| +6.95 | 0.0863 | 0.0742 | 0.0721 |
| +7.20 | 0.0881 | 0.0773 | 0.0807 |
| +7.45 | 0.0886 | 0.0714 | 0.0858 |
| +7.70 | 0.0879 | 0.0611 | 0.0848 |
| +7.95 | 0.0865 | 0.0508 | 0.0798 |
| +8.20 | 0.0853 | 0.0425 | 0.0744 |
| +8.45 | 0.0847 | 0.0394 | 0.0703 |
| +8.70 | 0.0853 | 0.0408 | 0.0667 |
| +8.95 | 0.0861 | 0.0412 | 0.0631 |
| +9.20 | 0.0866 | 0.0384 | 0.0609 |
| +9.45 | 0.0873 | 0.0354 | 0.0602 |
| +9.70 | 0.0886 | 0.0338 | 0.0599 |
| +9.95 | 0.0896 | 0.0329 | 0.0591 |
| +10.20 | 0.09 | 0.0332 | 0.0577 |
| +10.45 | 0.0901 | 0.0354 | 0.0571 |
| +10.70 | 0.0905 | 0.0409 | 0.0587 |
| +10.95 | 0.0912 | 0.0515 | 0.0628 |
| +11.20 | 0.0923 | 0.0664 | 0.0675 |
| +11.45 | 0.0934 | 0.082 | 0.0713 |
| +11.70 | 0.0943 | 0.0934 | 0.0745 |
| +11.95 | 0.0954 | 0.0974 | 0.0793 |
| +12.20 | 0.0968 | 0.095 | 0.0871 |
| +12.45 | 0.0985 | 0.0916 | 0.0966 |
| +12.70 | 0.0999 | 0.0908 | 0.105 |
| +12.95 | 0.0997 | 0.0917 | 0.109 |
| +13.20 |  | 0.0948 | 0.111 |
| +13.45 |  | 0.104 | 0.111 |
| +13.70 |  | 0.117 | 0.112 |
| +13.95 |  | 0.121 | 0.114 |
| +14.20 |  | 0.118 | 0.117 |
| +14.45 |  | 0.114 | 0.121 |
| +14.70 |  | 0.113 | 0.123 |
| +14.95 |  | 0.115 |  |
| +15.20 |  | 0.123 |  |
| +15.45 |  | 0.133 |  |
| +15.70 |  | 0.138 |  |
| +15.95 |  | 0.132 |  |
| +16.20 |  | 0.119 |  |
| +16.45 |  | 0.107 |  |
| +16.70 |  | 0.1 |  |
| +16.95 |  | 0.0939 |  |
| +17.20 |  | 0.0837 |  |
| +17.45 |  | 0.0739 |  |

#### Ge

The curves' zero, the half height of GeSe2's, lies at 328.25 eV on the scale with the file's constant. The cross-sections are in Mb per atom.

| Energy (eV) | LiLaYGe3Se9Cl (F1) | GeSe2 | LiLa3GeSe7 |
| --- | --- | --- | --- |
| -4.55 | 0.000686 | 0.000652 | 0.000682 |
| -4.30 | 0.000821 | 0.000769 | 0.000821 |
| -4.05 | 0.000964 | 0.000881 | 0.000948 |
| -3.80 | 0.00111 | 0.001 | 0.00109 |
| -3.55 | 0.00129 | 0.00116 | 0.00125 |
| -3.30 | 0.00151 | 0.00133 | 0.00144 |
| -3.05 | 0.00177 | 0.00153 | 0.00167 |
| -2.80 | 0.00211 | 0.00178 | 0.00197 |
| -2.55 | 0.00257 | 0.00208 | 0.00237 |
| -2.30 | 0.00327 | 0.00247 | 0.00288 |
| -2.05 | 0.00449 | 0.00297 | 0.00348 |
| -1.80 | 0.0066 | 0.00365 | 0.00422 |
| -1.55 | 0.00955 | 0.00459 | 0.00531 |
| -1.30 | 0.0126 | 0.00601 | 0.007 |
| -1.05 | 0.0159 | 0.00833 | 0.00973 |
| -0.80 | 0.0225 | 0.0128 | 0.015 |
| -0.55 | 0.0361 | 0.0225 | 0.0265 |
| -0.30 | 0.0589 | 0.0433 | 0.0503 |
| -0.05 | 0.0901 | 0.0786 | 0.0904 |
| +0.20 | 0.124 | 0.119 | 0.14 |
| +0.45 | 0.15 | 0.147 | 0.178 |
| +0.70 | 0.155 | 0.162 | 0.18 |
| +0.95 | 0.143 | 0.168 | 0.156 |
| +1.20 | 0.128 | 0.159 | 0.131 |
| +1.45 | 0.112 | 0.128 | 0.112 |
| +1.70 | 0.0937 | 0.0918 | 0.0907 |
| +1.95 | 0.0767 | 0.0684 | 0.0701 |
| +2.20 | 0.065 | 0.0577 | 0.0559 |
| +2.45 | 0.0582 | 0.0505 | 0.0478 |
| +2.70 | 0.0537 | 0.0442 | 0.0431 |
| +2.95 | 0.0483 | 0.0404 | 0.0392 |
| +3.20 | 0.0417 | 0.0385 | 0.0349 |
| +3.45 | 0.0352 | 0.0367 | 0.0305 |
| +3.70 | 0.0302 | 0.0342 | 0.0264 |
| +3.95 | 0.0267 | 0.0311 | 0.0227 |
| +4.20 | 0.0238 | 0.028 | 0.0199 |
| +4.45 | 0.0208 | 0.0246 | 0.0183 |
| +4.70 | 0.0181 | 0.0209 | 0.0178 |
| +4.95 | 0.0165 | 0.018 | 0.0185 |
| +5.20 | 0.0163 | 0.0177 | 0.02 |
| +5.45 | 0.0177 | 0.0201 | 0.0222 |
| +5.70 | 0.0199 | 0.0233 | 0.025 |
| +5.95 | 0.0226 | 0.0253 | 0.0294 |
| +6.20 | 0.0255 | 0.0264 | 0.0348 |
| +6.45 | 0.0282 | 0.0279 | 0.0382 |
| +6.70 | 0.0299 | 0.0297 | 0.0376 |
| +6.95 | 0.0304 | 0.0311 | 0.0345 |
| +7.20 | 0.0296 | 0.0317 | 0.0314 |
| +7.45 | 0.0281 | 0.0317 | 0.0291 |
| +7.70 | 0.0265 | 0.0312 | 0.0277 |
| +7.95 | 0.0256 | 0.0304 | 0.0273 |
| +8.20 | 0.0254 | 0.0301 | 0.0277 |
| +8.45 | 0.0261 | 0.0309 | 0.0285 |
| +8.70 | 0.0279 | 0.032 | 0.0291 |
| +8.95 | 0.0298 | 0.0321 | 0.0293 |
| +9.20 | 0.0309 | 0.0312 | 0.0289 |
| +9.45 | 0.0311 | 0.03 | 0.0282 |
| +9.70 | 0.0308 | 0.0292 | 0.0277 |
| +9.95 | 0.0306 | 0.0288 | 0.0274 |
| +10.20 | 0.0303 | 0.0285 | 0.0271 |
| +10.45 | 0.0301 | 0.0281 | 0.0267 |
| +10.70 | 0.0299 | 0.027 | 0.0265 |
| +10.95 | 0.0292 | 0.0258 | 0.0263 |
| +11.20 | 0.0277 | 0.0253 | 0.0259 |
| +11.45 | 0.0259 | 0.0257 | 0.0254 |
| +11.70 | 0.0242 | 0.0261 | 0.0248 |
| +11.95 | 0.0231 | 0.0259 | 0.0238 |
| +12.20 | 0.0227 | 0.0252 | 0.0227 |
| +12.45 | 0.0232 | 0.0246 | 0.022 |
| +12.70 | 0.0245 | 0.0239 | 0.0226 |
| +12.95 | 0.0259 | 0.023 | 0.0241 |
| +13.20 | 0.0269 | 0.0222 | 0.0258 |
| +13.45 | 0.0275 | 0.0218 | 0.0266 |
| +13.70 | 0.0274 | 0.0215 | 0.0262 |
| +13.95 | 0.0269 | 0.0213 | 0.0253 |
| +14.20 | 0.0261 | 0.0214 | 0.0248 |
| +14.45 | 0.0253 | 0.022 | 0.0249 |
| +14.70 | 0.0244 | 0.0229 | 0.025 |
| +14.95 | 0.0234 | 0.0234 | 0.0247 |
| +15.20 | 0.0224 | 0.0232 | 0.0243 |
| +15.45 | 0.0217 | 0.0228 | 0.0243 |
| +15.70 | 0.0212 | 0.0226 | 0.0245 |
| +15.95 | 0.021 | 0.0223 | 0.0248 |
| +16.20 | 0.021 | 0.0219 | 0.025 |
| +16.45 | 0.0209 | 0.0219 | 0.0251 |
| +16.70 | 0.0207 | 0.0222 | 0.0248 |
| +16.95 | 0.0207 | 0.0228 | 0.0245 |
| +17.20 | 0.0208 | 0.0235 | 0.0243 |
| +17.45 |  | 0.024 | 0.0241 |
| +17.70 |  | 0.0243 |  |

#### Se

The curves' zero, the half height of GeSe2's, lies at 307.78 eV on the scale with the file's constant. The cross-sections are in Mb per atom.

| Energy (eV) | LiLaYGe3Se9Cl (F1) | GeSe2 | LaY3Se6 | LiLa3GeSe7 |
| --- | --- | --- | --- | --- |
| -4.10 | 0.000242 | 0.00029 | 0.000064 | 0.000116 |
| -3.85 | 0.000286 | 0.000327 | 0.0000818 | 0.00014 |
| -3.60 | 0.000341 | 0.000373 | 0.000103 | 0.00017 |
| -3.35 | 0.000411 | 0.000434 | 0.000128 | 0.000208 |
| -3.10 | 0.000498 | 0.000514 | 0.000155 | 0.000254 |
| -2.85 | 0.000608 | 0.000606 | 0.000189 | 0.000311 |
| -2.60 | 0.000753 | 0.000724 | 0.000231 | 0.00038 |
| -2.35 | 0.000954 | 0.000869 | 0.000283 | 0.000468 |
| -2.10 | 0.00126 | 0.00105 | 0.000345 | 0.000581 |
| -1.85 | 0.00174 | 0.0013 | 0.000423 | 0.000729 |
| -1.60 | 0.00259 | 0.00164 | 0.000525 | 0.000939 |
| -1.35 | 0.00432 | 0.00214 | 0.000665 | 0.00127 |
| -1.10 | 0.00783 | 0.00292 | 0.000882 | 0.0019 |
| -0.85 | 0.0136 | 0.00432 | 0.00124 | 0.00332 |
| -0.60 | 0.0204 | 0.00726 | 0.0018 | 0.00655 |
| -0.35 | 0.0254 | 0.0144 | 0.00269 | 0.0121 |
| -0.10 | 0.0279 | 0.0306 | 0.00405 | 0.0172 |
| +0.15 | 0.0289 | 0.0556 | 0.00599 | 0.0178 |
| +0.40 | 0.0274 | 0.0728 | 0.00847 | 0.0151 |
| +0.65 | 0.0237 | 0.0656 | 0.0112 | 0.0133 |
| +0.90 | 0.0206 | 0.0437 | 0.0138 | 0.0135 |
| +1.15 | 0.0195 | 0.0267 | 0.0162 | 0.0147 |
| +1.40 | 0.0197 | 0.0181 | 0.0183 | 0.0164 |
| +1.65 | 0.0208 | 0.0141 | 0.0202 | 0.0184 |
| +1.90 | 0.023 | 0.0131 | 0.0218 | 0.021 |
| +2.15 | 0.026 | 0.0153 | 0.0232 | 0.024 |
| +2.40 | 0.0289 | 0.02 | 0.0244 | 0.0273 |
| +2.65 | 0.0309 | 0.0247 | 0.0257 | 0.0302 |
| +2.90 | 0.0313 | 0.0275 | 0.0275 | 0.0326 |
| +3.15 | 0.0303 | 0.028 | 0.0297 | 0.0342 |
| +3.40 | 0.0285 | 0.0268 | 0.0312 | 0.0346 |
| +3.65 | 0.0267 | 0.0247 | 0.0314 | 0.0335 |
| +3.90 | 0.0248 | 0.0222 | 0.0305 | 0.0306 |
| +4.15 | 0.0228 | 0.0201 | 0.0291 | 0.0272 |
| +4.40 | 0.0205 | 0.0183 | 0.0275 | 0.0241 |
| +4.65 | 0.0183 | 0.0171 | 0.0259 | 0.0219 |
| +4.90 | 0.0168 | 0.0166 | 0.0249 | 0.0203 |
| +5.15 | 0.0163 | 0.0162 | 0.0247 | 0.0189 |
| +5.40 | 0.0164 | 0.0151 | 0.025 | 0.0182 |
| +5.65 | 0.0166 | 0.0132 | 0.0257 | 0.0185 |
| +5.90 | 0.0169 | 0.0117 | 0.0263 | 0.0198 |
| +6.15 | 0.0173 | 0.0123 | 0.0269 | 0.0216 |
| +6.40 | 0.0181 | 0.0153 | 0.0276 | 0.0233 |
| +6.65 | 0.0191 | 0.0189 | 0.0281 | 0.0247 |
| +6.90 | 0.0199 | 0.0212 | 0.0282 | 0.0259 |
| +7.15 | 0.0205 | 0.0223 | 0.028 | 0.0271 |
| +7.40 | 0.021 | 0.0232 | 0.0276 | 0.0278 |
| +7.65 | 0.0213 | 0.0244 | 0.0272 | 0.0278 |
| +7.90 | 0.0214 | 0.0255 | 0.0269 | 0.0273 |
| +8.15 | 0.0213 | 0.0262 | 0.0263 | 0.0266 |
| +8.40 | 0.0212 | 0.0264 | 0.0256 | 0.0259 |
| +8.65 | 0.0215 | 0.0258 | 0.0248 | 0.0252 |
| +8.90 | 0.0219 | 0.0245 | 0.0241 | 0.0243 |
| +9.15 | 0.0223 | 0.0231 | 0.0234 | 0.0233 |
| +9.40 | 0.0223 | 0.022 | 0.0225 | 0.0223 |
| +9.65 | 0.0222 | 0.0211 | 0.0212 | 0.0212 |
| +9.90 | 0.0222 | 0.0203 | 0.0197 | 0.0199 |
| +10.15 | 0.0221 | 0.0195 | 0.018 | 0.0186 |
| +10.40 | 0.0219 | 0.0188 | 0.0165 | 0.0174 |
| +10.65 | 0.0215 | 0.0183 | 0.0155 | 0.0166 |
| +10.90 | 0.021 | 0.0179 | 0.0151 | 0.0162 |
| +11.15 | 0.0204 | 0.0178 | 0.0151 | 0.016 |
| +11.40 | 0.0196 | 0.0176 | 0.0154 | 0.0159 |
| +11.65 | 0.0189 | 0.0175 | 0.0156 | 0.016 |
| +11.90 | 0.0182 | 0.0174 | 0.0156 | 0.0162 |
| +12.15 | 0.0176 | 0.0175 | 0.0155 | 0.0163 |
| +12.40 | 0.0171 | 0.0181 | 0.0155 | 0.0161 |
| +12.65 | 0.0168 | 0.0186 | 0.0156 | 0.0159 |
| +12.90 | 0.0167 | 0.0187 | 0.0155 | 0.0157 |
| +13.15 | 0.0168 | 0.0187 | 0.0155 | 0.0157 |
| +13.40 | 0.017 | 0.0186 | 0.0155 | 0.0158 |
| +13.65 | 0.0173 | 0.0185 | 0.0157 | 0.0161 |
| +13.90 | 0.0176 | 0.0183 | 0.0159 | 0.0165 |
| +14.15 | 0.0179 | 0.0181 | 0.016 | 0.0168 |
| +14.40 | 0.0182 | 0.0181 | 0.0161 | 0.0168 |
| +14.65 | 0.0185 | 0.0182 | 0.0166 | 0.0169 |
| +14.90 | 0.0187 | 0.0182 | 0.0173 | 0.0172 |
| +15.15 | 0.0188 | 0.0183 | 0.0182 | 0.0175 |
| +15.40 | 0.0189 | 0.0187 | 0.019 | 0.0179 |
| +15.65 | 0.0189 | 0.019 | 0.0196 | 0.0182 |
| +15.90 | 0.0189 | 0.0188 | 0.0201 | 0.0186 |
| +16.15 | 0.019 | 0.0185 | 0.0204 | 0.0191 |
| +16.40 | 0.0191 | 0.0182 | 0.0208 | 0.0196 |
| +16.65 | 0.0192 | 0.0179 | 0.021 | 0.0201 |
| +16.90 | 0.0193 | 0.0177 | 0.021 | 0.0207 |
| +17.15 | 0.0195 | 0.018 | 0.021 | 0.0211 |
| +17.40 | 0.0197 | 0.0187 | 0.0211 | 0.0212 |
| +17.65 | 0.0199 | 0.0196 | 0.0212 | 0.0209 |
| +17.90 |  | 0.0204 | 0.0214 | 0.0205 |
| +18.15 |  | 0.021 |  | 0.0204 |
| +18.40 |  | 0.0211 |  | 0.0206 |
| +18.65 |  | 0.0208 |  |  |
| +18.90 |  | 0.0205 |  |  |
| +19.15 |  | 0.0203 |  |  |

#### Y

The curves' zero, the half height of LaY3Se6's, lies at 251.90 eV on the scale with the file's constant. The cross-sections are in Mb per atom.

| Energy (eV) | LiLaYGe3Se9Cl (F1) | LaY3Se6 |
| --- | --- | --- |
| -9.05 | 0 | 0 |
| -8.80 | 0 | 0 |
| -8.55 | 0.0000228 | 0 |
| -8.30 | 0.0000278 | 0 |
| -8.05 | 0.0000341 | 0.00002 |
| -7.80 | 0.0000426 | 0.0000254 |
| -7.55 | 0.0000546 | 0.0000323 |
| -7.30 | 0.0000716 | 0.0000422 |
| -7.05 | 0.0000983 | 0.000056 |
| -6.80 | 0.000148 | 0.0000721 |
| -6.55 | 0.000254 | 0.0000891 |
| -6.30 | 0.000491 | 0.000115 |
| -6.05 | 0.000906 | 0.000169 |
| -5.80 | 0.00136 | 0.00026 |
| -5.55 | 0.00161 | 0.000355 |
| -5.30 | 0.00159 | 0.000418 |
| -5.05 | 0.00141 | 0.000494 |
| -4.80 | 0.00116 | 0.000669 |
| -4.55 | 0.000918 | 0.000936 |
| -4.30 | 0.000789 | 0.0012 |
| -4.05 | 0.000816 | 0.00142 |
| -3.80 | 0.001 | 0.00164 |
| -3.55 | 0.00132 | 0.00193 |
| -3.30 | 0.00175 | 0.00233 |
| -3.05 | 0.00222 | 0.00281 |
| -2.80 | 0.00255 | 0.0033 |
| -2.55 | 0.00267 | 0.00373 |
| -2.30 | 0.00277 | 0.00408 |
| -2.05 | 0.003 | 0.00435 |
| -1.80 | 0.00327 | 0.00458 |
| -1.55 | 0.00346 | 0.00486 |
| -1.30 | 0.00362 | 0.00522 |
| -1.05 | 0.00398 | 0.00559 |
| -0.80 | 0.00468 | 0.00587 |
| -0.55 | 0.00587 | 0.00616 |
| -0.30 | 0.00782 | 0.00672 |
| -0.05 | 0.0107 | 0.00772 |
| +0.20 | 0.0142 | 0.00906 |
| +0.45 | 0.0174 | 0.0104 |
| +0.70 | 0.0193 | 0.0115 |
| +0.95 | 0.0193 | 0.0124 |
| +1.20 | 0.0181 | 0.0133 |
| +1.45 | 0.0165 | 0.0142 |
| +1.70 | 0.0151 | 0.015 |
| +1.95 | 0.0143 | 0.0155 |
| +2.20 | 0.0141 | 0.0158 |
| +2.45 | 0.0141 | 0.0158 |
| +2.70 | 0.0141 | 0.0155 |
| +2.95 | 0.0139 | 0.0149 |
| +3.20 | 0.0135 | 0.0141 |
| +3.45 | 0.0132 | 0.0135 |
| +3.70 | 0.0133 | 0.0129 |
| +3.95 | 0.0138 | 0.0124 |
| +4.20 | 0.014 | 0.012 |
| +4.45 | 0.0139 | 0.0116 |
| +4.70 | 0.0135 | 0.0114 |
| +4.95 | 0.0132 | 0.0111 |
| +5.20 | 0.0127 | 0.0109 |
| +5.45 | 0.012 | 0.0106 |
| +5.70 | 0.0111 | 0.0105 |
| +5.95 | 0.0102 | 0.0106 |
| +6.20 | 0.00925 | 0.011 |
| +6.45 | 0.00831 | 0.0114 |
| +6.70 | 0.00753 | 0.0116 |
| +6.95 | 0.00722 | 0.0114 |
| +7.20 | 0.00741 | 0.0111 |
| +7.45 | 0.00778 | 0.0108 |
| +7.70 | 0.00813 | 0.0105 |
| +7.95 | 0.00848 | 0.0102 |
| +8.20 | 0.00891 | 0.0099 |
| +8.45 | 0.00941 | 0.00963 |
| +8.70 | 0.00998 | 0.00941 |
| +8.95 | 0.0106 | 0.00922 |
| +9.20 | 0.0111 | 0.00907 |
| +9.45 | 0.0113 | 0.00902 |
| +9.70 | 0.0111 | 0.00912 |
| +9.95 | 0.0106 | 0.00927 |
| +10.20 | 0.00988 | 0.00944 |
| +10.45 | 0.00926 | 0.00968 |
| +10.70 | 0.00884 | 0.0099 |
| +10.95 | 0.00862 | 0.00998 |
| +11.20 | 0.00856 | 0.00998 |
| +11.45 | 0.00854 | 0.00996 |
| +11.70 | 0.0085 | 0.00992 |
| +11.95 | 0.00849 | 0.0098 |
| +12.20 | 0.00858 | 0.00967 |
| +12.45 | 0.00874 | 0.00958 |
| +12.70 | 0.00896 | 0.00951 |
| +12.95 |  | 0.00935 |

| Element | Phase | Fitted shift (eV) | The fit's uncertainty (eV) | Difference of image energies (eV) |
| --- | --- | --- | --- | --- |
| Ge | LiLaYGe3Se9Cl (F1) | -0.09 | 0.07 | 0.04 |
| Ge | LiLa3GeSe7 | -0.12 | 0.05 | 0.04 |

| Element | Phase | Reference | Up to five most prominent maxima, in eV (height in Mb) | Misfit to the reference (%) | Shift that aligns them (eV) |
| --- | --- | --- | --- | --- | --- |
| Li | LiLaYGe3Se9Cl (F1) | LiLa3GeSe7 | -2.0 (4.24), +0.7 (16.8) | 18.3 | shapes differ |
| Li | LiLa3GeSe7 | LiLa3GeSe7 | +1.8 (13.7), +9.6 (3.53) | the reference |  |
| Li | LiCl | LiLa3GeSe7 | +1.1 (37.3), +9.8 (4.82) | 52.5 | shapes differ |
| Cl | LiLaYGe3Se9Cl (F1) | LiCl | +0.5 (0.132), +2.7 (0.121) | 50.0 | shapes differ |
| Cl | LiCl | LiCl | +1.6 (0.294), +7.1 (0.0774), +15.7 (0.138) | the reference |  |
| Cl | LaCl3 | LiCl | -2.2 (0.171), +2.5 (0.141), +7.5 (0.0861) | 58.7 | shapes differ |
| Ge | LiLaYGe3Se9Cl (F1) | GeSe2 | +0.6 (0.156), +6.9 (0.0304), +9.3 (0.0311), +13.5 (0.0275) | 11.2 | -0.09 ± 0.07 |
| Ge | GeSe2 | GeSe2 | +0.9 (0.168), +8.8 (0.0322) | the reference |  |
| Ge | LiLa3GeSe7 | GeSe2 | +0.6 (0.184), +6.5 (0.0384) | 9.9 | -0.12 ± 0.05 |
| Se | LiLaYGe3Se9Cl (F1) | GeSe2 | +0.2 (0.0289), +2.9 (0.0313), +9.3 (0.0223) | 35.8 | shapes differ |
| Se | GeSe2 | GeSe2 | +0.5 (0.0735), +3.1 (0.028), +8.3 (0.0264) | the reference |  |
| Se | LaY3Se6 | GeSe2 | +3.6 (0.0315), +6.8 (0.0282) | 48.8 | shapes differ |
| Se | LiLa3GeSe7 | GeSe2 | +0.1 (0.0182), +3.4 (0.0347), +7.6 (0.0279) | 47.5 | shapes differ |
| Y | LiLaYGe3Se9Cl (F1) | LaY3Se6 | -5.4 (0.00163), +0.9 (0.0195), +4.2 (0.014), +9.4 (0.0113) | 20.6 | shapes differ |
| Y | LaY3Se6 | LaY3Se6 | +2.3 (0.0158), +6.7 (0.0116), +11.0 (0.00998) | the reference |  |

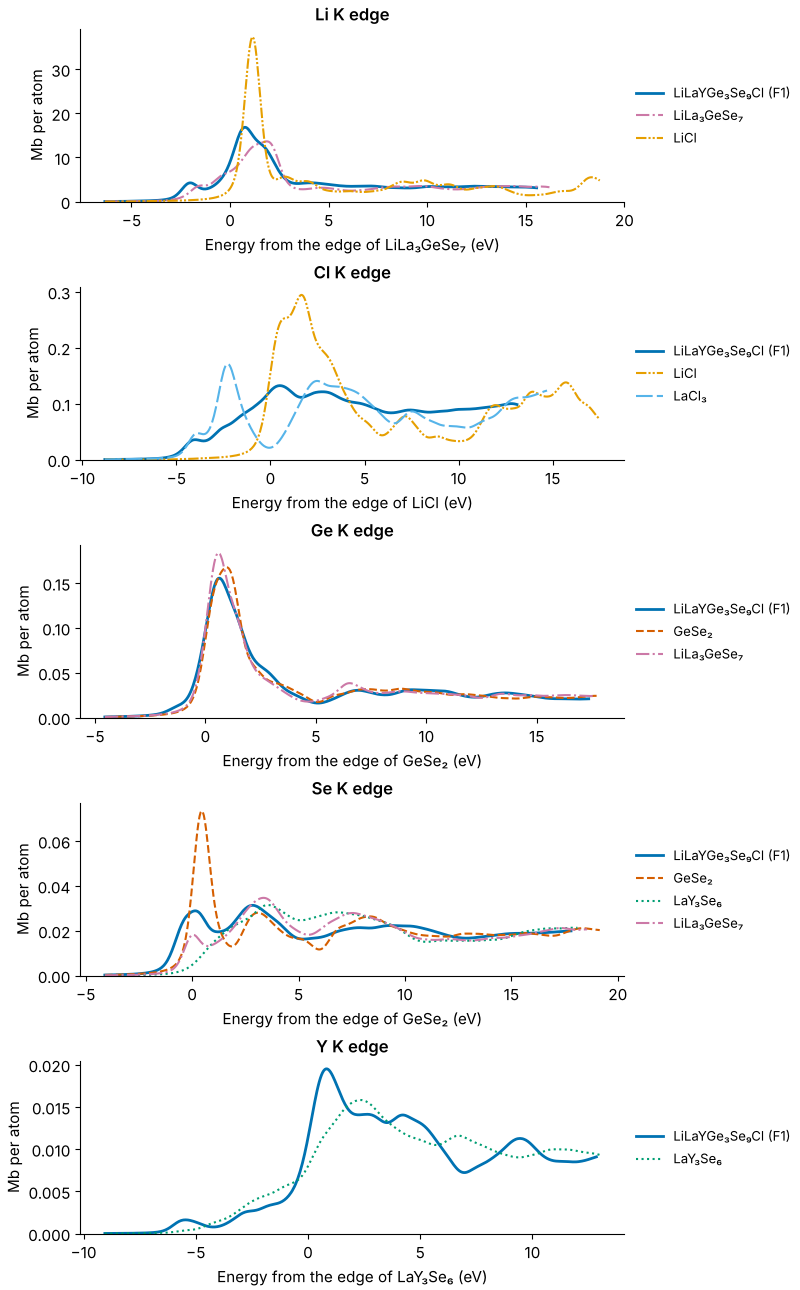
The K edges of a powder of LiLaYGe3Se9Cl (F1) and of its competing phases, with a whole core hole, in r²SCAN. Lines are broadened by a Gaussian of 0.7 eV and a Lorentzian of 0.4 eV. The hole's lifetime isn't included, and would blur a heavy element's edge much more.

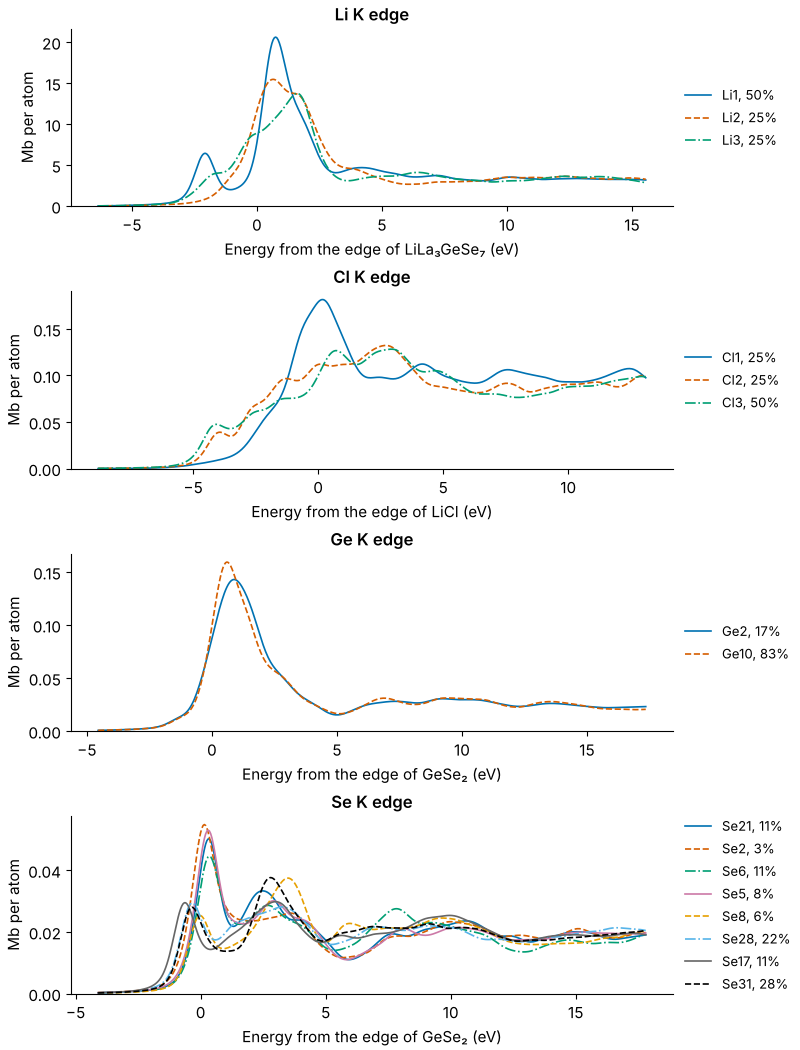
The K edges of single sites of LiLaYGe3Se9Cl (F1-1), each with the share of the element's atoms that it stands for.

Each is the whole time from the start to the converged result. Like runs can differ several times over from one machine to another.

```
```

## Surface energies, cleavage and equilibrium shape of LiLaYGe₃Se₉Cl, polymorph F1

### Set-up

The slabs are cut from F1-1, the ordering of polymorph F1 that stands for the most weight at 300 K, 84%. Miller indices refer to the conventional P1 cell with a = 12.171, b = 12.301 and c = 15.353 Å, α = 90.0°, β = 90.0° and γ = 61.1°.

A face's energy γ is what it costs to make a unit of its area, found from a slab with two faces: γ = (E_slab − N e_crystal)/2A, where the slab has N atoms and A is the area of one side. It sets which faces a crystal shows, where it cleaves, and how much small particles or thin films pay for their surface.

The many faces and cuts are ranked first in PET-MAD, an open machine-learned potential trained on r²SCAN, with the D3 dispersion correction added. The faces tried are the lattice's densest planes and those whose planes of atoms lie furthest apart. Each is cut between every two planes of atoms, through a plane whose atoms can be shared between the two sides, and along the path that breaks the weakest bonds, which needn't be flat. Every slab has the crystal's own composition. The lowest cuts are relaxed with their middle held, first in their own symmetry and then after a random shake of 0.1 Å.

### The ranking in PET-MAD

| Face | Spacing of lattice planes (Å) | Widest empty space between planes of atoms (Å) | Faces of its kind, with their opposites |
| --- | --- | --- | --- |
| (001) | 15.35 | 1.90 | 2 |
| (010) | 10.77 | 1.04 | 2 |
| (100) | 10.65 | 1.22 | 2 |
| (110) | 10.54 | 1.11 | 2 |
| (011) | 8.81 | 0.74 | 2 |
| (0 1 −1) | 8.81 | 0.74 | 2 |
| (101) | 8.75 | 0.78 | 2 |
| (1 0 −1) | 8.75 | 0.78 | 2 |
| (111) | 8.69 | 0.79 | 2 |
| (1 1 −1) | 8.69 | 0.78 | 2 |
| (1 −1 0) | 6.22 | 1.21 | 2 |

For the cuts that were relaxed the program returned the following, with energies in J/m². Each relaxation has at most 90 steps, and a shake is kept only if it gains over 0.02 J/m² and 4%. A result is rejected if an atom moves over 3 Å, atoms come too close, the slab swells by 2.4 Å or its surface energy falls below −0.03 J/m², which may also drop a real reconstruction. Broken bonds are counted for one surface cell, whose area is given. A bond's cutoff is put in the widest gap among that pair's distances in the crystal, between 1.15 and 1.4 times the shortest, which gives 3.53 Å for La–Cl, 2.91 Å for Li–Cl, 2.92 Å for Ge–Se, 4.01 Å for La–Se, 3.48 Å for Li–Se and 3.45 Å for Y–Se.

| Face | Atoms | Area (Å²) | Like sides | Broken bonds | Largest move (Å) | As cut | Relaxed | Shaken |
| --- | --- | --- | --- | --- | --- | --- | --- | --- |
| (010) | 64 | 186.9 | no | 4 Li–Se, 6 La–Se | 1.61 | 0.469 | 0.316 | 0.316 |
| (100) | 128 | 377.7 | no | 14 La–Se, 2 Ge–Se | 1.65 | 0.455 | 0.329 | 0.329 |
| (100) | 64 | 188.9 | no | 7 La–Se, 1 Ge–Se | 1.65 | 0.455 | 0.329 | 0.329 |
| (100) | 64 | 188.9 | no | 9 La–Se | 1.35 | 0.546 | 0.341 | 0.341 |
| (010) | 128 | 373.7 | no | 9 Li–Se, 12 La–Se | 1.90 | 0.491 | 0.342 (cut to 40 steps, as more were rejected) | rejected |
| (100) | 64 | 188.9 | no | 5 La–Se, 2 Ge–Se | 1.02 | 0.434 | 0.348 | 0.348 |
| (010) | 64 | 186.9 | no | 5 Li–Se, 6 La–Se | 1.91 | 0.514 | 0.360 | 0.360 |
| (100) | 128 | 377.7 | no | 14 La–Se, 2 Ge–Se | 1.06 | 0.489 | 0.364 | 0.364 |
| (110) | 64 | 190.9 | no | 2 Ge–Se, 5 Y–Se | 1.95 | 0.530 | 0.371 | 0.371 |
| (110) | 64 | 190.9 | no | 5 Y–Se, 2 Ge–Se | 1.94 | 0.531 | 0.372 | 0.372 |
| (001) | 64 | 131.0 | no | 3 Ge–Se, 3 Li–Se, 1 La–Se, 3 Y–Se | 2.42 | 0.614 | 0.393 | 0.393 |
| (101) | 128 | 229.8 | no | 1 La–Se, 5 Ge–Se, 3 Li–Se, 3 Y–Se | 2.47 | 0.573 | 0.411 | 0.411 |
| (1 0 −1) | 128 | 229.9 | no | 1 La–Se, 5 Ge–Se, 3 Li–Se, 3 Y–Se | 1.38 | 0.571 | 0.420 | 0.420 |
| (1 0 −1) | 128 | 229.9 | no | 7 La–Se, 3 Ge–Se, 3 Y–Se | 1.28 | 0.610 | 0.423 | 0.423 |
| (101) | 128 | 229.8 | no | 3 Ge–Se, 7 La–Se, 3 Y–Se | 1.29 | 0.610 | 0.424 | 0.424 |
| (101) | 128 | 229.8 | no | 3 Ge–Se, 6 La–Se, 3 Y–Se | 1.35 | 0.584 | 0.426 | 0.426 |
| (110) | 64 | 190.9 | no | 4 Ge–Se, 1 Y–Se | 1.24 | 0.563 | 0.426 | 0.426 |
| (1 0 −1) | 128 | 229.9 | no | 6 La–Se, 3 Ge–Se, 3 Y–Se | 1.25 | 0.584 | 0.427 | 0.427 |
| (110) | 64 | 190.9 | no | 2 Ge–Se, 5 Y–Se | 0.56 | 0.559 | 0.436 | 0.436 |
| (011) | 128 | 228.2 | no | 4 Ge–Se, 2 Li–Se, 2 La–Se, 6 Y–Se | 1.76 | 0.658 | 0.442 | 0.442 |
| (111) | 128 | 231.5 | no | 6 Y–Se, 3 Ge–Se, 6 La–Se | 1.98 | 0.662 | 0.443 | 0.443 |
| (101) | 128 | 229.8 | no | 6 Ge–Se, 1 La–Se, 3 Li–Se, 3 Y–Se | 1.76 | 0.617 | 0.444 | 0.444 |
| (1 1 −1) | 128 | 231.6 | no | 6 Y–Se, 3 Ge–Se, 6 La–Se | 2.03 | 0.663 | 0.444 | 0.444 |
| (1 0 −1) | 128 | 229.9 | no | 6 Ge–Se, 1 La–Se, 3 Li–Se, 3 Y–Se | 1.78 | 0.614 | 0.444 | 0.444 |
| (011) | 128 | 228.2 | no | 2 Li–Se, 7 La–Se, 3 Ge–Se, 3 Y–Se | 1.93 | 0.710 | 0.445 | 0.445 |
| (010) | 64 | 186.9 | no | 4 Ge–Se, 3 Li–Se | 1.00 | 0.595 | 0.446 | 0.446 |
| (0 1 −1) | 128 | 228.2 | no | 2 Li–Se, 3 Ge–Se, 7 La–Se, 3 Y–Se | 1.90 | 0.709 | 0.446 | 0.446 |
| (110) | 64 | 190.9 | no | 9 Y–Se | 1.32 | 0.727 | 0.449 | 0.449 |
| (001) | 64 | 131.0 | no | 3 La–Se, 3 Ge–Se, 3 Y–Se | 0.77 | 0.685 | 0.449 | 0.449 |
| (001) | 64 | 131.0 | no | 3 Ge–Se, 3 Y–Se, 3 La–Se | 0.79 | 0.687 | 0.450 | 0.450 |
| (1 −1 0) | 128 | 323.6 | no | 8 Ge–Se, 3 La–Se, 3 Li–Se, 3 Y–Se | 1.74 | 0.677 | 0.452 | 0.448 |
| (001) | 64 | 131.0 | no | 3 Y–Se, 3 Ge–Se, 3 La–Se | 0.66 | 0.687 | 0.458 | 0.458 |
| (0 1 −1) | 128 | 228.2 | no | 5 Ge–Se, 2 Li–Se, 2 La–Se, 3 Y–Se | 1.27 | 0.631 | 0.459 | 0.459 |
| (1 −1 0) | 128 | 323.6 | no | 8 Ge–Se, 2 La–Se, 3 Li–Se | 2.88 | 0.652 | 0.459 | 0.459 |
| (001) | 64 | 131.0 | no | 3 La–Se, 3 Ge–Se, 3 Y–Se | 0.67 | 0.689 | 0.459 | 0.459 |
| (011) | 128 | 228.2 | no | 3 La–Se, 5 Ge–Se, 4 Y–Se, 2 Li–Se | 1.66 | 0.651 | 0.460 | 0.460 |
| (0 1 −1) | 128 | 228.2 | no | 5 Ge–Se, 3 La–Se, 4 Y–Se, 2 Li–Se | 1.69 | 0.653 | 0.460 | 0.460 |
| (1 −1 0) | 128 | 323.6 | no | 15 La–Se, 4 Li–Se | 1.73 | 0.602 | 0.464 | 0.464 |
| (1 1 −1) | 128 | 231.6 | no | 4 Ge–Se, 5 Y–Se, 6 La–Se, 1 Li–Se | 2.84 | 0.747 | 0.484 (cut to 40 steps, as more were rejected) | rejected |
| (1 1 −1) | 128 | 231.6 | no | 5 Y–Se, 4 Ge–Se, 6 La–Se, 1 Li–Se | 2.67 | 0.749 | 0.488 (cut to 40 steps, as more were rejected) | rejected |
| (111) | 128 | 231.5 | no | 5 Y–Se, 4 Ge–Se, 6 La–Se, 1 Li–Se | 2.66 | 0.750 | 0.488 (cut to 40 steps, as more were rejected) | rejected |
| (011) | 128 | 228.2 | no | 3 Ge–Se, 10 La–Se, 5 Y–Se | 2.56 | 0.846 | 0.503 (cut to 40 steps, as more were rejected) | rejected |
| (0 1 −1) | 128 | 228.2 | no | 9 La–Se, 3 Ge–Se, 5 Y–Se | 2.69 | 0.841 | 0.519 (cut to 40 steps, as more were rejected) | rejected |
| (111) | 128 | 231.5 | no | 4 Ge–Se, 5 Y–Se, 6 La–Se, 1 Li–Se | 0.95 | 0.747 | 0.546 (cut to 15 steps, as more were rejected) | rejected |
| (001) | 64 | 131.0 | no | 3 La–Se, 3 Ge–Se, 3 Y–Se | 0.56 | 0.795 | 0.569 | 0.569 |

A face's best cut is its lowest, though a tie within 5% goes to one with like sides, and then to the one with fewest atoms.

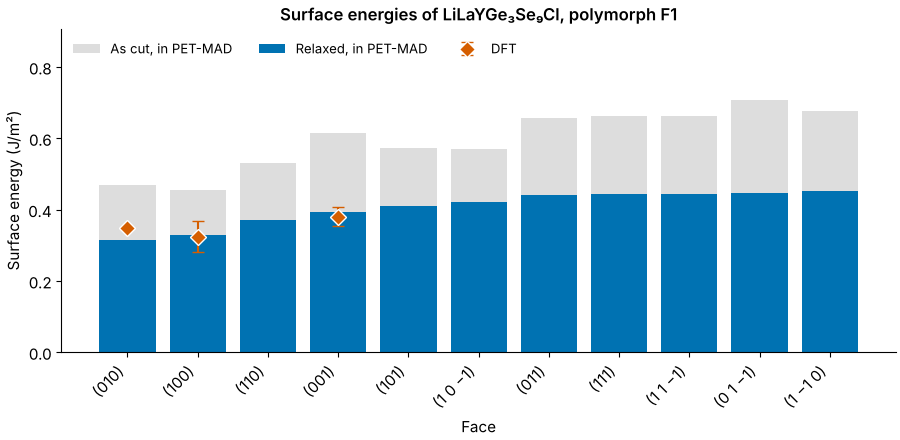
The energy of each face's best cut, before and after relaxing in PET-MAD, and in DFT for the faces that were run there, with their numerical errors where those are larger than the markers.

### The equilibrium shape

By Wulff's construction, the shape of least surface energy for its volume has each face at a distance from the centre in proportion to its γ. A face whose plane lies outside the others' doesn't appear. Where a slab's sides differ, both get their mean energy.

| Face | γ (J/m²) | Share of the area |
| --- | --- | --- |
| (010) | 0.316 | 24% |
| (100) | 0.329 | 18% |
| (110) | 0.371 | 13% |
| (001) | 0.393 | 19% |
| (101) | 0.411 | 6% |
| (1 0 −1) | 0.420 | 5% |
| (011) | 0.442 | 2% |
| (111) | 0.443 | 5% |
| (1 1 −1) | 0.444 | 5% |
| (0 1 −1) | 0.446 | 2% |
| (1 −1 0) | 0.452 | none |

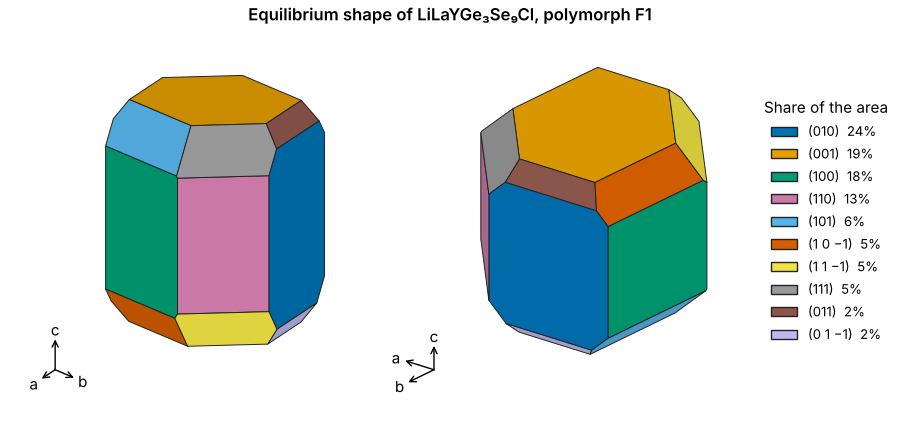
The equilibrium shape by Wulff's construction from PET-MAD's surface energies, seen from two directions. Faces that symmetry makes equal share a colour with their opposites, and the arrows are the cell's edges.

The mean over the area is Σ share × γ = 0.370 J/m², and the faces' spread about it is 12% of that. With the distances in units of γ, the shape has an area of 2.325 and a volume of 0.2866, so its shape factor A/V^(2/3) is 5.35, against (36π)^(1/3) = 4.84 for a sphere. The crystal has 31.43 Å³ an atom, so a particle whose volume is that of a cube of side L has a surface energy per atom of 23.08 meV/Å² × 5.35 × 31.43 Å³/L, which is 78 meV for 5 nm, 19 meV for 20 nm and 4 meV for 100 nm.

### Slabs in DFT

The faces (100), (010) and (001) are calculated in r²SCAN+rVV10, in VASP with a 600 eV cutoff. Each run starts from PET-MAD's slab. After each DFT point, the next geometry is the least of PET-MAD's energy with its slope corrected to DFT's forces, within 0.2 Å.

#### The (100) face

The slab has 64 atoms in 1 repeat of the crystal, and as cut is 10.7 Å thick between its outermost atoms, with 15.6 Å of vacuum. Its surface cell is 12.301 by 15.353 Å at 90.0°, with an area of 188.86 Å², and its k-mesh is 2×2×1. The cut breaks 7 La–Se bonds and 1 Ge–Se bond in each surface cell. For speed the projectors are applied in real space, here and in the crystal's run. Its two sides differ, so a dipole correction is applied, and the energy is the mean of the two. The 31 atoms nearest the middle are held.

The crystal itself is calculated first, in a cell with the same surface vectors and a 2×2×2 mesh, so that errors of the mesh cancel. VASP printed:

```
  FREE ENERGIE OF THE ION-ELECTRON SYSTEM (eV)
  ---------------------------------------------------
  free  energy   TOTEN  =      -976.95540909 eV

  energy  without entropy=     -976.95540909  energy(sigma->0) =     -976.95540909

 POSITION                                       TOTAL-FORCE (eV/Angst)
 -----------------------------------------------------------------------------------
      6.54663      5.03027      8.31534        -0.012117      0.015175     -0.003548
      6.14922      6.47974      5.44493         0.020763      0.011415     -0.026126
      5.61977      6.51532      1.79496         0.003275     -0.002889      0.007472
      6.54657      7.96465      8.30957         0.009774      0.000763     -0.001594
      7.79756      6.49414      7.11154        -0.006922     -0.000363     -0.000623
     17.61645      6.50727      9.70163         0.000617     -0.007650      0.006619
      4.89941      8.41396      6.74597         0.004917     -0.003308      0.008022
      4.88960      4.59611      6.75313         0.002533     -0.000920      0.004968
     12.36099      8.40430      8.25786         0.020123     -0.014012     -0.005973
     12.35554      4.63571      8.25685         0.023407      0.005936     -0.006309
      2.84517      8.45809      2.61836        -0.007444     -0.008559     -0.010710
      2.84166      4.57633      2.61666        -0.003816     -0.005695     -0.010130
      8.98770     12.26538      3.17367        -0.001572      0.003675      0.004473
      8.98822      8.42729      3.26568        -0.006024      0.010694      0.011264
     12.40857      0.76975      8.23559         0.019940      0.013429      0.001766
     12.41388     12.26947      8.23672         0.021008     -0.007106      0.003615
      2.83640      0.77163      2.59268        -0.000884      0.000659     -0.026349
      2.84059     12.26201      2.59367         0.000670     -0.005517     -0.024330
      8.98916      4.60667      3.26190        -0.003506     -0.010019      0.009311
      8.98341      0.76848      3.17195        -0.002157      0.002344      0.002430
      3.29441      2.65380      4.07719         0.010142      0.004568     -0.001134
     10.85422      6.52216      8.21236        -0.011987      0.003625      0.039787
      9.64310     14.19286      1.79315         0.003494     -0.014139     -0.005284
      9.64813     10.31303      1.82703         0.010224      0.000026     -0.028608
     10.91472      2.71177      8.56249        -0.024642     -0.012718     -0.028479
      3.39241      6.51555      4.05720         0.015725     -0.002995      0.018006
     13.57126      4.62614      6.21993         0.014881      0.008641      0.030408
     13.57530      8.40989      6.22010        -0.006521     -0.025752     -0.022979
     13.98204      8.33503      9.90940        -0.002080     -0.008868      0.000567
     13.86119     12.22608     10.04177         0.015603      0.027218      0.010773
      6.69580      4.65182      3.44452         0.012738      0.014867      0.003110
      6.69617      8.37290      3.44927         0.022434     -0.027314      0.007376
     10.22386      4.47147      5.22747        -0.006792      0.019334      0.000516
     10.22398      8.56397      5.23069        -0.035473     -0.013637      0.008196
     12.82855      8.42104      2.35525        -0.001986     -0.011824     -0.015953
     12.82361     12.28081      2.28390        -0.000172      0.000321     -0.008764
      3.98331      4.70504      0.63593        -0.019369      0.020560     -0.001342
      3.98699      8.32548      0.63801        -0.015336     -0.007316     -0.003442
      3.29596     10.38002      4.07989         0.021632     -0.010098      0.006725
     10.92418     14.19633      8.53035        -0.011747      0.002157     -0.021478
      9.97933      6.51811      2.11182        -0.035053      0.003256     -0.040636
      9.64389      2.71984      1.82315         0.004959      0.009827      0.010033
     10.92011     10.32811      8.56415        -0.038955      0.005044     -0.003181
      3.30409     14.19369      4.03400        -0.009847      0.000237      0.021159
     13.62910     12.26233      6.23842         0.018844      0.020459      0.013047
     13.62490      0.77423      6.23800         0.024600      0.003292      0.018895
     13.85628      0.81204     10.04038         0.002104      0.003414     -0.027082
     13.97622      4.70271      9.90920        -0.023045      0.016288     -0.003163
      6.68051     12.21398      3.31228         0.005957      0.021049      0.022462
      6.67606      0.81663      3.31095         0.006168     -0.008816      0.033433
     10.27366     12.29719      5.11838        -0.004999     -0.012923      0.011730
     10.26948      0.73980      5.11669        -0.034296     -0.015946     -0.002360
     12.81945      0.75469      2.28290        -0.006657     -0.000374      0.017464
     12.82552      4.61567      2.35535         0.021626      0.003018      0.001939
      4.02754     12.19473      0.61185        -0.032160      0.007127      0.003922
      4.02193      0.83351      0.60984        -0.025442     -0.011190      0.007682
     12.35532     10.38135      4.40572         0.007344     -0.000351      0.000065
     12.11274      6.51859      4.45071         0.014282     -0.000948     -0.006616
     12.35338      2.65417      4.40426         0.006889     -0.000922      0.001034
     12.37078     14.19435      4.41747         0.009437      0.000314      0.007445
      6.36955     10.15329      1.01278         0.003293      0.005757     -0.004685
     15.50118      6.51459      7.82988         0.005897     -0.002378      0.000758
      6.36377      2.87448      1.00920         0.002527     -0.008676     -0.006149
      6.31899     14.19103      1.01295         0.003174     -0.001266     -0.009439
 -----------------------------------------------------------------------------------
    total drift:                               -0.113229      0.067089     -0.069278
```

Its 64 atoms have −976.9554 eV, or −15.26493 eV each, and its largest force is 0.054 eV/Å. Those leftover forces are taken off the slab's, and the work that they do is added back to its energy, so that only the face moves the atoms.

The slab's point 1:

```
       N       E                     dE             d eps       ncg     rms          rms(c)
DAV:   1    -0.969453487326E+03   -0.96945E+03   -0.12963E+01  4260   0.164E+01    0.445E+00
DAV:   2    -0.969401113917E+03    0.52373E-01   -0.20709E+00  5100   0.689E+00    0.428E+00
DAV:   3    -0.969344730320E+03    0.56384E-01   -0.21911E-01  4875   0.214E+00    0.390E+00
DAV:   4    -0.969198619705E+03    0.14611E+00   -0.21888E-01  4935   0.238E+00    0.246E+00
DAV:   5    -0.969175510135E+03    0.23110E-01   -0.23005E-01  4710   0.157E+00    0.151E+00
DAV:   6    -0.969180511676E+03   -0.50015E-02   -0.43689E-02  5130   0.700E-01    0.136E+00
DAV:   7    -0.969176155937E+03    0.43557E-02   -0.80846E-03  4650   0.469E-01    0.740E-01
DAV:   8    -0.969173177195E+03    0.29787E-02   -0.87767E-03  4635   0.418E-01    0.181E-01
DAV:   9    -0.969174125958E+03   -0.94876E-03   -0.43895E-03  4890   0.249E-01    0.221E-01
DAV:  10    -0.969174332994E+03   -0.20704E-03   -0.66584E-04  5220   0.980E-02    0.185E-01
DAV:  11    -0.969175215202E+03   -0.88221E-03   -0.22964E-04  3855   0.654E-02    0.155E-01
DAV:  12    -0.969178708499E+03   -0.34933E-02   -0.19264E-03  3810   0.134E-01    0.738E-02
DAV:  13    -0.969179292846E+03   -0.58435E-03   -0.64824E-04  4110   0.725E-02    0.662E-02
DAV:  14    -0.969179603415E+03   -0.31057E-03   -0.43330E-05  2535   0.476E-02    0.518E-02
DAV:  15    -0.969183308666E+03   -0.37053E-02   -0.25407E-03  3840   0.117E-01    0.920E-02
DAV:  16    -0.969183620081E+03   -0.31141E-03   -0.35899E-04  4050   0.687E-02    0.936E-02
DAV:  17    -0.969183669446E+03   -0.49366E-04   -0.16256E-05  2220   0.331E-02    0.733E-02
DAV:  18    -0.969184441205E+03   -0.77176E-03   -0.47467E-04  4140   0.615E-02    0.398E-02
DAV:  19    -0.969184669165E+03   -0.22796E-03   -0.11261E-04  3225   0.508E-02    0.204E-02
DAV:  20    -0.969184854204E+03   -0.18504E-03   -0.39524E-05  2475   0.330E-02    0.160E-02
DAV:  21    -0.969185126143E+03   -0.27194E-03   -0.10387E-04  2895   0.361E-02    0.905E-03
DAV:  22    -0.969185247972E+03   -0.12183E-03   -0.38193E-05  2475   0.384E-02    0.663E-03
DAV:  23    -0.969185343951E+03   -0.95979E-04   -0.49827E-05  2580   0.310E-02    0.675E-03
DAV:  24    -0.969185407611E+03   -0.63660E-04   -0.12875E-05  2220   0.349E-02    0.849E-03
DAV:  25    -0.969185453544E+03   -0.45934E-04   -0.12463E-05  2220   0.249E-02    0.113E-02
DAV:  26    -0.969185516467E+03   -0.62922E-04   -0.20878E-05  2280   0.319E-02    0.680E-03
DAV:  27    -0.969185539863E+03   -0.23396E-04   -0.76404E-06  2175   0.225E-02    0.454E-03
DAV:  28    -0.969185561576E+03   -0.21714E-04   -0.61205E-06  1920   0.239E-02    0.527E-03
DAV:  29    -0.969185583025E+03   -0.21448E-04   -0.53924E-06  2220   0.184E-02    0.421E-03
DAV:  30    -0.969185600508E+03   -0.17483E-04   -0.46533E-06  2175   0.203E-02
   1 F= -.96918560E+03 E0= -.96918560E+03  d E =-.675561E-11

  FREE ENERGIE OF THE ION-ELECTRON SYSTEM (eV)
  ---------------------------------------------------
  free  energy   TOTEN  =      -969.18560051 eV

  energy  without entropy=     -969.18560051  energy(sigma->0) =     -969.18560051

 dipolmoment           0.000000      0.000000      0.665813 electrons x Angstroem

 POSITION                                       TOTAL-FORCE (eV/Angst)
 -----------------------------------------------------------------------------------
     11.24882      6.58507     10.47713         0.004238     -0.006200      0.002345
     12.03806      6.48451     13.87477        -0.002565      0.094149      0.145564
      0.09435      7.91775     16.72260         0.005962     -0.013954      0.048561
      0.08341      5.04330     16.72428         0.007506      0.022090      0.060572
     10.78825      8.41872     15.17581         0.164874      0.111453     -0.149261
     10.77844      4.60088     15.18297         0.117420     -0.235741     -0.212066
      1.39328      6.46851     15.54706        -0.036376      0.003930     -0.063908
     11.20025      6.46732     18.15788         0.004706     -0.001108     -0.106746
      8.72525      0.77639     11.02251         0.049489     -0.187852      0.014001
      8.72943     12.26677     11.02350        -0.300563     -0.052689      0.108397
      8.73050      4.58110     11.04650        -0.099701      0.042620      0.168890
      8.73401      8.46286     11.04819        -0.032554      0.171788     -0.009630
      2.57081      0.77324     11.60179         0.316808     -0.116034     -0.294835
      2.57510     12.27015     11.60351         0.077466     -0.072655     -0.518023
      2.57656      4.61143     11.69173         0.431628      0.046108     -0.272906
      2.57562      8.43206     11.69551         0.210773      0.155123     -0.113895
      6.32067      1.14299     16.81056        -0.072112     -0.209162      0.330661
      5.42494     12.53004     16.19428        -0.697845      0.153456     -0.361414
      5.85582      4.66482     16.66992        -0.121304     -0.000389      0.097519
      6.10789      8.42718     16.82680        -0.286623      0.195551      0.228285
      0.97787     12.16883      7.74717        -0.044925     -0.014768     -0.059747
      9.96352      0.83110      9.01354         0.010064     -0.003156     -0.065593
      9.92463     12.18970      9.04932         0.043779      0.034431     -0.095098
      9.92692      4.71195      9.07621         0.031388     -0.043244     -0.060470
      9.88700      8.33946      9.06807         0.089269      0.018450     -0.150955
      3.14110     14.24113     10.16522        -0.100955      0.194061     -0.020611
      3.06518      2.73386     10.14121        -0.078451     -0.010945      0.058262
      3.17192     10.29344     10.22145        -0.041269     -0.381330     -0.120718
      3.53625      6.50257     10.50399        -0.131235      0.057192      0.017871
      6.40682      0.76587     10.70425         0.005954      0.031271     -0.071850
      6.39712     12.29289     10.72892         0.048583     -0.014102     -0.110973
      6.41178      8.41463     10.79962         0.012907     -0.043285     -0.124931
      6.41569      4.61736     10.77747         0.000937     -0.004801     -0.068536
      0.26346      0.82139     11.74078        -0.291008     -0.413472      0.489790
      0.26791     12.21875     11.74211        -0.389933     -0.004797      0.472047
      0.28320      4.65659     11.87435        -0.287012      0.433801      0.594563
      0.28357      8.37767     11.87911         0.001341     -0.124978      0.165799
      9.19293     14.19846     12.46384        -0.003390      0.116159     -0.112873
      9.28125      6.52032     12.48704         0.072065     -0.156970     -0.154362
      9.18326      2.65857     12.50703         0.245362      0.061908     -0.268353
      9.18480     10.38479     12.50972        -0.065471      0.042464     -0.021201
      3.85688      0.74456     13.54653        -0.090848      0.146466     -0.156069
      3.86106     12.30195     13.54821        -0.063799      0.258753      0.450501
      3.81126      4.47624     13.65731        -0.172911     -0.086675     -0.171323
      3.81138      8.56874     13.66052        -0.038851     -0.122578      0.001730
      7.15866      4.63090     14.64977        -0.214756     -0.087196      0.018825
      7.16270      8.41465     14.64994        -0.150157      0.023556      0.084679
      7.21230      0.77899     14.66784        -0.074843      0.024515     -0.397230
      7.21650     12.26710     14.66826         0.316319      0.014528     -0.288669
      4.47674      6.58674     16.73743         0.135002     -0.065661      0.032868
      5.72569     14.43030     17.83080         0.193110      0.335478      0.110585
      4.50764      2.72156     16.91014         0.098725      0.073845     -0.133067
      4.80841     10.42996     17.28826         0.247959     -0.430535     -0.116686
      7.56112      4.52297     18.36112         0.015020      0.067327     -0.087144
      7.70489      7.91235     18.40413         0.012236     -0.127001     -0.060265
      8.14834      2.21681     17.96976        -0.042984      0.011581     -0.087591
      5.94078      2.65893     12.83410         0.206411     -0.067839      0.344698
      5.94272     10.38612     12.83556         0.232471      0.067951      0.241902
      5.95818     14.19912     12.84730         0.275768     -0.211397      0.248242
      5.70014      6.52335     12.88055         0.089247      0.171581      0.172933
     12.07387      2.84681      9.78442         0.094938      0.079543     -0.097444
     12.22829     10.23100      9.51186         0.019909     -0.032094      0.121882
     12.19193     14.04630      9.48180         0.083613      0.078532      0.156863
      9.07875      6.53284     16.19069        -0.040809      0.002949      0.215609
 -----------------------------------------------------------------------------------
    total drift:                               -0.042827     -0.107109      0.000860
```

The slab's point 2, which is its lowest:

```
       N       E                     dE             d eps       ncg     rms          rms(c)
DAV:   1    -0.944086985634E+03   -0.94409E+03   -0.23199E+03  3435   0.132E+02    0.671E+01
DAV:   2    -0.965310633455E+03   -0.21224E+02   -0.21435E+02  5100   0.498E+01    0.299E+01
DAV:   3    -0.968471723908E+03   -0.31611E+01   -0.32794E+01  5190   0.958E+00    0.125E+01
DAV:   4    -0.969145417687E+03   -0.67369E+00   -0.68439E+00  5145   0.483E+00    0.161E+01
DAV:   5    -0.969285243847E+03   -0.13983E+00   -0.15833E+00  5115   0.178E+00    0.147E+01
DAV:   6    -0.969305882554E+03   -0.20639E-01   -0.38006E-01  4905   0.968E-01    0.982E+00
DAV:   7    -0.969282842337E+03    0.23040E-01   -0.38070E-01  4635   0.176E+00    0.132E+01
DAV:   8    -0.969306140160E+03   -0.23298E-01   -0.13513E-01  5025   0.867E-01    0.154E+01
DAV:   9    -0.969301802374E+03    0.43378E-02   -0.21991E-02  5115   0.465E-01    0.112E+01
DAV:  10    -0.969297351433E+03    0.44509E-02   -0.84431E-03  4605   0.291E-01    0.694E+00
DAV:  11    -0.969294569088E+03    0.27823E-02   -0.15364E-02  4395   0.373E-01    0.630E-01
DAV:  12    -0.969295292453E+03   -0.72336E-03   -0.46493E-03  4695   0.189E-01    0.977E-01
DAV:  13    -0.969295732574E+03   -0.44012E-03   -0.10205E-03  4440   0.919E-02    0.173E+00
DAV:  14    -0.969295957186E+03   -0.22461E-03   -0.26192E-04  4155   0.597E-02    0.122E+00
DAV:  15    -0.969296395953E+03   -0.43877E-03   -0.59772E-04  4050   0.673E-02    0.210E-01
DAV:  16    -0.969296501264E+03   -0.10531E-03   -0.13934E-04  3885   0.427E-02    0.184E-01
DAV:  17    -0.969296569716E+03   -0.68452E-04   -0.15541E-05  2385   0.257E-02    0.691E-02
DAV:  18    -0.969296850625E+03   -0.28091E-03   -0.12495E-04  3210   0.346E-02    0.330E-01
DAV:  19    -0.969296975054E+03   -0.12443E-03   -0.22257E-05  2460   0.330E-02    0.227E-01
DAV:  20    -0.969297223980E+03   -0.24893E-03   -0.41215E-05  2610   0.265E-02    0.327E-02
DAV:  21    -0.969297378078E+03   -0.15410E-03   -0.22260E-05  2370   0.323E-02    0.735E-02
DAV:  22    -0.969297486525E+03   -0.10845E-03   -0.39434E-05  2610   0.261E-02    0.741E-02
DAV:  23    -0.969297569801E+03   -0.83276E-04   -0.38340E-05  2595   0.319E-02    0.315E-02
DAV:  24    -0.969297605906E+03   -0.36105E-04   -0.87062E-06  2220   0.227E-02    0.302E-02
DAV:  25    -0.969297668430E+03   -0.62524E-04   -0.23958E-05  2400   0.265E-02    0.113E-02
DAV:  26    -0.969297694012E+03   -0.25582E-04   -0.89872E-06  2220   0.260E-02    0.179E-02
DAV:  27    -0.969297705052E+03   -0.11039E-04   -0.76891E-06  1905   0.237E-02
   1 F= -.96929771E+03 E0= -.96929771E+03  d E =-.161159E-38

  FREE ENERGIE OF THE ION-ELECTRON SYSTEM (eV)
  ---------------------------------------------------
  free  energy   TOTEN  =      -969.29770505 eV

  energy  without entropy=     -969.29770505  energy(sigma->0) =     -969.29770505

 dipolmoment           0.000000      0.000000      0.767110 electrons x Angstroem

 POSITION                                       TOTAL-FORCE (eV/Angst)
 -----------------------------------------------------------------------------------
     11.24882      6.58656     10.47156         0.003989     -0.005446     -0.002385
     12.03806      6.48451     13.87477        -0.064291      0.094556      0.130156
      0.12001      7.92635     16.70830         0.020998     -0.017042      0.011621
      0.10662      5.04508     16.72169         0.001508      0.014958     -0.016574
     10.78825      8.41872     15.17581         0.173266      0.129064     -0.160430
     10.77844      4.60088     15.18297         0.108900     -0.179868     -0.189925
      1.39273      6.46883     15.49788         0.002226      0.006367      0.008201
     11.22754      6.48564     18.13148         0.006118     -0.009218      0.000737
      8.72525      0.77639     11.02251         0.116935     -0.169806     -0.131144
      8.72943     12.26677     11.02350        -0.289541     -0.037318     -0.101224
      8.73050      4.58110     11.04650        -0.079140      0.033063      0.018369
      8.73401      8.46286     11.04819         0.008374      0.147213     -0.235150
      2.57081      0.77324     11.60179         0.227223     -0.015807     -0.104948
      2.57510     12.27015     11.60351         0.025828     -0.224653     -0.760714
      2.57656      4.61143     11.69173         0.364485      0.062479     -0.126408
      2.57562      8.43206     11.69551         0.104671      0.001001      0.046785
      6.39413      1.13420     16.88937         0.105962      0.301380     -0.214765
      5.22494     12.61720     16.06265         0.300729     -0.143826      0.306057
      5.86562      4.66462     16.68121         0.152302      0.006250     -0.039403
      6.05812      8.41582     16.83987         0.223758     -0.283239     -0.161264
      0.95279     12.16722      7.74409        -0.026305      0.032668      0.020206
      9.98914      0.84348      9.01476        -0.022330     -0.011929      0.012105
      9.95026     12.20772      9.05248        -0.046325     -0.009439      0.016815
      9.94181      4.69457      9.07287        -0.033585      0.030903      0.008544
      9.90103      8.34120      9.05562        -0.058421     -0.001756      0.073093
      3.10618     14.27362     10.13984         0.031807     -0.099423     -0.005912
      3.05878      2.73299     10.14463         0.021439      0.006116     -0.020369
      3.12422     10.22263     10.17122         0.020979      0.153990     -0.018414
      3.50608      6.49914     10.49724        -0.018229     -0.036152     -0.069338
      6.41421      0.77458     10.67699         0.029163     -0.019017      0.040020
      6.40230     12.28681     10.69778         0.000525     -0.001845      0.047337
      6.41765      8.40383     10.77109         0.019262      0.039964     -0.008801
      6.41814      4.61788     10.75706         0.025638     -0.007051      0.000909
      0.26346      0.82139     11.74078        -0.281524     -0.278372      0.486945
      0.26791     12.21875     11.74211        -0.254724     -0.002525      0.613904
      0.28320      4.65659     11.87435        -0.276773      0.398937      0.562807
      0.28357      8.37767     11.87911        -0.036924     -0.179092      0.240079
      9.19293     14.19846     12.46384        -0.022922      0.193803     -0.093485
      9.28125      6.52032     12.48704         0.097604     -0.155028     -0.165741
      9.18326      2.65857     12.50703         0.204305      0.071655     -0.185131
      9.18480     10.38479     12.50972        -0.021393     -0.068617     -0.029706
      3.85688      0.74456     13.54653        -0.086144      0.127726     -0.190018
      3.86106     12.30195     13.54821        -0.261943      0.217520      0.147650
      3.81126      4.47624     13.65731        -0.188569     -0.098116     -0.243814
      3.81138      8.56874     13.66052        -0.063019     -0.065777     -0.076494
      7.15866      4.63090     14.64977        -0.194597     -0.048419     -0.081316
      7.16270      8.41465     14.64994        -0.177886     -0.063093      0.111941
      7.21230      0.77899     14.66784        -0.257125     -0.013866     -0.340201
      7.21650     12.26710     14.66826        -0.407700      0.124094     -0.060599
      4.47757      6.54370     16.72286        -0.097578      0.124351      0.021378
      5.92569     14.54065     17.97347        -0.124165     -0.565673     -0.167509
      4.57466      2.72302     16.90633        -0.068998     -0.055685      0.004133
      4.72320     10.28001     17.12652        -0.222075      0.543735     -0.011569
      7.61650      4.56295     18.32481        -0.031469      0.041215      0.035156
      7.64956      7.84259     18.41378        -0.068083      0.109314      0.016694
      8.29612      2.33628     17.76976         0.008632     -0.096600     -0.011215
      5.94078      2.65893     12.83410         0.307640     -0.071141      0.431987
      5.94272     10.38612     12.83556         0.391566      0.045885      0.311692
      5.95818     14.19912     12.84730         0.531065     -0.177646      0.216044
      5.70014      6.52335     12.88055         0.175887      0.179609      0.220802
     12.11010      2.86004      9.76548         0.003705      0.010818     -0.021682
     12.22178     10.22691      9.53514        -0.007724      0.001501     -0.044606
     12.20952     14.06335      9.50956        -0.012202      0.001561     -0.054967
      9.07419      6.54198     16.21572        -0.014785     -0.039208     -0.016943
 -----------------------------------------------------------------------------------
    total drift:                               -0.042901     -0.068764     -0.047595
```

The slab's point 3:

```
       N       E                     dE             d eps       ncg     rms          rms(c)
DAV:   1    -0.969289232804E+03   -0.96929E+03   -0.90225E-05  3105   0.293E-02    0.762E-02
DAV:   2    -0.969289306775E+03   -0.73971E-04   -0.18992E-05  2415   0.302E-02    0.605E-02
DAV:   3    -0.969289623536E+03   -0.31676E-03   -0.11767E-04  2925   0.302E-02    0.626E-03
DAV:   4    -0.969289668271E+03   -0.44734E-04   -0.10304E-05  2175   0.316E-02    0.513E-03
DAV:   5    -0.969289858708E+03   -0.19044E-03   -0.36862E-05  2640   0.229E-02    0.288E-03
DAV:   6    -0.969289911099E+03   -0.52391E-04   -0.70049E-06  2130   0.252E-02    0.235E-03
DAV:   7    -0.969290030653E+03   -0.11955E-03   -0.33245E-05  2610   0.193E-02    0.172E-03
DAV:   8    -0.969290075253E+03   -0.44600E-04   -0.77167E-06  2175   0.265E-02    0.119E-03
DAV:   9    -0.969290123442E+03   -0.48190E-04   -0.40244E-05  2595   0.182E-02    0.973E-04
DAV:  10    -0.969290128587E+03   -0.51446E-05   -0.46104E-06  1875   0.246E-02
   1 F= -.96929013E+03 E0= -.96929013E+03  d E =-.814490E-17

  FREE ENERGIE OF THE ION-ELECTRON SYSTEM (eV)
  ---------------------------------------------------
  free  energy   TOTEN  =      -969.29012859 eV

  energy  without entropy=     -969.29012859  energy(sigma->0) =     -969.29012859

 dipolmoment           0.000000      0.000000      0.594123 electrons x Angstroem
```

The slab's point 4:

```
       N       E                     dE             d eps       ncg     rms          rms(c)
DAV:   1    -0.959755640271E+03   -0.95976E+03   -0.97619E+02  3150   0.705E+01    0.568E+01
DAV:   2    -0.967463726094E+03   -0.77081E+01   -0.73963E+01  5010   0.331E+01    0.133E+01
DAV:   3    -0.968914610969E+03   -0.14509E+01   -0.14638E+01  5190   0.764E+00    0.905E+00
DAV:   4    -0.969198084345E+03   -0.28347E+00   -0.31571E+00  5130   0.376E+00    0.110E+01
DAV:   5    -0.969267693696E+03   -0.69609E-01   -0.84780E-01  4995   0.137E+00    0.947E+00
DAV:   6    -0.969276989021E+03   -0.92953E-02   -0.20406E-01  4815   0.907E-01    0.309E+00
DAV:   7    -0.969287854006E+03   -0.10865E-01   -0.11586E-01  4875   0.790E-01    0.562E+00
DAV:   8    -0.969288165913E+03   -0.31191E-03   -0.46364E-02  5085   0.573E-01    0.358E+00
DAV:   9    -0.969286482833E+03    0.16831E-02   -0.65864E-03  4530   0.247E-01    0.222E+00
DAV:  10    -0.969285459132E+03    0.10237E-02   -0.38230E-03  4170   0.191E-01    0.114E+00
DAV:  11    -0.969285772488E+03   -0.31336E-03   -0.25005E-03  4530   0.144E-01    0.552E-01
DAV:  12    -0.969286188898E+03   -0.41641E-03   -0.73847E-04  4530   0.875E-02    0.479E-01
DAV:  13    -0.969286454531E+03   -0.26563E-03   -0.17444E-04  3375   0.430E-02    0.216E-01
DAV:  14    -0.969286860122E+03   -0.40559E-03   -0.13758E-04  3480   0.423E-02    0.562E-02
DAV:  15    -0.969287208485E+03   -0.34836E-03   -0.72436E-05  2895   0.326E-02    0.155E-01
DAV:  16    -0.969287422702E+03   -0.21422E-03   -0.36619E-05  2565   0.320E-02    0.110E-01
DAV:  17    -0.969287588040E+03   -0.16534E-03   -0.50543E-05  2745   0.345E-02    0.645E-03
DAV:  18    -0.969287698873E+03   -0.11083E-03   -0.33625E-05  2475   0.320E-02    0.302E-02
DAV:  19    -0.969287799473E+03   -0.10060E-03   -0.55351E-05  2745   0.310E-02    0.171E-02
DAV:  20    -0.969287838792E+03   -0.39319E-04   -0.96650E-06  2130   0.289E-02    0.792E-03
DAV:  21    -0.969287872391E+03   -0.33599E-04   -0.20578E-05  2370   0.242E-02    0.432E-03
DAV:  22    -0.969287884157E+03   -0.11766E-04   -0.81743E-06  1920   0.288E-02
   1 F= -.96928788E+03 E0= -.96928788E+03  d E =-.100350E-11

  FREE ENERGIE OF THE ION-ELECTRON SYSTEM (eV)
  ---------------------------------------------------
  free  energy   TOTEN  =      -969.28788416 eV

  energy  without entropy=     -969.28788416  energy(sigma->0) =     -969.28788416

 dipolmoment           0.000000      0.000000      0.748784 electrons x Angstroem
```

The slab's point 5:

```
       N       E                     dE             d eps       ncg     rms          rms(c)
DAV:   1    -0.957694294873E+03   -0.95769E+03   -0.12756E+03  3315   0.868E+01    0.676E+01
DAV:   2    -0.966946192402E+03   -0.92519E+01   -0.92052E+01  5145   0.332E+01    0.185E+01
DAV:   3    -0.968835562249E+03   -0.18894E+01   -0.19497E+01  5055   0.819E+00    0.961E+00
DAV:   4    -0.969184457087E+03   -0.34889E+00   -0.38735E+00  5100   0.400E+00    0.122E+01
DAV:   5    -0.969242882045E+03   -0.58425E-01   -0.74925E-01  5070   0.136E+00    0.103E+01
DAV:   6    -0.969255077615E+03   -0.12196E-01   -0.30694E-01  4995   0.999E-01    0.478E+00
DAV:   7    -0.969266635023E+03   -0.11557E-01   -0.14960E-01  4920   0.858E-01    0.595E+00
DAV:   8    -0.969268847504E+03   -0.22125E-02   -0.65252E-02  4920   0.622E-01    0.480E+00
DAV:   9    -0.969265883913E+03    0.29636E-02   -0.98484E-03  4860   0.291E-01    0.333E+00
DAV:  10    -0.969263393703E+03    0.24902E-02   -0.14213E-02  4500   0.379E-01    0.663E-01
DAV:  11    -0.969264179214E+03   -0.78551E-03   -0.34700E-03  4590   0.122E-01    0.181E-01
DAV:  12    -0.969264392845E+03   -0.21363E-03   -0.44580E-04  4485   0.803E-02    0.215E-01
DAV:  13    -0.969264790791E+03   -0.39795E-03   -0.17903E-04  3690   0.311E-02    0.588E-02
DAV:  14    -0.969265238837E+03   -0.44805E-03   -0.14932E-04  3960   0.334E-02    0.156E-02
DAV:  15    -0.969265585939E+03   -0.34710E-03   -0.57168E-05  2910   0.276E-02    0.237E-02
DAV:  16    -0.969265955364E+03   -0.36942E-03   -0.70742E-05  2805   0.297E-02    0.294E-02
DAV:  17    -0.969266137637E+03   -0.18227E-03   -0.27371E-05  2475   0.292E-02    0.217E-02
DAV:  18    -0.969266377336E+03   -0.23970E-03   -0.10070E-04  3135   0.317E-02    0.222E-02
DAV:  19    -0.969266416638E+03   -0.39303E-04   -0.75583E-06  2220   0.267E-02    0.200E-02
DAV:  20    -0.969266494991E+03   -0.78352E-04   -0.25985E-05  2415   0.215E-02    0.121E-02
DAV:  21    -0.969266511018E+03   -0.16027E-04   -0.55267E-06  1995   0.269E-02
   1 F= -.96926651E+03 E0= -.96926651E+03  d E =-.365129E-13

  FREE ENERGIE OF THE ION-ELECTRON SYSTEM (eV)
  ---------------------------------------------------
  free  energy   TOTEN  =      -969.26651102 eV

  energy  without entropy=     -969.26651102  energy(sigma->0) =     -969.26651102

 dipolmoment           0.000000      0.000000      0.586735 electrons x Angstroem
```

The slab's point 6:

```
       N       E                     dE             d eps       ncg     rms          rms(c)
DAV:   1    -0.957908513253E+03   -0.95791E+03   -0.12443E+03  3225   0.841E+01    0.655E+01
DAV:   2    -0.967146567443E+03   -0.92381E+01   -0.90379E+01  5010   0.366E+01    0.162E+01
DAV:   3    -0.968796355968E+03   -0.16498E+01   -0.16515E+01  5250   0.784E+00    0.993E+00
DAV:   4    -0.969172173962E+03   -0.37582E+00   -0.39625E+00  5100   0.382E+00    0.125E+01
DAV:   5    -0.969260530401E+03   -0.88356E-01   -0.10308E+00  4980   0.130E+00    0.108E+01
DAV:   6    -0.969276306474E+03   -0.15776E-01   -0.26006E-01  4890   0.885E-01    0.509E+00
DAV:   7    -0.969283678513E+03   -0.73720E-02   -0.15550E-01  4875   0.921E-01    0.677E+00
DAV:   8    -0.969286834799E+03   -0.31563E-02   -0.44487E-02  5115   0.538E-01    0.522E+00
DAV:   9    -0.969285994797E+03    0.84000E-03   -0.64368E-03  4815   0.236E-01    0.379E+00
DAV:  10    -0.969284909609E+03    0.10852E-02   -0.40886E-03  4350   0.187E-01    0.174E+00
DAV:  11    -0.969285248276E+03   -0.33867E-03   -0.39727E-03  4455   0.177E-01    0.143E-01
DAV:  12    -0.969285596040E+03   -0.34776E-03   -0.10142E-03  4380   0.971E-02    0.290E-01
DAV:  13    -0.969285799719E+03   -0.20368E-03   -0.15829E-04  3600   0.403E-02    0.214E-01
DAV:  14    -0.969286165317E+03   -0.36560E-03   -0.10158E-04  3195   0.362E-02    0.264E-01
DAV:  15    -0.969286653652E+03   -0.48834E-03   -0.18589E-04  3645   0.426E-02    0.223E-02
DAV:  16    -0.969286752587E+03   -0.98935E-04   -0.20256E-05  2520   0.305E-02    0.824E-02
DAV:  17    -0.969287042157E+03   -0.28957E-03   -0.51071E-05  2640   0.266E-02    0.154E-01
DAV:  18    -0.969287232502E+03   -0.19035E-03   -0.55718E-05  2685   0.335E-02    0.923E-02
DAV:  19    -0.969287291391E+03   -0.58889E-04   -0.13098E-05  2280   0.297E-02    0.212E-02
DAV:  20    -0.969287372965E+03   -0.81574E-04   -0.38185E-05  2520   0.287E-02    0.222E-02
DAV:  21    -0.969287423412E+03   -0.50447E-04   -0.17858E-05  2310   0.306E-02    0.134E-02
DAV:  22    -0.969287458265E+03   -0.34853E-04   -0.30925E-05  2445   0.262E-02    0.331E-03
DAV:  23    -0.969287470071E+03   -0.11807E-04   -0.81446E-06  1815   0.275E-02
   1 F= -.96928747E+03 E0= -.96928747E+03  d E =-.191770E-11

  FREE ENERGIE OF THE ION-ELECTRON SYSTEM (eV)
  ---------------------------------------------------
  free  energy   TOTEN  =      -969.28747007 eV

  energy  without entropy=     -969.28747007  energy(sigma->0) =     -969.28747007

 dipolmoment           0.000000      0.000000      0.746484 electrons x Angstroem
```

The slab's point 7:

```
       N       E                     dE             d eps       ncg     rms          rms(c)
DAV:   1    -0.958771857548E+03   -0.95877E+03   -0.11727E+03  3240   0.819E+01    0.652E+01
DAV:   2    -0.967132060500E+03   -0.83602E+01   -0.82717E+01  5190   0.303E+01    0.176E+01
DAV:   3    -0.968852497975E+03   -0.17204E+01   -0.17875E+01  4995   0.735E+00    0.876E+00
DAV:   4    -0.969188275730E+03   -0.33578E+00   -0.37217E+00  5280   0.376E+00    0.114E+01
DAV:   5    -0.969256521454E+03   -0.68246E-01   -0.83529E-01  5055   0.124E+00    0.987E+00
DAV:   6    -0.969267285375E+03   -0.10764E-01   -0.21375E-01  4950   0.826E-01    0.573E+00
DAV:   7    -0.969275622245E+03   -0.83369E-02   -0.16781E-01  4575   0.971E-01    0.743E+00
DAV:   8    -0.969278371714E+03   -0.27495E-02   -0.69851E-02  5100   0.646E-01    0.540E+00
DAV:   9    -0.969276109953E+03    0.22618E-02   -0.91679E-03  4500   0.259E-01    0.397E+00
DAV:  10    -0.969273073400E+03    0.30366E-02   -0.98090E-03  4410   0.326E-01    0.138E+00
DAV:  11    -0.969273441337E+03   -0.36794E-03   -0.56857E-03  4590   0.201E-01    0.194E-01
DAV:  12    -0.969273718876E+03   -0.27754E-03   -0.13614E-03  4395   0.126E-01    0.298E-01
DAV:  13    -0.969273905461E+03   -0.18658E-03   -0.17501E-04  3810   0.389E-02    0.188E-01
DAV:  14    -0.969274343011E+03   -0.43755E-03   -0.13106E-04  3420   0.335E-02    0.123E-01
DAV:  15    -0.969274712510E+03   -0.36950E-03   -0.88554E-05  3285   0.321E-02    0.244E-02
DAV:  16    -0.969274983568E+03   -0.27106E-03   -0.37510E-05  2610   0.307E-02    0.417E-02
DAV:  17    -0.969275278287E+03   -0.29472E-03   -0.70744E-05  2955   0.315E-02    0.808E-02
DAV:  18    -0.969275423316E+03   -0.14503E-03   -0.29185E-05  2505   0.296E-02    0.451E-02
DAV:  19    -0.969275515412E+03   -0.92096E-04   -0.15955E-05  2220   0.280E-02    0.394E-03
DAV:  20    -0.969275606449E+03   -0.91037E-04   -0.50221E-05  2685   0.321E-02    0.404E-02
DAV:  21    -0.969275636892E+03   -0.30443E-04   -0.11452E-05  2160   0.278E-02    0.169E-02
DAV:  22    -0.969275671879E+03   -0.34987E-04   -0.14822E-05  2160   0.228E-02    0.144E-03
DAV:  23    -0.969275690010E+03   -0.18131E-04   -0.69302E-06  1815   0.259E-02
   1 F= -.96927569E+03 E0= -.96927569E+03  d E =-.464038E-14

  FREE ENERGIE OF THE ION-ELECTRON SYSTEM (eV)
  ---------------------------------------------------
  free  energy   TOTEN  =      -969.27569001 eV

  energy  without entropy=     -969.27569001  energy(sigma->0) =     -969.27569001

 dipolmoment           0.000000      0.000000      0.593784 electrons x Angstroem
```

The slab's point 8:

```
       N       E                     dE             d eps       ncg     rms          rms(c)
DAV:   1    -0.958138554710E+03   -0.95814E+03   -0.12249E+03  3165   0.825E+01    0.639E+01
DAV:   2    -0.967195302875E+03   -0.90567E+01   -0.88001E+01  5085   0.358E+01    0.158E+01
DAV:   3    -0.968838340295E+03   -0.16430E+01   -0.16430E+01  5175   0.752E+00    0.105E+01
DAV:   4    -0.969185476688E+03   -0.34714E+00   -0.36709E+00  5190   0.386E+00    0.125E+01
DAV:   5    -0.969262066269E+03   -0.76590E-01   -0.92467E-01  4920   0.126E+00    0.105E+01
DAV:   6    -0.969273360493E+03   -0.11294E-01   -0.22869E-01  4920   0.928E-01    0.337E+00
DAV:   7    -0.969282489745E+03   -0.91293E-02   -0.13170E-01  4920   0.818E-01    0.658E+00
DAV:   8    -0.969284627673E+03   -0.21379E-02   -0.37719E-02  5085   0.521E-01    0.472E+00
DAV:   9    -0.969283760793E+03    0.86688E-03   -0.43842E-03  4455   0.215E-01    0.345E+00
DAV:  10    -0.969283095677E+03    0.66512E-03   -0.37158E-03  4140   0.154E-01    0.164E+00
DAV:  11    -0.969283524119E+03   -0.42844E-03   -0.48410E-03  4425   0.195E-01    0.345E-01
DAV:  12    -0.969283811282E+03   -0.28716E-03   -0.87074E-04  4335   0.101E-01    0.100E-01
DAV:  13    -0.969283989050E+03   -0.17777E-03   -0.14204E-04  3525   0.426E-02    0.140E-01
DAV:  14    -0.969284371921E+03   -0.38287E-03   -0.16503E-04  3345   0.433E-02    0.307E-01
DAV:  15    -0.969284718719E+03   -0.34680E-03   -0.11586E-04  3150   0.450E-02    0.361E-02
DAV:  16    -0.969284974848E+03   -0.25613E-03   -0.60882E-05  2700   0.370E-02    0.174E-01
DAV:  17    -0.969285184949E+03   -0.21010E-03   -0.52361E-05  2730   0.342E-02    0.154E-01
DAV:  18    -0.969285333399E+03   -0.14845E-03   -0.39904E-05  2625   0.337E-02    0.375E-02
DAV:  19    -0.969285429235E+03   -0.95837E-04   -0.24630E-05  2400   0.311E-02    0.843E-03
DAV:  20    -0.969285553837E+03   -0.12460E-03   -0.80065E-05  2835   0.322E-02    0.791E-03
DAV:  21    -0.969285564685E+03   -0.10847E-04   -0.71704E-06  2040   0.283E-02
   1 F= -.96928556E+03 E0= -.96928556E+03  d E =-.769180E-12

  FREE ENERGIE OF THE ION-ELECTRON SYSTEM (eV)
  ---------------------------------------------------
  free  energy   TOTEN  =      -969.28556468 eV

  energy  without entropy=     -969.28556468  energy(sigma->0) =     -969.28556468

 dipolmoment           0.000000      0.000000      0.747192 electrons x Angstroem
```

For each point the relaxation's driver returned the following. Its force is the largest on a free atom, after the crystal's are taken off.

| Point | Energy (eV) | Work added back (eV) | Largest force (eV/Å) | Surface energy (J/m²) | Expected further fall (J/m²) | Electronic cycles |
| --- | --- | --- | --- | --- | --- | --- |
| 1 | −969.1856 | −0.0100 | 0.793 | 0.3291 | 0.0133 | 30 |
| 2 | −969.2977 | −0.0114 | 0.603 | 0.3243 | 0.0066 | 27 |
| 3 | −969.2901 | −0.0106 | 0.615 | 0.3247 | 0.0083 | 10 |
| 4 | −969.2879 | −0.0111 | 0.651 | 0.3248 | 0.0079 | 22 |
| 5 | −969.2665 | −0.0113 | 0.672 | 0.3257 | 0.0094 | 21 |
| 6 | −969.2875 | −0.0109 | 0.672 | 0.3248 | 0.0077 | 23 |
| 7 | −969.2757 | −0.0099 | 0.665 | 0.3253 | 0.0092 | 23 |
| 8 | −969.2856 | −0.0107 | 0.673 | 0.3249 | 0.0082 | 21 |

At the lowest point, γ = (E_slab + W − N e_crystal)/2A = (−969.2977 + (−0.0114) − 64 × (−15.26493))/(2 × 188.86) = 0.02024 eV/Å², or 0.324 J/m². The later steps didn't lower it. PET-MAD gave 0.329. The largest force on a held atom is 0.79 eV/Å. The relaxation was stopped before it finished, and a further step is expected to gain 0.007 J/m², so this is an upper bound.

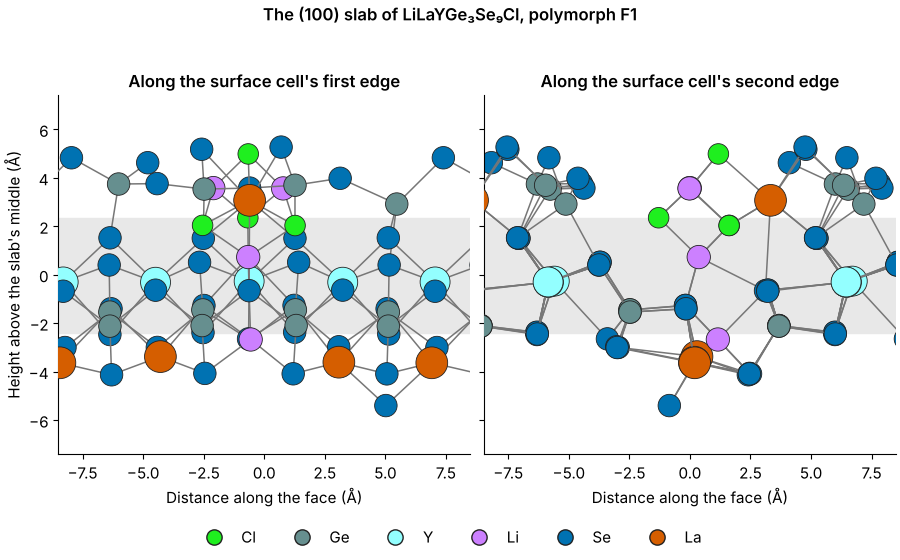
The (100) slab at its lowest point in DFT, seen edge on from two directions, with vacuum above and below. The grey band spans the atoms that were held where the crystal has them.

To test the thickness, the same cut is relaxed in PET-MAD with more repeats and a deeper skin of free atoms, in the cut's own symmetry. It returned:

| Atoms | Thickness (Å) | Energy (eV) | Crystal's energy per atom (eV) | γ (J/m²) |
| --- | --- | --- | --- | --- |
| 64 | 10.65 | −324.3331 | −5.188896 | 0.3290 |
| 128 | 21.30 | −657.2920 | −5.188896 | 0.2921 |
| 192 | 31.95 | −989.5128 | −5.188896 | 0.2865 |

Once relaxed it has Se and Cl outermost on top and Se below. The atom that moved most is Se 56, by 1.88 Å. The atoms are numbered in the order of VASP's output. In the table x and y lie in the face and z is the height above the slab's middle, all in Å. The move is from the atom's place in the crystal, and a positive outward move is away from the middle. Neighbours are counted out to the bonds' cutoffs.

| Atom | x | y | z | Move | Outward | Neighbours in the crystal, as cut and relaxed |
| --- | --- | --- | --- | --- | --- | --- |
| Li 1 | 11.249 | 6.587 | −2.674 | 0.364 | −0.247 | 5, 5, 5 |
| Li 2 | 12.038 | 6.485 | 0.730 | held |  | 6, 6, 6 |
| Li 3 | 0.120 | 7.926 | 3.563 | 0.055 | −0.031 | 3, 3, 3 |
| Li 4 | 0.107 | 5.045 | 3.577 | 0.037 | −0.023 | 3, 3, 3 |
| Cl 5 | 10.788 | 8.419 | 2.031 | held |  | 3, 3, 3 |
| Cl 6 | 10.778 | 4.601 | 2.038 | held |  | 3, 3, 3 |
| Cl 7 | 1.393 | 6.469 | 2.353 | 0.053 | −0.043 | 3, 3, 3 |
| Cl 8 | 11.228 | 6.486 | 4.986 | 0.035 | 0.000 | 3, 3, 3 |
| Ge 9 | 8.725 | 0.776 | −2.123 | held |  | 4, 4, 4 |
| Ge 10 | 8.729 | 12.267 | −2.122 | held |  | 4, 4, 4 |
| Ge 11 | 8.730 | 4.581 | −2.099 | held |  | 4, 4, 4 |
| Ge 12 | 8.734 | 8.463 | −2.097 | held |  | 4, 4, 4 |
| Ge 13 | 2.571 | 0.773 | −1.543 | held |  | 4, 4, 4 |
| Ge 14 | 2.575 | 12.270 | −1.542 | held |  | 4, 4, 4 |
| Ge 15 | 2.577 | 4.611 | −1.453 | held |  | 4, 4, 4 |
| Ge 16 | 2.576 | 8.432 | −1.450 | held |  | 4, 4, 4 |
| Ge 17 | 6.394 | 1.134 | 3.744 | 0.581 | +0.224 | 4, 4, 4 |
| Ge 18 | 5.225 | 12.617 | 2.918 | 1.042 | −0.604 | 4, 3, 4 |
| Ge 19 | 5.866 | 4.665 | 3.536 | 0.081 | −0.005 | 4, 4, 4 |
| Ge 20 | 6.058 | 8.416 | 3.695 | 0.188 | +0.152 | 4, 4, 4 |
| Se 21 | 0.953 | 12.167 | −5.401 | 0.615 | +0.076 | 3, 2, 2 |
| Se 22 | 9.989 | 0.843 | −4.130 | 0.082 | +0.025 | 3, 3, 3 |
| Se 23 | 9.950 | 12.208 | −4.093 | 0.036 | −0.011 | 3, 3, 3 |
| Se 24 | 9.942 | 4.695 | −4.072 | 0.072 | −0.007 | 3, 3, 3 |
| Se 25 | 9.901 | 8.341 | −4.089 | 0.030 | +0.012 | 3, 3, 3 |
| Se 26 | 3.106 | 14.274 | −3.005 | 0.168 | +0.083 | 3, 3, 3 |
| Se 27 | 3.059 | 2.733 | −3.000 | 0.204 | +0.108 | 3, 3, 3 |
| Se 28 | 3.124 | 10.223 | −2.974 | 0.170 | +0.086 | 3, 3, 3 |
| Se 29 | 3.506 | 6.499 | −2.648 | 0.079 | +0.044 | 3, 3, 3 |
| Se 30 | 6.414 | 0.775 | −2.468 | 0.040 | +0.036 | 3, 3, 3 |
| Se 31 | 6.402 | 12.287 | −2.447 | 0.018 | +0.016 | 3, 3, 3 |
| Se 32 | 6.418 | 8.404 | −2.374 | 0.026 | +0.014 | 3, 3, 3 |
| Se 33 | 6.418 | 4.618 | −2.388 | 0.029 | +0.028 | 3, 3, 3 |
| Se 34 | 0.263 | 0.821 | −1.404 | held |  | 3, 3, 3 |
| Se 35 | 0.268 | 12.219 | −1.403 | held |  | 3, 3, 3 |
| Se 36 | 0.283 | 4.657 | −1.271 | held |  | 4, 4, 4 |
| Se 37 | 0.284 | 8.378 | −1.266 | held |  | 4, 4, 4 |
| Se 38 | 9.193 | 14.198 | −0.681 | held |  | 3, 3, 3 |
| Se 39 | 9.281 | 6.520 | −0.658 | held |  | 5, 5, 5 |
| Se 40 | 9.183 | 2.659 | −0.638 | held |  | 3, 3, 3 |
| Se 41 | 9.185 | 10.385 | −0.635 | held |  | 3, 3, 3 |
| Se 42 | 3.857 | 0.745 | 0.401 | held |  | 3, 3, 3 |
| Se 43 | 3.861 | 12.302 | 0.403 | held |  | 3, 3, 4 |
| Se 44 | 3.811 | 4.476 | 0.512 | held |  | 3, 3, 3 |
| Se 45 | 3.811 | 8.569 | 0.515 | held |  | 3, 3, 3 |
| Se 46 | 7.159 | 4.631 | 1.505 | held |  | 4, 4, 4 |
| Se 47 | 7.163 | 8.415 | 1.505 | held |  | 4, 4, 4 |
| Se 48 | 7.212 | 0.779 | 1.523 | held |  | 3, 3, 3 |
| Se 49 | 7.216 | 12.267 | 1.523 | held |  | 3, 3, 3 |
| Se 50 | 4.478 | 6.544 | 3.578 | 0.090 | +0.081 | 2, 2, 2 |
| Se 51 | 5.926 | 14.541 | 4.828 | 1.772 | +1.013 | 3, 2, 2 |
| Se 52 | 4.575 | 2.723 | 3.761 | 0.113 | −0.086 | 3, 2, 2 |
| Se 53 | 4.723 | 10.280 | 3.981 | 0.259 | +0.133 | 3, 2, 2 |
| Se 54 | 7.617 | 4.563 | 5.180 | 0.155 | −0.014 | 3, 2, 2 |
| Se 55 | 7.650 | 7.843 | 5.269 | 0.509 | +0.075 | 3, 2, 2 |
| Se 56 | 8.296 | 2.336 | 4.625 | 1.878 | −0.700 | 3, 1, 1 |
| Y 57 | 5.941 | 2.659 | −0.311 | held |  | 7, 7, 7 |
| Y 58 | 5.943 | 10.386 | −0.310 | held |  | 7, 7, 7 |
| Y 59 | 5.958 | 14.199 | −0.298 | held |  | 7, 7, 7 |
| Y 60 | 5.700 | 6.523 | −0.265 | held |  | 7, 7, 7 |
| La 61 | 12.110 | 2.860 | −3.380 | 0.357 | −0.326 | 8, 5, 5 |
| La 62 | 12.222 | 10.227 | −3.610 | 0.121 | −0.093 | 8, 6, 6 |
| La 63 | 12.210 | 14.063 | −3.636 | 0.148 | −0.067 | 8, 6, 6 |
| La 64 | 9.074 | 6.542 | 3.071 | 0.052 | −0.044 | 8, 8, 8 |

These are the cut slab's bonds that have an atom within 2 Å of the outermost ones, with the same pairs of atoms after relaxing.

| Bond | Count | Mean and range as cut (Å) | Relaxed (Å) |
| --- | --- | --- | --- |
| La–Cl | 1 | 2.825 (2.82) | 2.883 (2.88) |
| Li–Cl | 6 | 2.318 (2.27 to 2.37) | 2.304 (2.28 to 2.35) |
| Ge–Se | 18 | 2.375 (2.29 to 2.47) | 2.403 (2.28 to 2.80) |
| La–Se | 16 | 3.120 (3.03 to 3.41) | 3.027 (2.79 to 3.27) |
| Li–Se | 2 | 2.700 (2.70) | 2.659 (2.63 to 2.69) |

No surface stress is taken from this slab, since a held atom is under more than 0.5 eV/Å or has lost a neighbour.

#### The (010) face

The slab has 64 atoms in 1 repeat of the crystal, and as cut is 10.6 Å thick between its outermost atoms, with 15.6 Å of vacuum. Its surface cell is 12.171 by 15.353 Å at 90.0°, with an area of 186.86 Å², and its k-mesh is 2×2×1. The cut breaks 4 Li–Se bonds and 6 La–Se bonds in each surface cell. For speed the projectors are applied in real space, here and in the crystal's run. Its two sides differ, so a dipole correction is applied, and the energy is the mean of the two. The 22 atoms nearest the middle are held.

The crystal itself is calculated first, in a cell with the same surface vectors and a 2×2×2 mesh, so that errors of the mesh cancel. VASP printed:

```
  FREE ENERGIE OF THE ION-ELECTRON SYSTEM (eV)
  ---------------------------------------------------
  free  energy   TOTEN  =      -976.95499843 eV

  energy  without entropy=     -976.95499843  energy(sigma->0) =     -976.95499843

 POSITION                                       TOTAL-FORCE (eV/Angst)
 -----------------------------------------------------------------------------------
      6.45969     10.32682     10.24444         0.003032     -0.022672     -0.007329
      9.97508      8.87674      0.51935         0.025636     -0.016827     -0.016700
      6.52463      8.83944      1.82199         0.014817      0.008726     -0.000040
      6.45576      7.39244     10.24635        -0.011547     -0.001568      0.015729
     12.23116      8.86305      1.15554        -0.004835     -0.000171     -0.004927
      7.07758      8.85056      8.49542         0.004625      0.006817     -0.003579
     16.46167      6.94248      9.56122         0.007210      0.002593     -0.000823
     16.46169     10.76033      9.55026         0.003581      0.002527     -0.001126
      3.27200      6.95316      4.59407         0.003696      0.013514      0.026509
      3.26701     10.72175      4.59087         0.004780     -0.004681      0.022898
     11.85545      6.89648      9.76052        -0.016376      0.009743     -0.008026
     11.85075     10.77824      9.75938        -0.012869      0.007210     -0.000869
      9.36301      3.08984      4.10074         0.001463     -0.002885     -0.006703
      9.44228      6.92797      4.05777         0.005151     -0.009479     -0.014540
      3.27254     14.58770      4.64867         0.008030     -0.013876      0.015499
      3.28060      3.08797      4.64948         0.007250      0.009105      0.014604
     11.82573     14.58293      9.76748        -0.024436     -0.004677      0.010272
     11.83312      3.09256      9.76737        -0.022623      0.005196      0.011152
      9.43793     10.74860      4.06152         0.011687      0.008919     -0.012941
      9.35493     14.58674      4.10111         0.005802     -0.000969     -0.008468
     13.34725     12.70144      9.44950         0.018989     -0.005377     -0.005981
      2.50241      8.83537      3.29796         0.020045     -0.014878     -0.044498
      8.47269      1.16166      5.34171        -0.007872     -0.007372      0.021214
      8.50326      5.04150      5.33083         0.007264     -0.018733      0.018719
      2.83661     12.64592      3.18260        -0.030837      0.012385      0.004154
     13.37868      8.83968      9.54383         0.030792      0.004270      0.007779
     14.24368     10.73027      6.64036         0.005812     -0.004875     -0.011908
     14.24726      6.94652      6.64273         0.004251      0.022828     -0.017855
      5.50165      7.02312      5.21369        -0.020460      0.002545      0.015664
      5.56056      3.13215      5.04276        -0.020394     -0.001393      0.027355
      8.48815     10.70367      1.96610         0.006825      0.000753     -0.005606
      8.49394      6.98259      1.96306         0.005448     -0.024089      0.006847
     11.75546     10.88466      4.19110         0.002052     -0.009970     -0.015705
     11.75993      6.79216      4.18847        -0.001699      0.011644     -0.008592
     10.50361      6.93355      7.85916         0.002242      0.007834     -0.003630
     10.44028      3.07374      7.88826         0.000055     -0.016279     -0.005356
      4.71781     10.64926      0.95113        -0.028331     -0.021152     -0.011644
      4.72283      7.02882      0.95231         0.003246     -0.000844     -0.022006
     13.35338      4.97523      9.44734         0.017085      0.008788      0.000764
      2.81756      1.16135      3.20314        -0.025417     -0.009978      0.009500
      8.91126      8.83654      5.48398        -0.048345      0.013631      0.008496
      8.49484     12.63469      5.33117         0.007380     -0.015282      0.014101
      2.84366      5.02958      3.18433        -0.026797     -0.004484     -0.007651
     13.31865      1.16154      9.47557         0.024917      0.008276     -0.000184
     14.29084      3.09408      6.67985         0.030587      0.024284      0.007969
     14.28393     14.58218      6.67966         0.005706      0.015207      0.003720
      5.55249     14.54619      5.04240         0.004854     -0.001263      0.021965
      5.49725     10.65545      5.20973        -0.001162     -0.005797     -0.003249
      8.36798      3.14145      2.01453         0.008013     -0.010652     -0.003307
      8.36020     14.53880      2.01454         0.020659      0.012523      0.001207
     11.68714      3.05889      4.28522         0.001425      0.012727     -0.009863
     11.67912     14.61628      4.28568         0.000250     -0.016249     -0.011868
     10.43288     14.59986      7.88840        -0.007340      0.014659     -0.012516
     10.50074     10.73892      7.85756        -0.004256     -0.007379      0.022844
      4.72107      3.15956      0.99935        -0.001393      0.001611     -0.037573
      4.71214     14.52078      0.99866        -0.010447      0.017902     -0.038472
     12.06989      4.97425      6.45236         0.001671      0.001099      0.006209
     11.99038      8.83706      6.21940        -0.001831      0.001339      0.015073
     12.06465     12.70144      6.45358         0.001925      0.000445      0.005522
     12.08915      1.16126      6.45912         0.008978     -0.000113      0.004850
      6.20429      5.20105      2.85557        -0.004513     -0.006693      0.003878
      4.41606      8.84248      7.54984         0.001858      0.001846      0.007017
      6.19552     12.47985      2.85433        -0.006027      0.008651      0.004548
      6.18156      1.16331      2.81008        -0.009286      0.001056      0.007476
 -----------------------------------------------------------------------------------
    total drift:                                0.034304     -0.061528     -0.042147
```

Its 64 atoms have −976.9550 eV, or −15.26492 eV each, and its largest force is 0.051 eV/Å. Those leftover forces are taken off the slab's, and the work that they do is added back to its energy, so that only the face moves the atoms.

The slab's point 1:

```
       N       E                     dE             d eps       ncg     rms          rms(c)
DAV:   1    -0.969065663174E+03   -0.96907E+03   -0.12525E+01  4128   0.154E+01    0.443E+00
DAV:   2    -0.969016161537E+03    0.49502E-01   -0.16870E+00  5176   0.680E+00    0.377E+00
DAV:   3    -0.968954284083E+03    0.61877E-01   -0.23444E-01  5200   0.220E+00    0.337E+00
DAV:   4    -0.968836897728E+03    0.11739E+00   -0.31449E-01  4608   0.264E+00    0.174E+00
DAV:   5    -0.968843211668E+03   -0.63139E-02   -0.11562E-01  5048   0.100E+00    0.167E+00
DAV:   6    -0.968843752969E+03   -0.54130E-03   -0.12492E-02  5240   0.427E-01    0.152E+00
DAV:   7    -0.968839787259E+03    0.39657E-02   -0.10792E-02  4336   0.443E-01    0.607E-01
DAV:   8    -0.968840151000E+03   -0.36374E-03   -0.51968E-03  4992   0.222E-01    0.351E-01
DAV:   9    -0.968840338503E+03   -0.18750E-03   -0.79184E-04  4896   0.106E-01    0.287E-01
DAV:  10    -0.968841195372E+03   -0.85687E-03   -0.31493E-04  4160   0.594E-02    0.210E-01
DAV:  11    -0.968843794226E+03   -0.25989E-02   -0.15342E-03  3776   0.953E-02    0.398E-02
DAV:  12    -0.968844372133E+03   -0.57791E-03   -0.43071E-04  4208   0.741E-02    0.507E-02
DAV:  13    -0.968845084625E+03   -0.71249E-03   -0.10021E-04  2808   0.396E-02    0.466E-02
DAV:  14    -0.968847717861E+03   -0.26332E-02   -0.13647E-03  3568   0.806E-02    0.842E-02
DAV:  15    -0.968848203272E+03   -0.48541E-03   -0.39305E-04  3696   0.695E-02    0.748E-02
DAV:  16    -0.968848211810E+03   -0.85375E-05   -0.26663E-05  2264   0.357E-02
   1 F= -.96884821E+03 E0= -.96884442E+03  d E =-.758366E-02

  FREE ENERGIE OF THE ION-ELECTRON SYSTEM (eV)
  ---------------------------------------------------
  free  energy   TOTEN  =      -968.84821181 eV

  energy  without entropy=     -968.84062815  energy(sigma->0) =     -968.84441998

 dipolmoment           0.000000      0.000000      0.404977 electrons x Angstroem

 POSITION                                       TOTAL-FORCE (eV/Angst)
 -----------------------------------------------------------------------------------
      6.71353     10.36464     16.10611        -0.040086     -0.021682      0.069657
      6.69811      7.41057     16.14985        -0.027949     -0.003369      0.070300
      4.19204      8.90532     16.98658         0.042492     -0.000236      0.039927
     10.92037      8.84277     18.01711         0.000096     -0.023166      0.043526
      7.07758      8.85056     14.35236         0.096891      0.001872     -0.148899
      4.39092     10.73565     15.49722         0.019583     -0.033883      0.011148
      4.37217      7.02272     15.55790         0.029699      0.027313      0.003398
      6.34267      8.90861     17.87998        -0.014521      0.006826     -0.069721
      9.42881      6.96729      9.86475        -0.098633     -0.077283      0.221129
      9.42355     10.70939      9.86510        -0.092422      0.064925      0.228822
      9.33830      3.10274      9.95529        -0.115641     -0.082220      0.159780
      9.32943     14.57311      9.95675        -0.113361      0.098268      0.156373
      3.25810     10.70340     10.40483        -0.110197     -0.009321     -0.322125
      3.26296      6.97239     10.40750        -0.111115      0.023491     -0.323343
      3.31732     14.54209     10.52075         0.011350      0.009110     -0.295311
      3.32456      3.13607     10.52097         0.001457     -0.019255     -0.300081
     11.71342     10.86732     15.71578         0.162001     -0.030002     -0.011810
     11.72211      6.81015     15.71671         0.167612      0.028614     -0.022291
     11.96517      2.97621     15.53532         0.137746     -0.024869     -0.025622
     11.95900     14.69812     15.53483         0.133886     -0.010945     -0.038013
      8.39458      6.98111      7.82713         0.106196      0.083075     -0.077440
      8.39465     10.69777      7.82569         0.095721     -0.063695     -0.061747
      8.15315      3.07220      7.90963        -0.066350      0.027114     -0.127275
      8.14739     14.60593      7.90933        -0.082296     -0.026608     -0.154082
      3.01595     12.65339      8.94054         0.065678     -0.013924      0.070068
      3.02416      5.02716      8.93992         0.080847      0.019705      0.067296
      3.01663      1.16235      9.02368         0.153867     -0.016154      0.087769
      2.57705      8.83801      9.03151         0.193106     -0.006653      0.197224
     11.75478      6.79969     10.02962         0.043622      0.009568     -0.064460
     11.74975     10.87448     10.03131         0.047745     -0.007131     -0.074420
     11.66884      3.05986     10.09716         0.171246      0.045098      0.023687
     11.65964     14.61279     10.09973         0.138847     -0.047648      0.017210
      5.57069     14.46211     11.14688         0.128422     -0.011804      0.024669
      5.57755      3.21607     11.14648         0.133927      0.017359      0.023107
      5.49725     10.65545     11.06666        -0.093495     -0.543804      0.665411
      5.50165      7.02312     11.07063        -0.078322      0.568530      0.655315
      8.50326      5.04150     11.18777         0.159582      0.232154      0.015626
      8.49484     12.63469     11.18811         0.178263     -0.235547      0.037794
      8.47269      1.16166     11.19865         0.111896     -0.003785      0.167031
      8.91126      8.83654     11.34092         0.103532      0.021818     -0.178498
      2.07259     10.73027     12.49730         0.116040     -0.046402     -0.066287
      2.07618      6.94652     12.49967         0.129995      0.026513     -0.062133
      2.11285     14.58218     12.53660        -0.125846     -0.090802     -0.218773
      2.11975      3.09408     12.53679        -0.113428      0.094579     -0.219558
     10.50074     10.73892     13.71450         0.059599     -0.034875     -0.181446
     10.50361      6.93355     13.71610         0.054568      0.058951     -0.164189
     10.44028      3.07374     13.74520         0.083852     -0.027824      0.066657
     10.43288     14.59986     13.74534         0.081315      0.033300      0.080126
      1.18229      4.97523     15.30428        -0.318060     -0.120085      0.056247
      1.17616     12.70144     15.30644        -0.322033      0.151402      0.054103
      1.33122      1.16419     15.03140        -0.175832     -0.002000      0.014811
      1.02709      8.84699     15.74054        -0.054374      0.006362     -0.071480
     10.46667     11.19353     17.57060        -0.096294      0.071711     -0.008137
     10.48815      6.48463     17.57954        -0.080535     -0.077977     -0.026622
     11.07157     15.30063     17.65824        -0.023638      0.065688      0.016705
     10.98731      2.35641     17.61818        -0.047977     -0.066029     -0.012917
     11.99038      8.83706     12.07634        -0.275175      0.000387      0.104528
     12.06989      4.97425     12.30930        -0.073158      0.052801      0.023798
     12.06465     12.70144     12.31052        -0.066970     -0.068686      0.017481
     12.08915      1.16126     12.31606        -0.086700      0.008220     -0.275410
      6.17038      1.16267      9.16101        -0.039871     -0.000569      0.027158
      6.35959     12.40740      8.98886        -0.174171      0.059328      0.004685
      6.36343      5.27250      8.99100        -0.171475     -0.075132      0.006615
      4.41606      8.84248     13.40678         0.049247      0.009280      0.072908
 -----------------------------------------------------------------------------------
    total drift:                               -0.040219     -0.006851     -0.131364
```

For each point the relaxation's driver returned the following. Its force is the largest on a free atom, after the crystal's are taken off.

| Point | Energy (eV) | Work added back (eV) | Largest force (eV/Å) | Surface energy (J/m²) | Expected further fall (J/m²) | Electronic cycles |
| --- | --- | --- | --- | --- | --- | --- |
| 1 | −968.8444 | 0.0014 | 0.368 | 0.3478 | 0.0031 | 16 |

At the lowest point, γ = (E_slab + W − N e_crystal)/2A = (−968.8444 + (0.0014) − 64 × (−15.26492))/(2 × 186.86) = 0.02171 eV/Å², or 0.348 J/m². PET-MAD gave 0.316. The largest force on a held atom is 0.87 eV/Å. No step was taken in DFT, so this is its energy at PET-MAD's geometry, and a step is expected to gain 0.0031 J/m².

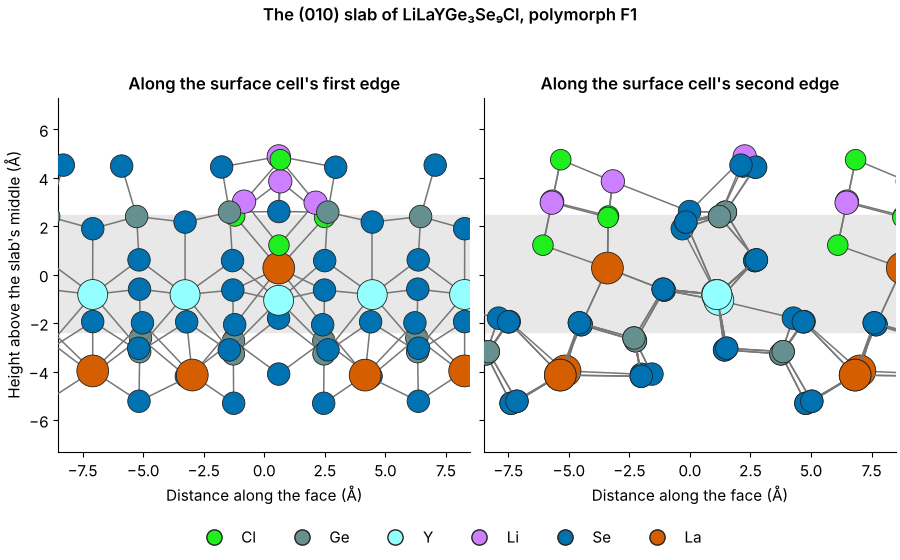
The (010) slab as PET-MAD relaxed it, seen edge on from two directions, with vacuum above and below. The grey band spans the atoms that were held where the crystal has them.

The crystal has a gap of 0.72 eV, but this slab has none. Its sides differ, so charge may pass between them, which PET-MAD can't test. So this γ is rough and has no error bar.

Once relaxed it has Li, Cl and Se outermost on top and Se below. The atom that moved most is Li 4, by 1.61 Å. The atoms are numbered in the order of VASP's output. In the table x and y lie in the face and z is the height above the slab's middle, all in Å. The move is from the atom's place in the crystal, and a positive outward move is away from the middle. Neighbours are counted out to the bonds' cutoffs.

| Atom | x | y | z | Move | Outward | Neighbours in the crystal, as cut and relaxed |
| --- | --- | --- | --- | --- | --- | --- |
| Li 1 | 6.714 | 10.365 | 2.974 | 0.257 | +0.005 | 3, 3, 3 |
| Li 2 | 6.698 | 7.411 | 3.018 | 0.247 | +0.047 | 3, 3, 3 |
| Li 3 | 4.192 | 8.905 | 3.854 | 0.464 | −0.155 | 6, 4, 4 |
| Li 4 | −1.251 | 8.843 | 4.885 | 1.614 | −0.428 | 5, 3, 3 |
| Cl 5 | 7.078 | 8.851 | 1.220 | held |  | 3, 3, 3 |
| Cl 6 | 4.391 | 10.736 | 2.365 | 0.137 | +0.090 | 3, 3, 3 |
| Cl 7 | 4.372 | 7.023 | 2.426 | 0.181 | +0.140 | 3, 3, 3 |
| Cl 8 | 6.343 | 8.909 | 4.748 | 0.349 | +0.102 | 3, 3, 3 |
| Ge 9 | 9.429 | 6.967 | −3.268 | 0.065 | +0.050 | 4, 4, 4 |
| Ge 10 | 9.424 | 10.709 | −3.267 | 0.068 | +0.053 | 4, 4, 4 |
| Ge 11 | 9.338 | 3.103 | −3.177 | 0.028 | +0.002 | 4, 4, 4 |
| Ge 12 | 9.329 | 14.573 | −3.176 | 0.029 | +0.001 | 4, 4, 4 |
| Ge 13 | 3.258 | 10.703 | −2.727 | 0.048 | +0.043 | 4, 4, 4 |
| Ge 14 | 3.263 | 6.972 | −2.725 | 0.048 | +0.044 | 4, 4, 4 |
| Ge 15 | 3.317 | 14.542 | −2.612 | 0.066 | −0.015 | 4, 4, 4 |
| Ge 16 | 3.325 | 3.136 | −2.611 | 0.067 | −0.015 | 4, 4, 4 |
| Ge 17 | 11.713 | 10.867 | 2.583 | 0.192 | +0.099 | 4, 4, 4 |
| Ge 18 | 11.722 | 6.810 | 2.584 | 0.187 | +0.099 | 4, 4, 4 |
| Ge 19 | 11.965 | 2.976 | 2.403 | 0.197 | −0.089 | 4, 4, 4 |
| Ge 20 | 11.959 | 14.698 | 2.403 | 0.198 | −0.090 | 4, 4, 4 |
| Se 21 | 8.395 | 6.981 | −5.305 | 0.100 | −0.007 | 4, 2, 2 |
| Se 22 | 8.395 | 10.698 | −5.307 | 0.094 | −0.003 | 4, 2, 2 |
| Se 23 | 8.153 | 3.072 | −5.223 | 0.229 | −0.038 | 3, 3, 3 |
| Se 24 | 8.147 | 14.606 | −5.223 | 0.226 | −0.038 | 3, 3, 3 |
| Se 25 | 3.016 | 12.653 | −4.192 | 0.205 | +0.099 | 3, 3, 3 |
| Se 26 | 3.024 | 5.027 | −4.192 | 0.207 | +0.101 | 3, 3, 3 |
| Se 27 | 3.017 | 1.162 | −4.109 | 0.202 | +0.036 | 3, 3, 3 |
| Se 28 | 2.577 | 8.838 | −4.101 | 0.144 | +0.123 | 2, 2, 2 |
| Se 29 | 11.755 | 6.800 | −3.103 | 0.018 | +0.016 | 3, 3, 3 |
| Se 30 | 11.750 | 10.874 | −3.101 | 0.020 | +0.017 | 3, 3, 3 |
| Se 31 | 11.669 | 3.060 | −3.035 | 0.049 | +0.045 | 3, 3, 3 |
| Se 32 | 11.660 | 14.613 | −3.033 | 0.047 | +0.043 | 3, 3, 3 |
| Se 33 | 5.571 | 14.462 | −1.985 | 0.262 | −0.248 | 3, 3, 3 |
| Se 34 | 5.578 | 3.216 | −1.986 | 0.261 | −0.247 | 3, 3, 3 |
| Se 35 | 5.497 | 10.655 | −2.066 | held |  | 3, 3, 3 |
| Se 36 | 5.502 | 7.023 | −2.062 | held |  | 3, 3, 3 |
| Se 37 | 8.503 | 5.042 | −1.945 | held |  | 3, 3, 3 |
| Se 38 | 8.495 | 12.635 | −1.944 | held |  | 3, 3, 3 |
| Se 39 | 8.473 | 1.162 | −1.934 | held |  | 3, 3, 3 |
| Se 40 | 8.911 | 8.837 | −1.791 | held |  | 3, 3, 3 |
| Se 41 | 2.073 | 10.730 | −0.635 | held |  | 4, 4, 4 |
| Se 42 | 2.076 | 6.947 | −0.633 | held |  | 4, 4, 4 |
| Se 43 | 2.113 | 14.582 | −0.596 | held |  | 3, 3, 3 |
| Se 44 | 2.120 | 3.094 | −0.596 | held |  | 3, 3, 3 |
| Se 45 | 10.501 | 10.739 | 0.582 | held |  | 3, 3, 3 |
| Se 46 | 10.504 | 6.934 | 0.584 | held |  | 3, 3, 3 |
| Se 47 | 10.440 | 3.074 | 0.613 | held |  | 3, 3, 3 |
| Se 48 | 10.433 | 14.600 | 0.613 | held |  | 3, 3, 3 |
| Se 49 | 1.182 | 4.975 | 2.172 | held |  | 3, 3, 3 |
| Se 50 | 1.176 | 12.701 | 2.174 | held |  | 3, 3, 3 |
| Se 51 | 1.331 | 1.164 | 1.899 | 0.353 | −0.301 | 3, 3, 3 |
| Se 52 | 1.027 | 8.847 | 2.608 | 0.385 | +0.340 | 5, 5, 4 |
| Se 53 | 10.467 | 11.194 | 4.438 | 0.582 | −0.003 | 3, 2, 2 |
| Se 54 | 10.488 | 6.485 | 4.447 | 0.575 | +0.005 | 3, 2, 2 |
| Se 55 | 11.072 | 15.301 | 4.526 | 0.881 | +0.037 | 3, 1, 1 |
| Se 56 | 10.987 | 2.356 | 4.486 | 0.862 | −0.004 | 3, 1, 1 |
| Y 57 | 11.990 | 8.837 | −1.056 | held |  | 7, 7, 7 |
| Y 58 | 12.070 | 4.974 | −0.823 | held |  | 7, 7, 7 |
| Y 59 | 12.065 | 12.701 | −0.822 | held |  | 7, 7, 7 |
| Y 60 | 12.089 | 1.161 | −0.816 | held |  | 7, 7, 7 |
| La 61 | 6.170 | 1.163 | −3.971 | 0.494 | −0.494 | 8, 6, 6 |
| La 62 | 6.360 | 12.407 | −4.143 | 0.330 | −0.278 | 8, 6, 6 |
| La 63 | 6.363 | 5.272 | −4.141 | 0.329 | −0.278 | 8, 6, 6 |
| La 64 | 4.416 | 8.842 | 0.274 | held |  | 8, 8, 7 |

These are the cut slab's bonds that have an atom within 2 Å of the outermost ones, with the same pairs of atoms after relaxing.

| Bond | Count | Mean and range as cut (Å) | Relaxed (Å) |
| --- | --- | --- | --- |
| Li–Cl | 9 | 2.391 (2.27 to 2.64) | 2.361 (2.32 to 2.43) |
| Ge–Se | 16 | 2.372 (2.29 to 2.47) | 2.392 (2.26 to 2.50) |
| La–Se | 18 | 3.171 (3.03 to 3.41) | 3.039 (2.85 to 3.35) |
| Li–Se | 4 | 2.915 (2.70 to 3.17) | 2.874 (2.44 to 3.40) |

No surface stress is taken from this slab, since a held atom is under more than 0.5 eV/Å or has lost a neighbour.

#### The (001) face

The slab has 64 atoms in 1 repeat of the crystal, and as cut is 15.4 Å thick between its outermost atoms, with 15.6 Å of vacuum. Its surface cell is 12.171 by 12.301 Å at 61.1°, with an area of 131.03 Å², and its k-mesh is 2×2×1. The cut breaks 3 Ge–Se bonds, 3 Li–Se bonds, 1 La–Se bond and 3 Y–Se bonds in each surface cell. For speed the projectors are applied in real space, here and in the crystal's run. Its two sides differ, so a dipole correction is applied, and the energy is the mean of the two. The 19 atoms nearest the middle are held.

The crystal itself is calculated first, in a cell with the same surface vectors and a 2×2×2 mesh, so that errors of the mesh cancel. VASP printed:

```
  FREE ENERGIE OF THE ION-ELECTRON SYSTEM (eV)
  ---------------------------------------------------
  free  energy   TOTEN  =      -976.95375533 eV

  energy  without entropy=     -976.95375533  energy(sigma->0) =     -976.95375533

 POSITION                                       TOTAL-FORCE (eV/Angst)
 -----------------------------------------------------------------------------------
      0.52465      0.46730      5.23805         0.018156     -0.007405      0.006343
      9.99196      1.50800      6.68880         0.008174     -0.001567      0.021092
      6.54151      2.81064      6.72601         0.017160     -0.007282     -0.006355
      0.52072      0.46941      8.17242         0.003000      0.021484     -0.017453
     12.24804      2.14419      6.70245        -0.005010     -0.005983      0.001269
      7.09446      9.48407      6.71442         0.003593     -0.004227     -0.004057
     16.47855     10.55001      8.62243         0.006537     -0.001774      0.000872
     16.47857     10.53878      4.80459         0.002461     -0.001308      0.003013
      3.28888      5.58285      8.61210         0.000190      0.023216     -0.010207
      3.28389      5.57939      4.84351         0.002175      0.022587      0.010328
     11.87233     10.74932      8.66842        -0.013952     -0.006619     -0.007349
     11.86763     10.74790      4.78665        -0.009263     -0.000056     -0.000121
      9.37989      5.08980     12.47546         0.003269     -0.005359      0.004181
      9.45916      5.04656      8.63733         0.003675     -0.011928      0.011048
      3.28943      5.63692      0.97756         0.010090      0.011240      0.012208
      3.29748      5.63853     12.47728         0.009343      0.009683     -0.008545
     11.84261     10.75573      0.98196        -0.028596      0.009661      0.004046
     11.85000     10.75643     12.47234        -0.022876      0.011857     -0.003862
      9.45481      5.05004      4.81670         0.006924     -0.012283     -0.008198
      9.37181      5.08936      0.97855         0.003087     -0.007387      0.000998
     13.36413     10.43789      2.86347         0.027252     -0.003400      0.005446
      2.51929      4.28662      6.72998         0.039207     -0.047632     -0.000536
      8.48957      6.33090     14.40355        -0.014838     -0.002736     -0.013273
      8.52014      6.31975     10.52370        -0.004886      0.005358     -0.005161
      2.85349      4.17099      2.91944        -0.033124      0.003286      0.000628
     13.39556     10.53249      6.72523         0.041832     -0.006373     -0.015620
     14.26056      7.62888      4.83485         0.009660     -0.005781      0.002475
     14.26414      7.63151      8.61860         0.014358     -0.008542     -0.016788
      5.51854      6.20247      8.54209        -0.018033      0.014415     -0.018118
      5.57744      6.03181     12.43308        -0.027072      0.008658      0.006108
      8.50503      2.95462      4.86178         0.015534      0.009978     -0.023847
      8.51083      2.95184      8.58285         0.006603      0.007730      0.012351
     11.77234      5.17961      4.68063         0.006222     -0.008858     -0.000951
     11.77681      5.17727      8.77312        -0.017417     -0.006924     -0.001470
     10.52049      8.84795      8.63148         0.011056      0.021084     -0.000996
     10.45716      8.87732     12.49128        -0.000517      0.006628      0.007105
      4.73469      1.93966      4.91625        -0.015115      0.004992      0.006126
      4.73971      1.94109      8.53669        -0.015477      0.002209      0.029475
     13.37026     10.43626     10.58969         0.019045      0.006065     -0.006102
      2.83444      4.19233     14.40401        -0.039483     -0.015606      0.000644
      8.92814      6.47264      6.72866        -0.022362      0.011613     -0.014288
      8.51172      6.31956      2.93052         0.005246      0.017290     -0.004470
      2.86054      4.17325     10.53577        -0.019322     -0.008509      0.003945
     13.33553     10.46476     14.40338         0.012499     -0.007542      0.008726
     14.30772      7.66890     12.47103         0.030874     -0.009601     -0.000373
     14.30081      7.66792      0.98293         0.010842     -0.014815     -0.002574
      5.56937      6.03066      1.01904        -0.032675      0.022300      0.020661
      5.51413      6.19825      4.90977        -0.007489      0.007440      0.013223
      8.38486      3.00358     12.42399         0.023409     -0.007942     -0.001913
      8.37708      3.00280      1.02664         0.026211      0.019903     -0.001005
     11.70402      5.27428     12.50639         0.008373      0.000379     -0.013757
     11.69600      5.27394      0.94900        -0.002942     -0.025136      0.005569
     10.44976      8.87666      0.96517        -0.009462      0.017224     -0.001863
     10.51762      8.84608      4.82611        -0.016281      0.015072     -0.012384
      4.73795      1.98840     12.40595        -0.008510     -0.053101      0.003346
      4.72902      1.98692      1.04473        -0.009373     -0.048333      0.012712
     12.08677      7.44128     10.59087         0.001576      0.004666      0.001175
     12.00726      7.20805      6.72809        -0.002716      0.014696      0.000341
     12.08153      7.44197      2.86369         0.001316      0.003999      0.002469
     12.10603      7.44831     14.40387         0.008740      0.002972      0.002536
      6.22117      3.84448     10.36432        -0.005707      0.002716      0.007674
     16.60403      8.53850      6.72258         0.000781      0.003717     -0.000575
      6.21240      3.84273      3.08552        -0.006155      0.003598     -0.006294
      6.19844      3.79927     14.40207        -0.009818      0.006293      0.000372
 -----------------------------------------------------------------------------------
    total drift:                                0.081704      0.017408     -0.086306
```

Its 64 atoms have −976.9538 eV, or −15.26490 eV each, and its largest force is 0.062 eV/Å. Those leftover forces are taken off the slab's, and the work that they do is added back to its energy, so that only the face moves the atoms.

The slab's point 1:

```
       N       E                     dE             d eps       ncg     rms          rms(c)
DAV:   1    -0.970922582508E+03   -0.97092E+03   -0.12634E+01  4200   0.166E+01    0.445E+00
DAV:   2    -0.970876330333E+03    0.46252E-01   -0.16594E+00  5100   0.702E+00    0.413E+00
DAV:   3    -0.970829460890E+03    0.46869E-01   -0.21410E-01  4980   0.203E+00    0.386E+00
DAV:   4    -0.970737495441E+03    0.91965E-01   -0.97346E-02  4950   0.181E+00    0.285E+00
DAV:   5    -0.970686292606E+03    0.51203E-01   -0.27425E-01  4605   0.250E+00    0.128E+00
DAV:   6    -0.970693009827E+03   -0.67172E-02   -0.79262E-02  5070   0.973E-01    0.118E+00
DAV:   7    -0.970692531444E+03    0.47838E-03   -0.10473E-02  5070   0.467E-01    0.106E+00
DAV:   8    -0.970692924021E+03   -0.39258E-03   -0.37269E-03  5100   0.273E-01    0.798E-01
DAV:   9    -0.970693007674E+03   -0.83653E-04   -0.12186E-03  4920   0.148E-01    0.672E-01
DAV:  10    -0.970694038711E+03   -0.10310E-02   -0.21452E-03  4425   0.148E-01    0.298E-01
DAV:  11    -0.970693860304E+03    0.17841E-03   -0.28622E-04  4485   0.922E-02    0.235E-01
DAV:  12    -0.970694992738E+03   -0.11324E-02   -0.47963E-04  3570   0.642E-02    0.137E-01
DAV:  13    -0.970696230817E+03   -0.12381E-02   -0.57963E-04  3495   0.720E-02    0.702E-02
DAV:  14    -0.970696607976E+03   -0.37716E-03   -0.18996E-04  3675   0.517E-02    0.511E-02
DAV:  15    -0.970697709663E+03   -0.11017E-02   -0.36982E-04  3345   0.551E-02    0.469E-02
DAV:  16    -0.970698759272E+03   -0.10496E-02   -0.74392E-04  3435   0.698E-02    0.809E-02
DAV:  17    -0.970699061838E+03   -0.30257E-03   -0.23448E-04  3810   0.496E-02    0.601E-02
DAV:  18    -0.970699313513E+03   -0.25168E-03   -0.23668E-05  2535   0.329E-02    0.373E-02
DAV:  19    -0.970699706634E+03   -0.39312E-03   -0.16695E-04  3270   0.383E-02    0.861E-03
DAV:  20    -0.970699835197E+03   -0.12856E-03   -0.18060E-05  2310   0.331E-02    0.139E-02
DAV:  21    -0.970700031404E+03   -0.19621E-03   -0.96472E-05  3075   0.344E-02    0.204E-02
DAV:  22    -0.970700155069E+03   -0.12366E-03   -0.17606E-05  2340   0.318E-02    0.221E-02
DAV:  23    -0.970700160338E+03   -0.52694E-05   -0.39789E-05  2400   0.291E-02
   1 F= -.97070016E+03 E0= -.97070016E+03  d E =-.404444E-36

  FREE ENERGIE OF THE ION-ELECTRON SYSTEM (eV)
  ---------------------------------------------------
  free  energy   TOTEN  =      -970.70016034 eV

  energy  without entropy=     -970.70016034  energy(sigma->0) =     -970.70016034

 dipolmoment           0.000000      0.000000     -0.137085 electrons x Angstroem

 POSITION                                       TOTAL-FORCE (eV/Angst)
 -----------------------------------------------------------------------------------
      7.39932     10.17683     18.93450        -0.020082      0.014032      0.021039
     11.07250      1.58744     19.20086         0.014895     -0.055008      0.018781
      7.26139      2.04535     21.17317         0.019747     -0.001842      0.066567
      0.89657      0.98117     21.38096        -0.019008     -0.013348      0.058780
     17.17621     10.03790     18.30141        -0.050043     -0.017599      0.047504
      1.25243      1.69095     19.27277         0.014452      0.039484     -0.006712
      7.14070      9.43324     21.23510         0.031137      0.013086     -0.028859
     10.76464      0.92274     21.66236        -0.042020     -0.037281     -0.065006
      9.45650      5.02428      8.29634         0.020501      0.009074     -0.070390
     11.47446     10.66314      8.28976         0.017821      0.039101     -0.029826
      5.83661      0.00208     11.85163         0.035038      0.000783      0.050669
      9.35935      5.08197     11.81546         0.017436      0.075295      0.119487
      3.23097      5.55668     11.66637        -0.044340     -0.037640      0.084898
      3.28943      5.63692     15.61388        -0.003236     -0.316284     -0.104562
      9.37181      5.08936     15.61488        -0.108677      0.218841      0.198874
     11.84261     10.75573     15.61828         0.181654     -0.042849      0.050283
     11.87936     10.74019     19.43772         0.102747     -0.032641     -0.100880
      9.46786      5.13327     19.52260         0.046047      0.063889     -0.017010
      3.32467      5.50398     19.46951        -0.037893      0.042046      0.038482
     14.50876      6.23544     22.59411         0.057265      0.106908      0.047707
      4.77319      1.85452      7.58051        -0.043771      0.022836     -0.008505
      7.86864      3.84402      7.27550        -0.037107     -0.015951      0.038837
     10.96370      8.64331      7.47329         0.038365     -0.029069      0.046506
     11.66301      5.08865      8.01814        -0.059291      0.032842      0.045822
      8.68129      6.54100      9.97442         0.076062      0.018648     -0.098442
      2.86021      4.22225      9.82793         0.017841      0.033827     -0.069078
     13.19977     10.36804      9.90949         0.007251     -0.020110     -0.093018
      4.64817      1.97132     11.66694         0.005229     -0.027193     -0.036515
      8.24770      3.07153     11.51108        -0.006046     -0.085295     -0.018417
      5.51704      6.06760     11.71807         0.071961      0.010793     -0.079673
     14.18292      7.59830     11.62375         0.048203      0.008895     -0.024106
     10.37727      8.90070     11.81981        -0.044148     -0.066223     -0.015127
     11.67127      5.19682     11.86124         0.040457     -0.007914     -0.046952
     13.32709     10.46369     13.68669         0.053858     -0.016184      0.191617
      8.48113      6.32983     13.68686        -0.120243     -0.079380      0.214438
      2.82600      4.19126     13.68732         0.052352      0.199869      0.245193
     11.69600      5.27394     15.58532         0.052761      0.026647      0.084002
     10.44976      8.87666     15.60149         0.023180     -0.045006     -0.131290
     14.30081      7.66792     15.61925        -0.011091      0.068272      0.105304
      5.56937      6.03066     15.65536         0.084076      0.013142      0.038085
      8.37708      3.00280     15.66296        -0.015362     -0.083914     -0.226383
      4.72902      1.98692     15.68105        -0.012293     -0.051218      0.148380
     13.36413     10.43789     17.49980        -0.137806      0.003440     -0.055309
      2.85349      4.17099     17.55576        -0.049853     -0.098832     -0.331220
      8.51172      6.31956     17.56684         0.060932     -0.123233     -0.219815
     11.80123      5.30624     19.36516        -0.097893     -0.089008      0.013269
     10.25594      9.06329     19.19002        -0.037604     -0.054525      0.050796
     14.20370      7.52099     19.66208         0.004664     -0.018584      0.118135
      8.74920      2.92826     19.32242        -0.064937     -0.012744      0.032674
      5.52271      6.16972     19.68975        -0.018011      0.004645      0.004495
      5.03839      2.05954     19.89094        -0.045977      0.030452      0.026226
     13.17633     10.11768     21.31763         0.022025      0.004675      0.029917
      8.92933      6.36502     21.39148        -0.080150     -0.071065     -0.007008
      2.62736      4.22819     21.39244         0.061284     -0.000259     -0.059063
     16.23123      7.48078     23.33610        -0.061544     -0.087447      0.000205
     12.48785      6.43087     23.58525        -0.002628     -0.011404      0.004829
     11.84995      7.35622      9.89873         0.006551     -0.001645      0.023160
     12.09759      7.44724     13.68718         0.030119     -0.065438     -0.037391
     12.08153      7.44197     17.50001        -0.030998      0.147608     -0.370727
     11.52181      7.46400     21.17838         0.007877      0.008706      0.028495
      5.88212      3.90187      9.64221        -0.014318      0.021463      0.001327
      6.19000      3.79820     13.68539        -0.163405      0.121198     -0.171115
      6.21240      3.84273     17.72185         0.180901      0.139513      0.288545
     16.58215      8.99860     20.81254        -0.024914      0.176126     -0.060931
 -----------------------------------------------------------------------------------
    total drift:                               -0.044787     -0.087578      0.040703
```

The slab's point 2, which is its lowest:

```
       N       E                     dE             d eps       ncg     rms          rms(c)
DAV:   1    -0.967989412278E+03   -0.96799E+03   -0.31173E+02  3870   0.335E+01    0.192E+01
DAV:   2    -0.970509821561E+03   -0.25204E+01   -0.24564E+01  4935   0.197E+01    0.219E+00
DAV:   3    -0.970722627258E+03   -0.21281E+00   -0.20355E+00  5220   0.578E+00    0.280E+00
DAV:   4    -0.970742036887E+03   -0.19410E-01   -0.23707E-01  5190   0.188E+00    0.294E+00
DAV:   5    -0.970739795207E+03    0.22417E-02   -0.41037E-02  5190   0.823E-01    0.195E+00
DAV:   6    -0.970743536049E+03   -0.37408E-02   -0.52624E-02  4815   0.556E-01    0.286E-01
DAV:   7    -0.970744743135E+03   -0.12071E-02   -0.15449E-02  4995   0.385E-01    0.270E-01
DAV:   8    -0.970744641367E+03    0.10177E-03   -0.10936E-03  5280   0.133E-01    0.266E-01
DAV:   9    -0.970744468173E+03    0.17319E-03   -0.63337E-04  4095   0.707E-02    0.176E-01
DAV:  10    -0.970744622608E+03   -0.15444E-03   -0.14256E-03  4470   0.733E-02    0.699E-02
DAV:  11    -0.970744666678E+03   -0.44070E-04   -0.25054E-04  3525   0.533E-02    0.703E-02
DAV:  12    -0.970744672345E+03   -0.56671E-05   -0.10136E-05  2280   0.276E-02
   1 F= -.97074467E+03 E0= -.97074467E+03  d E =-.131566E-33

  FREE ENERGIE OF THE ION-ELECTRON SYSTEM (eV)
  ---------------------------------------------------
  free  energy   TOTEN  =      -970.74467235 eV

  energy  without entropy=     -970.74467235  energy(sigma->0) =     -970.74467235

 dipolmoment           0.000000      0.000000     -0.147876 electrons x Angstroem

 POSITION                                       TOTAL-FORCE (eV/Angst)
 -----------------------------------------------------------------------------------
      7.31770     10.22348     18.95142        -0.036838      0.006020     -0.027268
     11.03200      1.61384     19.22088        -0.002404      0.029133     -0.002055
      7.21557      2.04985     21.23884        -0.015135     -0.005115      0.005103
      0.85019      1.00664     21.41992        -0.026425      0.031347     -0.009091
     17.08869     10.09178     18.31160        -0.005798      0.000204      0.004581
      1.20917      1.72950     19.30278        -0.001471      0.008551      0.004328
      7.07863      9.46190     21.21931         0.001994     -0.011122     -0.001520
     10.70775      0.97932     21.66336         0.003154      0.006640      0.005181
      9.48011      5.02147      8.26657         0.000904     -0.018887      0.014624
     11.48993     10.66403      8.25427         0.000798     -0.013117     -0.006534
     11.80555     10.75993     11.83796        -0.031761      0.009538     -0.001671
      9.37597      5.09469     11.81612        -0.005309     -0.013802     -0.001477
      3.25107      5.56086     11.67230         0.004427      0.007499     -0.010149
      3.28943      5.63692     15.61388         0.010390     -0.322509     -0.081194
      9.37181      5.08936     15.61488        -0.091317      0.203647      0.200845
     11.84261     10.75573     15.61828         0.136664     -0.032109      0.046394
     11.89243     10.72759     19.43996        -0.011167      0.001659     -0.000659
      9.43232      5.13106     19.52942         0.005586     -0.021152     -0.009574
      3.31059      5.51875     19.46959        -0.006000      0.019117     -0.007219
     14.51043      6.26913     22.58864        -0.013836     -0.003228     -0.020998
      4.75592      1.84787      7.55615        -0.001512      0.004693      0.021387
      7.88174      3.82095      7.28245         0.015143      0.009821     -0.003133
     11.02183      8.62219      7.45980         0.014381      0.020115     -0.006333
     11.68698      5.08829      8.00779         0.001924     -0.006042     -0.010445
      8.74899      6.55720      9.94353        -0.015626      0.016589      0.009441
      2.87888      4.27753      9.79069        -0.001639      0.001119      0.013386
     13.20814     10.36490      9.88282         0.039467     -0.001024     -0.001245
      4.66484      1.96694     11.64999        -0.031025     -0.055803      0.010974
      8.25633      3.08057     11.50973         0.003662     -0.011911     -0.011231
      5.55124      6.05502     11.69073        -0.053354     -0.001898      0.042406
     14.20826      7.60858     11.64209         0.015873     -0.019835      0.013377
     10.38978      8.88997     11.80587         0.006391      0.041653      0.005299
     11.69178      5.19094     11.86304         0.012386     -0.004757     -0.031361
     13.32709     10.46369     13.68669         0.085310     -0.017143      0.187915
      8.48113      6.32983     13.68686        -0.110608     -0.053386      0.211367
      2.82600      4.19126     13.68732         0.085439      0.198370      0.186870
     11.69600      5.27394     15.58532         0.056863      0.029046      0.091682
     10.44976      8.87666     15.60149         0.026030     -0.047286     -0.108131
     14.30081      7.66792     15.61925        -0.009961      0.065943      0.139902
      5.56937      6.03066     15.65536         0.080772      0.013282     -0.002853
      8.37708      3.00280     15.66296        -0.005189     -0.085334     -0.195916
      4.72902      1.98692     15.68105        -0.011551     -0.057260      0.138928
     13.36413     10.43789     17.49980        -0.101291     -0.026705     -0.066163
      2.85349      4.17099     17.55576        -0.088978     -0.057368     -0.310284
      8.51172      6.31956     17.56684         0.005068     -0.096235     -0.240462
     11.76059      5.27302     19.36578         0.029987     -0.006297     -0.003951
     10.26482      9.04145     19.21530         0.009769      0.016617      0.001241
     14.15707      7.51164     19.71905         0.010329     -0.004879      0.017327
      8.68199      2.92979     19.36323         0.023982      0.033287     -0.024066
      5.49287      6.22116     19.64880        -0.019660      0.019195      0.007090
      5.01603      2.03928     19.88267        -0.009249     -0.016379     -0.010088
     13.17447     10.12790     21.34490         0.032534     -0.040691     -0.005859
      8.88781      6.33321     21.41437        -0.019666      0.014941      0.021080
      2.63753      4.25053     21.39459         0.021072     -0.049598      0.007034
     16.23954      7.49625     23.32525         0.012304     -0.022704      0.002473
     12.49602      6.43313     23.60450         0.034042      0.023272      0.014763
     11.88466      7.34777      9.89885        -0.002432      0.000391     -0.006029
     12.09759      7.44724     13.68718         0.059225     -0.079919     -0.065136
     12.08153      7.44197     17.50001        -0.078869      0.085874     -0.252895
     11.48324      7.41844     21.20016         0.003479     -0.000818      0.000119
      5.88544      3.88929      9.62712        -0.000198     -0.000209     -0.000790
      6.19000      3.79820     13.68539        -0.133940      0.126181     -0.234096
      6.21240      3.84273     17.72185         0.086644      0.161157      0.353988
     16.49228      9.07838     20.81978         0.006218     -0.000381     -0.009230
 -----------------------------------------------------------------------------------
    total drift:                                0.038818      0.010006     -0.015656
```

For each point the relaxation's driver returned the following. Its force is the largest on a free atom, after the crystal's are taken off.

| Point | Energy (eV) | Work added back (eV) | Largest force (eV/Å) | Surface energy (J/m²) | Expected further fall (J/m²) | Electronic cycles |
| --- | --- | --- | --- | --- | --- | --- |
| 1 | −970.7002 | 0.0143 | 0.189 | 0.3832 | 0.0028 | 23 |
| 2 | −970.7447 | 0.0095 | 0.046 | 0.3802 | 0.0007 | 12 |

At the lowest point, γ = (E_slab + W − N e_crystal)/2A = (−970.7447 + (0.0095) − 64 × (−15.26490))/(2 × 131.03) = 0.02373 eV/Å², or 0.380 J/m². PET-MAD gave 0.393. The largest force on a held atom is 0.40 eV/Å. The relaxation ends here, since a further step is expected to gain under 0.004 J/m².

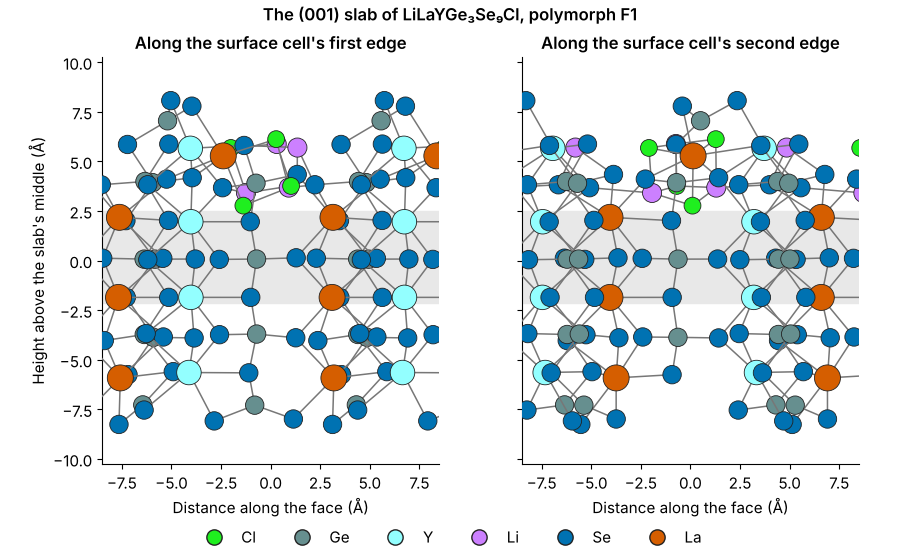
The (001) slab at its lowest point in DFT, seen edge on from two directions, with vacuum above and below. The grey band spans the atoms that were held where the crystal has them.

To test the thickness, the same cut is relaxed in PET-MAD with more repeats and a deeper skin of free atoms, in the cut's own symmetry. It returned:

| Atoms | Thickness (Å) | Energy (eV) | Crystal's energy per atom (eV) | γ (J/m²) |
| --- | --- | --- | --- | --- |
| 64 | 15.44 | −325.6629 | −5.188876 | 0.3928 |
| 128 | 30.79 | −658.1864 | −5.188876 | 0.3662 |
| 192 | 46.14 | −990.0591 | −5.188876 | 0.3794 |

To test the mesh, the first point is run again on 3×3×1, with the crystal on 3×3×2. The crystal's energy and then the slab's:

```
  FREE ENERGIE OF THE ION-ELECTRON SYSTEM (eV)
  ---------------------------------------------------
  free  energy   TOTEN  =      -976.95785890 eV

  energy  without entropy=     -976.95785890  energy(sigma->0) =     -976.95785890

  FREE ENERGIE OF THE ION-ELECTRON SYSTEM (eV)
  ---------------------------------------------------
  free  energy   TOTEN  =      -970.69951589 eV

  energy  without entropy=     -970.69951589  energy(sigma->0) =     -970.69951589
```

With 0.0153 eV of work added back, they give 0.3836 J/m² against 0.3832, a change of +0.0004.

Once relaxed it has Se outermost. The atom that moved most is Cl 6, by 2.37 Å. The atoms are numbered in the order of VASP's output. In the table x and y lie in the face and z is the height above the slab's middle, all in Å. The move is from the atom's place in the crystal, and a positive outward move is away from the middle. Neighbours are counted out to the bonds' cutoffs.

| Atom | x | y | z | Move | Outward | Neighbours in the crystal, as cut and relaxed |
| --- | --- | --- | --- | --- | --- | --- |
| Li 1 | 1.366 | −0.542 | 3.412 | 1.606 | −0.923 | 3, 3, 4 |
| Li 2 | 11.032 | 1.614 | 3.682 | 2.350 | −2.104 | 6, 5, 4 |
| Li 3 | 7.216 | 2.050 | 5.699 | 1.024 | −0.123 | 5, 3, 3 |
| Li 4 | 0.850 | 1.007 | 5.881 | 1.525 | −1.389 | 3, 3, 3 |
| Cl 5 | 17.089 | 10.092 | 2.772 | 1.359 | −1.129 | 3, 3, 3 |
| Cl 6 | 13.380 | 1.730 | 3.763 | 2.366 | −2.036 | 3, 3, 3 |
| Cl 7 | 7.079 | 9.462 | 5.680 | 0.134 | −0.131 | 3, 3, 3 |
| Cl 8 | 16.660 | 11.745 | 6.124 | 2.002 | −1.595 | 3, 3, 3 |
| Ge 9 | 9.480 | 5.021 | −7.273 | 0.348 | −0.346 | 4, 3, 3 |
| Ge 10 | 11.490 | 10.664 | −7.285 | 0.488 | −0.303 | 4, 3, 3 |
| Ge 11 | 11.806 | 10.760 | −3.701 | 0.090 | −0.082 | 4, 4, 4 |
| Ge 12 | 9.376 | 5.095 | −3.723 | 0.058 | −0.057 | 4, 4, 4 |
| Ge 13 | 3.251 | 5.561 | −3.867 | 0.123 | +0.088 | 4, 4, 4 |
| Ge 14 | 3.289 | 5.637 | 0.075 | held |  | 4, 4, 4 |
| Ge 15 | 9.372 | 5.089 | 0.076 | held |  | 4, 4, 4 |
| Ge 16 | 11.843 | 10.756 | 0.079 | held |  | 4, 4, 4 |
| Ge 17 | 11.892 | 10.728 | 3.901 | 0.036 | +0.017 | 4, 4, 4 |
| Ge 18 | 9.432 | 5.131 | 3.990 | 0.114 | +0.076 | 4, 4, 4 |
| Ge 19 | 3.311 | 5.519 | 3.930 | 0.067 | −0.010 | 4, 4, 4 |
| Ge 20 | 2.339 | 6.269 | 7.049 | 1.345 | −0.660 | 4, 3, 3 |
| Se 21 | 4.756 | 1.848 | −7.983 | 0.281 | +0.264 | 3, 2, 2 |
| Se 22 | 7.882 | 3.821 | −8.257 | 1.218 | +0.584 | 4, 2, 2 |
| Se 23 | 11.022 | 8.622 | −8.080 | 0.719 | +0.455 | 3, 2, 2 |
| Se 24 | 11.687 | 5.088 | −7.532 | 0.129 | +0.049 | 3, 2, 2 |
| Se 25 | 8.749 | 6.557 | −5.596 | 0.363 | −0.137 | 3, 3, 4 |
| Se 26 | 2.879 | 4.278 | −5.749 | 0.112 | +0.028 | 3, 2, 2 |
| Se 27 | 13.208 | 10.365 | −5.657 | 0.169 | −0.010 | 3, 3, 3 |
| Se 28 | 4.665 | 1.967 | −3.889 | 0.078 | +0.039 | 3, 3, 3 |
| Se 29 | 8.256 | 3.081 | −4.030 | 0.244 | +0.198 | 3, 3, 3 |
| Se 30 | 5.551 | 6.055 | −3.849 | 0.040 | +0.026 | 3, 3, 3 |
| Se 31 | 14.208 | 7.609 | −3.897 | 0.156 | +0.112 | 3, 3, 3 |
| Se 32 | 10.390 | 8.890 | −3.734 | 0.068 | −0.031 | 3, 3, 3 |
| Se 33 | 11.692 | 5.191 | −3.676 | 0.110 | −0.073 | 3, 3, 3 |
| Se 34 | 13.327 | 10.464 | −1.853 | held |  | 3, 3, 3 |
| Se 35 | 8.481 | 6.330 | −1.853 | held |  | 3, 3, 3 |
| Se 36 | 2.826 | 4.191 | −1.852 | held |  | 3, 3, 3 |
| Se 37 | 11.696 | 5.274 | 0.046 | held |  | 3, 3, 3 |
| Se 38 | 10.450 | 8.877 | 0.062 | held |  | 3, 3, 3 |
| Se 39 | 14.301 | 7.668 | 0.080 | held |  | 3, 3, 3 |
| Se 40 | 5.569 | 6.031 | 0.116 | held |  | 3, 3, 3 |
| Se 41 | 8.377 | 3.003 | 0.124 | held |  | 3, 3, 3 |
| Se 42 | 4.729 | 1.987 | 0.142 | held |  | 3, 3, 3 |
| Se 43 | 13.364 | 10.438 | 1.960 | held |  | 3, 3, 3 |
| Se 44 | 2.853 | 4.171 | 2.016 | held |  | 3, 3, 3 |
| Se 45 | 8.512 | 6.320 | 2.027 | held |  | 3, 3, 3 |
| Se 46 | 11.761 | 5.273 | 3.826 | 0.106 | +0.049 | 3, 3, 3 |
| Se 47 | 10.265 | 9.041 | 3.676 | 0.404 | −0.247 | 3, 3, 4 |
| Se 48 | 14.157 | 7.512 | 4.180 | 0.293 | +0.248 | 4, 4, 4 |
| Se 49 | 8.682 | 2.930 | 3.824 | 0.224 | −0.135 | 4, 4, 4 |
| Se 50 | 5.493 | 6.221 | 4.109 | 0.107 | +0.103 | 3, 3, 3 |
| Se 51 | 5.016 | 2.039 | 4.343 | 0.445 | +0.330 | 3, 3, 3 |
| Se 52 | 13.174 | 10.128 | 5.806 | 0.461 | −0.017 | 5, 4, 4 |
| Se 53 | 8.888 | 6.333 | 5.875 | 0.153 | +0.049 | 3, 2, 2 |
| Se 54 | 2.638 | 4.251 | 5.855 | 0.127 | +0.028 | 2, 2, 2 |
| Se 55 | 4.068 | 7.496 | 7.786 | 1.949 | +0.147 | 3, 2, 2 |
| Se 56 | 12.496 | 6.433 | 8.065 | 2.164 | +0.350 | 4, 3, 2 |
| Y 57 | 11.885 | 7.348 | −5.641 | 0.216 | −0.025 | 7, 6, 7 |
| Y 58 | 12.098 | 7.447 | −1.852 | held |  | 7, 7, 7 |
| Y 59 | 12.082 | 7.442 | 1.961 | held |  | 7, 7, 7 |
| Y 60 | 11.483 | 7.418 | 5.661 | 0.588 | −0.164 | 7, 5, 6 |
| La 61 | 5.885 | 3.889 | −5.912 | 0.331 | +0.021 | 8, 7, 7 |
| La 62 | 6.190 | 3.798 | −1.854 | held |  | 8, 8, 8 |
| La 63 | 6.212 | 3.843 | 2.182 | held |  | 8, 8, 8 |
| La 64 | 16.492 | 9.078 | 5.280 | 0.771 | −0.539 | 8, 8, 7 |

These are the cut slab's bonds that have an atom within 2 Å of the outermost ones, with the same pairs of atoms after relaxing.

| Bond | Count | Mean and range as cut (Å) | Relaxed (Å) |
| --- | --- | --- | --- |
| La–Cl | 1 | 2.770 (2.77) | 2.802 (2.80) |
| Li–Cl | 2 | 2.480 (2.32 to 2.64) | 2.435 (2.33 to 2.54) |
| Ge–Se | 9 | 2.363 (2.29 to 2.46) | 2.283 (2.21 to 2.39) |
| La–Se | 4 | 3.090 (3.03 to 3.15) | 3.679 (2.97 to 5.54) |
| Y–Se | 3 | 2.923 (2.88 to 2.97) | 2.875 (2.79 to 2.95) |

The surface stress f is the face's pull on the crystal along it. VASP printed these stresses for the slab's lowest point and then for the crystal, where a negative one is tension. x and y are those of the coordinates above, in which the surface cell's edges are (12.171, 0.000) and (5.952, 10.766) Å.

```
  Direction    XX          YY          ZZ          XY          YZ          ZX
  in kB      -1.67286    -2.47102    -0.97204     0.10600    -0.01484     0.06748

  Direction    XX          YY          ZZ          XY          YZ          ZX
  in kB      -0.11189    -0.14779    -3.61143    -0.01905     0.01299     0.01708
```

With the slab's cell of 4072.3 Å³, and the 2011.7 Å³ that its atoms fill in the crystal, f = −0.01 (σ_slab V_slab − σ_crystal V_crystal)/2A in N/m. So f_xx = −0.01 × (−1.673 × 4072.3 − (−0.112) × 2011.7)/(2 × 131.03) = 0.25 N/m, and likewise f_yy = 0.37 and f_xy = −0.02. Its principal values are 0.25 and 0.38 N/m. A positive value means that the face would shrink, and each is the mean of the slab's two sides.

At point 1, one step from the lowest, the slab's stress was:

```
  Direction    XX          YY          ZZ          XY          YZ          ZX
  in kB      -1.60224    -2.13859    -0.46873     0.15084    -0.13369    -0.16075
```

That step changes a principal value by at most 0.05 N/m.

At the starting geometry the slab's stress and the crystal's on the finer mesh were:

```
  Direction    XX          YY          ZZ          XY          YZ          ZX
  in kB      -1.70998    -2.24577    -0.58923     0.14273    -0.13200    -0.15928

  Direction    XX          YY          ZZ          XY          YZ          ZX
  in kB      -0.12834    -0.16046    -3.59618    -0.02018     0.01298     0.01716
```

There f_xx, f_yy and f_xy are 0.24, 0.32 and −0.02 N/m on the usual mesh, and 0.26, 0.34 and −0.02 on the finer. The largest change of a principal value is 0.02 N/m.

The error bar of this face's principal stresses, in N/m, is 0.047 for the last step and 0.016 for the mesh, which combine as √(0.047² + 0.016²) = 0.050. It leaves out the thickness and the held atoms.

By Tersoff and Hamann's rule, an STM's current follows the density of the states between the Fermi level and the bias, at the tip. The tip is set to follow the density that those states have on average 2.5 Å above the outermost atom, or 8 times their largest near 5 Å if that is more. From VASP's partial densities the program returned:

| States | Window on the slab's zero (eV) | Levels in it | Density followed (e/Å³) | Lowest and highest tip (Å) | Corrugation (Å) |
| --- | --- | --- | --- | --- | --- |
| filled | −3.11 to −2.60 | 42 | 2.17e−05 | −1.47 and 3.41 | 4.88 |
| empty | −1.01 to −0.50 | 17 | 2.44e−05 | −1.85 and 3.56 | at least 5.41 |

The tip is kept between −2.0 and 5 Å. An image that rests on few levels depends on the k-mesh. A crystal with a gap would have to be doped, or be a thin film on a conductor, to be imaged.

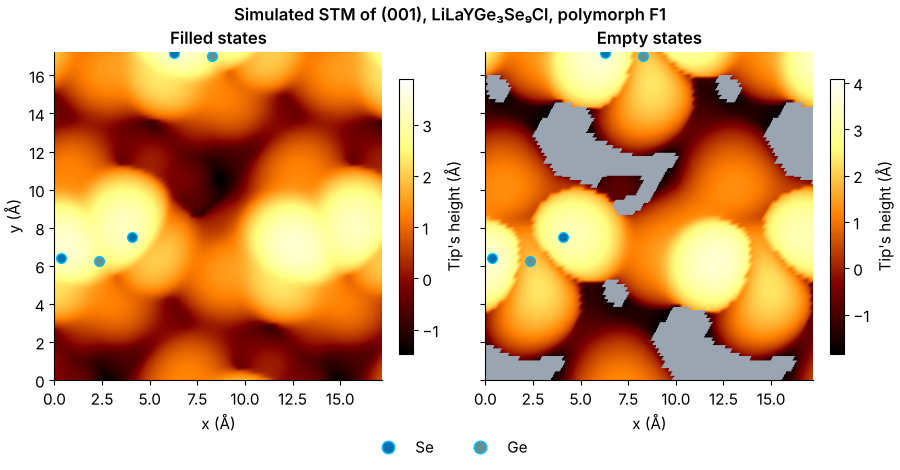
The (001) slab's upper side in a simulated constant-current STM, from its filled and empty states within 0.5 eV of the gap. Heights are from the outermost atom, and the atoms within 1.2 Å of that are marked in the left half. In the grey areas the tip came within 1.5 Å of an atom, or within 0.15 Å of its lowest allowed height, before it reached that current, and gaps of under about 1 Å between such areas are grey too.

### What the slabs give

| Face | DFT (J/m²) | PET-MAD (J/m²) | Ratio | 2γ in DFT (meV/Å²) |
| --- | --- | --- | --- | --- |
| (100) | 0.324 | 0.329 | 0.99 | 40.5 |
| (010) | 0.348 | 0.316 | 1.10 | 43.4 |
| (001) | 0.380 | 0.393 | 0.97 | 47.5 |

The errors of (100) in J/m² are 0.007 for further relaxation, 0.043 for the thickness and 0.000 for the mesh, which combine as √(0.007² + 0.043² + 0.000²) = 0.044. The errors of (001) in J/m² are 0.001 for further relaxation, 0.027 for the thickness and 0.000 for the mesh, which combine as √(0.001² + 0.027² + 0.000²) = 0.027. The mesh's was found on (001), and is taken for every face. The error bars cover further relaxation, the thickness and the mesh. They don't cover the functional's own error.

The least work that parts the crystal along (100) is that of making two faces, 2γ = 0.649 J/m², or less once the slab is fully relaxed.

### Other orderings of this polymorph

Each of these is ranked in the same way, and the faces below are calculated in DFT. Its indices refer to its own conventional cell, so they needn't name the same plane.

#### F1-4

It stands for 15% of the weight, and its P1 cell has a = 12.124, b = 12.314 and c = 15.368 Å, α = 89.9°, β = 89.9° and γ = 61.2°. In PET-MAD its faces have (010) 0.292, (100) 0.311, (101) 0.352, (1 0 −1) 0.360, (110) 0.367, (011) 0.420, (001) 0.430, (0 1 −1) 0.443, (1 −1 0) 0.444, (1 1 −1) 0.445 and (111) 0.448 J/m².

##### The (010) face of F1-4

The slab has 64 atoms in 1 repeat of the crystal, and as cut is 10.6 Å thick between its outermost atoms, with 15.6 Å of vacuum. Its surface cell is 12.124 by 15.368 Å at 90.1°, with an area of 186.32 Å², and its k-mesh is 2×2×1. The cut breaks 4 Li–Se bonds, 4 La–Se bonds and 2 Y–Se bonds in each surface cell. For speed the projectors are applied in real space, here and in the crystal's run. Its two sides differ, so a dipole correction is applied, and the energy is the mean of the two. The 21 atoms nearest the middle are held.

The crystal itself is calculated first, in a cell with the same surface vectors and a 2×2×2 mesh, so that errors of the mesh cancel. VASP printed:

```
  FREE ENERGIE OF THE ION-ELECTRON SYSTEM (eV)
  ---------------------------------------------------
  free  energy   TOTEN  =      -976.91131819 eV

  energy  without entropy=     -976.91131819  energy(sigma->0) =     -976.91131819

 POSITION                                       TOTAL-FORCE (eV/Angst)
 -----------------------------------------------------------------------------------
      6.46283     10.41797     10.21855         0.002485      0.013275      0.006217
      9.97029      8.88984      0.51811        -0.004513      0.007981     -0.003066
      6.52216      8.84317      1.76423        -0.000263      0.018735      0.005122
      6.51605      7.48353     10.26731         0.011971      0.001206      0.001566
     12.23672      8.99471      1.12907        -0.006237      0.001894     -0.005952
      7.10083      8.93456      8.49321        -0.000457      0.002651     -0.000442
     16.47173      6.98931      9.59234         0.008636      0.001102     -0.002654
     16.40198     10.79582      9.54097         0.006114      0.000977      0.000264
      3.29040      6.94955      4.63199         0.000523      0.021712      0.025386
      3.25398     10.71490      4.58266         0.005832     -0.007274      0.019639
     11.79558      6.88768      9.77517        -0.016125      0.010688      0.006175
     11.80973     10.77636      9.76727        -0.013266      0.005176      0.000734
      9.33666      3.01651      4.10222         0.005305     -0.014462     -0.018000
      9.41832      6.94826      4.03079        -0.000181     -0.000005     -0.003636
      3.24512     14.59348      4.62597         0.011846     -0.004798      0.011239
      3.28336      3.04093      4.66201         0.010281      0.000746      0.014201
     11.81387     14.58391      9.78021        -0.017919     -0.004304      0.004712
     11.81141      3.04683      9.78686        -0.025610      0.006034      0.009612
      9.40153     10.75662      4.05933         0.007609      0.002463     -0.013036
      9.29955     14.60029      4.13720         0.006187     -0.004115     -0.019690
     13.32074     12.69059      9.47944         0.026543      0.015712     -0.002665
      2.53505      8.80945      3.29266         0.028213     -0.000702     -0.036060
      8.62411      1.13898      5.50891        -0.009442      0.013502     -0.000582
      8.59689      5.01588      5.35141         0.009806      0.014072      0.014973
      2.82653     12.64014      3.17012        -0.015070      0.006681      0.003331
     13.33050      8.83223      9.57022         0.009948     -0.005247      0.003185
     14.19994     10.73385      6.64139         0.023668      0.001015     -0.000288
     14.22646      7.00337      6.67967         0.005577      0.004056      0.005853
      5.51938      6.97935      5.25173         0.028972     -0.011787     -0.009932
      5.58288      3.02771      4.96090        -0.011624     -0.006772      0.042494
      8.47690     10.74059      1.95254         0.007031      0.002618     -0.003260
      8.45296      6.94471      1.94523         0.001161      0.015952      0.010937
     11.71801     10.88172      4.20245         0.004041      0.015562     -0.028589
     11.73221      6.92773      4.08632        -0.004492      0.017832     -0.036024
     10.40478      7.01114      7.91062        -0.006828      0.001015      0.008907
     10.35227      2.96863      7.96564         0.011227     -0.037351      0.028618
      4.68932     10.66863      0.93908        -0.028964     -0.012369      0.009911
      4.68732      7.00917      0.95936        -0.011612     -0.013721     -0.001881
     13.29833      4.96445      9.48175         0.024646     -0.007128      0.010067
      2.81382      1.14944      3.17159        -0.030226     -0.006120     -0.018235
      8.85024      8.83874      5.46773        -0.030989      0.012584     -0.001114
      8.43221     12.63121      5.32591         0.010855     -0.017424      0.015100
      2.80340      5.01559      3.24859        -0.012226     -0.015291     -0.037416
     13.30508      1.13616      9.44225         0.016090     -0.007716      0.002069
     14.27101      2.96926      6.68894         0.016293     -0.022247     -0.004762
     14.22523     14.57388      6.66259         0.007071      0.005486     -0.001342
      5.54005     14.64640      4.95562        -0.021309      0.003287      0.028893
      5.48517     10.67421      5.19837         0.004446     -0.015047     -0.002203
      8.19923      3.01206      2.08274         0.017048     -0.002170     -0.008083
      8.21053     14.68084      2.09062         0.015709     -0.022948     -0.010055
     11.65614      2.94126      4.12782        -0.002667      0.015629     -0.023444
     11.62713     14.55214      4.25251         0.006042     -0.011350     -0.017239
     10.39314     14.55531      7.92156        -0.020732     -0.001486      0.020821
     10.45375     10.75515      7.86848        -0.005642      0.010416     -0.000425
      4.73115      3.08697      1.02691        -0.007115     -0.008580     -0.013041
      4.72014     14.60080      1.00913        -0.011711      0.011558     -0.022757
     11.93527      8.86261      6.23725        -0.001257      0.001781      0.011313
      6.04133      1.15541      2.78475        -0.001654      0.001573      0.012506
     12.02945     12.68928      6.45840        -0.002878      0.003390     -0.001054
     11.97886      1.10229      6.41462        -0.007939     -0.000400      0.004271
      6.16355      5.16743      2.85817        -0.008890     -0.007822      0.000477
     11.97211      4.95790      6.37513        -0.005503     -0.004719      0.003802
      4.44444      8.87490      7.55483        -0.002724     -0.001071      0.007494
      6.16373     12.51900      2.84371        -0.005109      0.006068     -0.002961
 -----------------------------------------------------------------------------------
    total drift:                                0.028873     -0.051852      0.032381
```

Its 64 atoms have −976.9113 eV, or −15.26424 eV each, and its largest force is 0.048 eV/Å. Those leftover forces are taken off the slab's, and the work that they do is added back to its energy, so that only the face moves the atoms.

The slab's point 1:

```
       N       E                     dE             d eps       ncg     rms          rms(c)
DAV:   1    -0.969629822908E+03   -0.96963E+03   -0.12553E+01  4200   0.169E+01    0.468E+00
DAV:   2    -0.969626992837E+03    0.28301E-02   -0.21846E+00  5168   0.675E+00    0.428E+00
DAV:   3    -0.969573055883E+03    0.53937E-01   -0.23941E-01  5208   0.210E+00    0.401E+00
DAV:   4    -0.969401230653E+03    0.17183E+00   -0.35496E-01  4496   0.331E+00    0.217E+00
DAV:   5    -0.969407288373E+03   -0.60577E-02   -0.21208E-01  5088   0.121E+00    0.168E+00
DAV:   6    -0.969409506007E+03   -0.22176E-02   -0.22037E-02  5208   0.562E-01    0.157E+00
DAV:   7    -0.969405663930E+03    0.38421E-02   -0.88662E-03  4552   0.514E-01    0.939E-01
DAV:   8    -0.969405313716E+03    0.35021E-03   -0.69571E-03  4800   0.313E-01    0.314E-01
DAV:   9    -0.969405140685E+03    0.17303E-03   -0.34396E-03  5120   0.201E-01    0.244E-01
DAV:  10    -0.969405536224E+03   -0.39554E-03   -0.51048E-04  4664   0.981E-02    0.252E-01
DAV:  11    -0.969406519652E+03   -0.98343E-03   -0.48545E-04  3968   0.693E-02    0.145E-01
DAV:  12    -0.969408821426E+03   -0.23018E-02   -0.14748E-03  4240   0.118E-01    0.491E-02
DAV:  13    -0.969409854075E+03   -0.10326E-02   -0.49546E-04  4112   0.768E-02    0.626E-02
DAV:  14    -0.969410994302E+03   -0.11402E-02   -0.27530E-04  3504   0.560E-02    0.552E-02
DAV:  15    -0.969412635154E+03   -0.16409E-02   -0.57288E-04  3456   0.707E-02    0.519E-02
DAV:  16    -0.969413620057E+03   -0.98490E-03   -0.51586E-04  3664   0.601E-02    0.362E-02
DAV:  17    -0.969414062563E+03   -0.44251E-03   -0.10370E-04  3048   0.511E-02    0.378E-02
DAV:  18    -0.969414339889E+03   -0.27733E-03   -0.69187E-05  2632   0.470E-02    0.294E-02
DAV:  19    -0.969414614782E+03   -0.27489E-03   -0.10125E-04  2984   0.503E-02    0.224E-02
DAV:  20    -0.969414748274E+03   -0.13349E-03   -0.53209E-05  2528   0.393E-02    0.161E-02
DAV:  21    -0.969414832019E+03   -0.83745E-04   -0.28012E-05  2360   0.414E-02    0.957E-03
DAV:  22    -0.969414916595E+03   -0.84576E-04   -0.44334E-05  2488   0.353E-02    0.132E-02
DAV:  23    -0.969414942351E+03   -0.25756E-04   -0.10687E-05  1912   0.372E-02    0.910E-03
DAV:  24    -0.969415003193E+03   -0.60842E-04   -0.21403E-05  2176   0.276E-02    0.920E-03
DAV:  25    -0.969415030332E+03   -0.27139E-04   -0.83440E-06  1744   0.328E-02    0.714E-03
DAV:  26    -0.969415066196E+03   -0.35865E-04   -0.95067E-06  1840   0.220E-02    0.278E-03
DAV:  27    -0.969415087936E+03   -0.21740E-04   -0.62840E-06  1816   0.283E-02    0.282E-03
DAV:  28    -0.969415110823E+03   -0.22887E-04   -0.81540E-06  2008   0.188E-02    0.201E-03
DAV:  29    -0.969415118998E+03   -0.81743E-05   -0.46213E-06  1696   0.242E-02
   1 F= -.96941512E+03 E0= -.96941035E+03  d E =-.954173E-02

  FREE ENERGIE OF THE ION-ELECTRON SYSTEM (eV)
  ---------------------------------------------------
  free  energy   TOTEN  =      -969.41511900 eV

  energy  without entropy=     -969.40557726  energy(sigma->0) =     -969.41034813

 dipolmoment           0.000000      0.000000      0.313510 electrons x Angstroem

 POSITION                                       TOTAL-FORCE (eV/Angst)
 -----------------------------------------------------------------------------------
      8.17817     10.45171     15.97478        -0.095596      0.009942     -0.031332
      8.25037      7.37469     15.91376        -0.097385     -0.016273     -0.031967
      5.18006      8.87776     16.69351        -0.004048     -0.004054      0.007285
      9.59305      8.90065     18.18372        -0.013579     -0.028193      0.073977
      7.10083      8.93456     14.36798         0.309965     -0.006513     -0.058421
      4.29364     10.66353     15.50100         0.046118      0.009330      0.061343
      4.34322      7.07799     15.49928         0.051449     -0.001501      0.047664
      7.27747      8.90220     17.70089         0.079079     -0.007981     -0.023732
      9.38819      6.99828      9.84086        -0.147825     -0.079648      0.212538
      9.37507     10.71609      9.87383        -0.143166      0.074874      0.207465
      9.32393      3.05511      9.98245        -0.122042     -0.113063      0.153889
      9.29249     14.56085     10.01839        -0.108671      0.091007      0.135307
      3.24814     10.70588     10.42245        -0.108185     -0.009288     -0.356486
      3.35874     14.54510     10.56559         0.056589      0.002683     -0.282653
      3.28072      6.96895     10.46794        -0.102400      0.027917     -0.332360
      3.40334      3.09091     10.60980         0.085455     -0.012577     -0.297684
     11.65637     10.82955     15.76588         0.157336      0.022901     -0.068264
     11.64714      6.90135     15.78027         0.153747     -0.010045     -0.063341
     11.75645     14.70602     15.68914         0.114083      0.034423      0.003786
     11.77629      2.96469     15.69058         0.089444     -0.001200     -0.077497
      8.29011      6.92485      7.83818         0.108898      0.073938     -0.040757
      8.34337     10.74408      7.83554         0.091556     -0.073855     -0.047914
      7.99989      2.93206      8.03072        -0.074166      0.046385     -0.113017
      8.01713     14.73729      8.03816        -0.102371     -0.024838     -0.126434
      3.01382     12.68605      8.97343         0.062366     -0.023234      0.137763
      3.31202      1.15527      9.05407         0.151052      0.023059      0.017927
      3.02714      4.97217      9.04586         0.066748     -0.024748      0.110816
      2.59989      8.81983      9.05843         0.178594     -0.009228      0.238519
     11.71255      6.92820      9.93366         0.104391      0.017975     -0.059727
     11.64119      2.93407      9.96408         0.205153      0.064108      0.064672
     11.70237     10.87634     10.05566         0.033536     -0.003711     -0.014919
     11.62145     14.55996     10.09487         0.188915     -0.028320      0.074040
      5.58314     14.43347     11.28392         0.061065     -0.058494      0.061953
      5.63344      3.20053     11.32210         0.076855      0.058208      0.062658
      5.48517     10.67421     11.07314        -0.012411     -0.581305      0.556725
      5.51938      6.97934     11.12651        -0.102474      0.651218      0.641261
      8.43221     12.63121     11.20068         0.308719     -0.368865      0.198176
      8.59689      5.01588     11.22619         0.179535      0.326999      0.048072
      8.85024      8.83874     11.34251         0.110130      0.043271     -0.204549
      8.62411      1.13898     11.38369        -0.046077     -0.010768     -0.019741
      2.07583     10.73385     12.51617        -0.017474      0.028578     -0.048627
      2.10112     14.57388     12.53736        -0.328653      0.044678      0.044459
      2.10235      7.00337     12.55444        -0.055314     -0.053971     -0.064118
      2.14690      2.96926     12.56372        -0.315098     -0.011764      0.033429
     10.45375     10.75515     13.74326        -0.042114     -0.051784     -0.179173
     10.40478      7.01114     13.78539        -0.062808      0.063334     -0.153448
     10.39314     14.55531     13.79633        -0.136946     -0.023569     -0.252686
     10.35227      2.96863     13.84041        -0.158135     -0.016617     -0.142838
      1.18097      1.13616     15.31702         0.277004      0.053186     -0.396953
      1.06416     12.75160     15.51449        -0.016459     -0.113486      0.006643
      1.03859      4.95314     15.49671        -0.052577     -0.000505      0.055458
      1.01265      8.86545     15.78579        -0.046769      0.003782     -0.102661
     10.17388     11.21492     17.45961        -0.034997      0.001687      0.036497
     10.18466      6.57688     17.49704        -0.087274     -0.021329      0.048820
     10.48051     15.36420     17.60162        -0.082426      0.110208     -0.017357
     10.80051      2.37143     17.77808         0.031944     -0.101047      0.025947
      6.30262      1.14107      9.58220        -0.070436     -0.001112     -0.054992
     11.93527      8.86261     12.11203        -0.228029      0.019888     -0.030420
     11.97886      1.10229     12.28939         0.078761     -0.056208      0.054497
     12.02945     12.68928     12.33317        -0.037543     -0.006587      0.024692
      6.30250     12.46642      9.01712        -0.165459      0.083867     -0.092629
      6.32290      5.18414      9.08730        -0.177768     -0.088126     -0.098794
     11.97211      4.95790     12.24991        -0.065817      0.043206      0.066718
      4.44444      8.87490     13.42960         0.004009      0.013154      0.372495
 -----------------------------------------------------------------------------------
    total drift:                                0.168587     -0.000538     -0.019022
```

For each point the relaxation's driver returned the following. Its force is the largest on a free atom, after the crystal's are taken off.

| Point | Energy (eV) | Work added back (eV) | Largest force (eV/Å) | Surface energy (J/m²) | Expected further fall (J/m²) | Electronic cycles |
| --- | --- | --- | --- | --- | --- | --- |
| 1 | −969.4103 | 0.0211 | 0.393 | 0.3234 | 0.0045 | 29 |

At the lowest point, γ = (E_slab + W − N e_crystal)/2A = (−969.4103 + (0.0211) − 64 × (−15.26424))/(2 × 186.32) = 0.02019 eV/Å², or 0.323 J/m². PET-MAD gave 0.292. The largest force on a held atom is 0.92 eV/Å. No step was taken in DFT, so this is its energy at PET-MAD's geometry, and a step is expected to gain 0.0045 J/m².

The crystal has a gap of 0.76 eV, but this slab has none. Its sides differ, so charge may pass between them, which PET-MAD can't test. So this γ is rough and has no error bar.

Once relaxed it has Li, Se and Cl outermost on top and Se below. The atom that moved most is Li 4, by 2.88 Å. The atoms are numbered in the order of VASP's output. In the table x and y lie in the face and z is the height above the slab's middle, all in Å. The move is from the atom's place in the crystal, and a positive outward move is away from the middle. Neighbours are counted out to the bonds' cutoffs.

| Atom | x | y | z | Move | Outward | Neighbours in the crystal, as cut and relaxed |
| --- | --- | --- | --- | --- | --- | --- |
| Li 1 | 8.178 | 10.452 | 2.853 | 1.720 | −0.119 | 3, 3, 4 |
| Li 2 | 8.250 | 7.375 | 2.792 | 1.753 | −0.228 | 3, 3, 4 |
| Li 3 | 5.180 | 8.878 | 3.571 | 1.475 | −0.485 | 6, 4, 3 |
| Li 4 | −2.531 | 8.901 | 5.062 | 2.881 | −0.241 | 5, 3, 3 |
| Cl 5 | 7.101 | 8.935 | 1.246 | held |  | 3, 3, 3 |
| Cl 6 | 4.294 | 10.664 | 2.379 | 0.158 | +0.085 | 3, 3, 2 |
| Cl 7 | 4.343 | 7.078 | 2.377 | 0.094 | +0.032 | 3, 3, 2 |
| Cl 8 | 7.277 | 8.902 | 4.579 | 1.229 | −0.088 | 3, 3, 4 |
| Ge 9 | 9.388 | 6.998 | −3.281 | 0.087 | +0.065 | 4, 4, 4 |
| Ge 10 | 9.375 | 10.716 | −3.248 | 0.077 | +0.060 | 4, 4, 4 |
| Ge 11 | 9.324 | 3.055 | −3.140 | 0.041 | −0.005 | 4, 4, 4 |
| Ge 12 | 9.292 | 14.561 | −3.104 | 0.041 | −0.006 | 4, 4, 4 |
| Ge 13 | 3.248 | 10.706 | −2.700 | 0.037 | +0.035 | 4, 4, 4 |
| Ge 14 | 3.359 | 14.545 | −2.557 | 0.139 | −0.065 | 4, 4, 4 |
| Ge 15 | 3.281 | 6.969 | −2.654 | 0.044 | +0.039 | 4, 4, 4 |
| Ge 16 | 3.403 | 3.091 | −2.512 | 0.149 | −0.073 | 4, 4, 4 |
| Ge 17 | 11.656 | 10.830 | 2.644 | 0.204 | +0.124 | 4, 4, 4 |
| Ge 18 | 11.647 | 6.901 | 2.658 | 0.198 | +0.130 | 4, 4, 4 |
| Ge 19 | 11.756 | 14.706 | 2.567 | 0.139 | +0.034 | 4, 4, 4 |
| Ge 20 | 11.776 | 2.965 | 2.568 | 0.094 | +0.029 | 4, 4, 4 |
| Se 21 | 8.290 | 6.925 | −5.284 | 0.165 | −0.018 | 4, 2, 2 |
| Se 22 | 8.343 | 10.744 | −5.287 | 0.134 | −0.008 | 4, 2, 2 |
| Se 23 | 8.000 | 2.932 | −5.091 | 0.227 | −0.073 | 3, 3, 3 |
| Se 24 | 8.017 | 14.737 | −5.084 | 0.214 | −0.073 | 3, 3, 3 |
| Se 25 | 3.014 | 12.686 | −4.149 | 0.206 | +0.071 | 3, 3, 3 |
| Se 26 | 3.312 | 1.155 | −4.068 | 0.498 | −0.008 | 3, 3, 3 |
| Se 27 | 3.027 | 4.972 | −4.076 | 0.241 | +0.078 | 3, 3, 3 |
| Se 28 | 2.600 | 8.820 | −4.064 | 0.127 | +0.109 | 2, 2, 2 |
| Se 29 | 11.713 | 6.928 | −3.189 | 0.034 | +0.027 | 3, 3, 3 |
| Se 30 | 11.641 | 2.934 | −3.158 | 0.042 | +0.039 | 3, 3, 3 |
| Se 31 | 11.702 | 10.876 | −3.067 | 0.027 | +0.022 | 3, 3, 3 |
| Se 32 | 11.621 | 14.560 | −3.027 | 0.034 | +0.032 | 3, 3, 3 |
| Se 33 | 5.583 | 14.433 | −1.838 | 0.503 | −0.454 | 3, 3, 3 |
| Se 34 | 5.633 | 3.201 | −1.800 | 0.519 | −0.486 | 3, 3, 3 |
| Se 35 | 5.485 | 10.674 | −2.049 | held |  | 3, 3, 3 |
| Se 36 | 5.519 | 6.979 | −1.996 | held |  | 3, 3, 3 |
| Se 37 | 8.432 | 12.631 | −1.922 | held |  | 4, 4, 4 |
| Se 38 | 8.597 | 5.016 | −1.896 | held |  | 4, 4, 4 |
| Se 39 | 8.850 | 8.839 | −1.780 | held |  | 3, 3, 3 |
| Se 40 | 8.624 | 1.139 | −1.739 | held |  | 4, 4, 4 |
| Se 41 | 2.076 | 10.734 | −0.606 | held |  | 4, 4, 4 |
| Se 42 | 2.101 | 14.574 | −0.585 | held |  | 3, 3, 3 |
| Se 43 | 2.102 | 7.003 | −0.568 | held |  | 4, 4, 4 |
| Se 44 | 2.147 | 2.969 | −0.558 | held |  | 3, 3, 3 |
| Se 45 | 10.454 | 10.755 | 0.621 | held |  | 3, 3, 4 |
| Se 46 | 10.405 | 7.011 | 0.663 | held |  | 3, 3, 4 |
| Se 47 | 10.393 | 14.555 | 0.674 | held |  | 3, 3, 3 |
| Se 48 | 10.352 | 2.969 | 0.718 | held |  | 3, 3, 3 |
| Se 49 | 1.181 | 1.136 | 2.195 | held |  | 3, 3, 3 |
| Se 50 | 1.064 | 12.752 | 2.392 | 0.217 | +0.160 | 3, 3, 3 |
| Se 51 | 1.039 | 4.953 | 2.375 | 0.195 | +0.140 | 3, 3, 3 |
| Se 52 | 1.013 | 8.865 | 2.664 | 0.393 | +0.341 | 6, 6, 3 |
| Se 53 | 10.174 | 11.215 | 4.337 | 0.739 | −0.140 | 3, 2, 3 |
| Se 54 | 10.185 | 6.577 | 4.375 | 0.620 | −0.123 | 3, 2, 3 |
| Se 55 | 10.481 | 15.364 | 4.479 | 0.805 | −0.068 | 3, 1, 1 |
| Se 56 | 10.801 | 2.371 | 4.656 | 0.715 | +0.091 | 3, 1, 1 |
| Y 57 | 6.303 | 1.141 | −3.540 | 0.959 | −0.923 | 8, 6, 6 |
| Y 58 | 11.935 | 8.863 | −1.010 | held |  | 8, 8, 8 |
| Y 59 | 11.979 | 1.102 | −0.833 | held |  | 8, 8, 8 |
| Y 60 | 12.029 | 12.689 | −0.789 | held |  | 8, 8, 8 |
| La 61 | 6.303 | 12.466 | −4.105 | 0.333 | −0.299 | 8, 6, 6 |
| La 62 | 6.323 | 5.184 | −4.035 | 0.389 | −0.354 | 8, 6, 6 |
| La 63 | 11.972 | 4.958 | −0.872 | held |  | 8, 8, 8 |
| La 64 | 4.444 | 8.875 | 0.307 | held |  | 8, 8, 7 |

These are the cut slab's bonds that have an atom within 2 Å of the outermost ones, with the same pairs of atoms after relaxing.

| Bond | Count | Mean and range as cut (Å) | Relaxed (Å) |
| --- | --- | --- | --- |
| Li–Cl | 5 | 2.429 (2.26 to 2.65) | 2.400 (2.32 to 2.54) |
| Ge–Se | 16 | 2.374 (2.29 to 2.48) | 2.395 (2.28 to 2.49) |
| La–Se | 12 | 3.173 (3.04 to 3.49) | 3.038 (2.83 to 3.30) |
| Li–Se | 4 | 2.911 (2.72 to 3.11) | 3.383 (2.49 to 4.28) |
| Y–Se | 6 | 3.116 (2.91 to 3.75) | 2.893 (2.77 to 3.04) |

Over the orderings F1-1 and F1-4, which stand for 99% of the weight at 300 K, the lowest face in DFT averages roughly 0.32 J/m². No spread is given, since the mean includes a slab with no error bar. The weighted mean is (0.845 × 0.324 + 0.148 × 0.323)/0.993 = 0.324 J/m².

### Result

Of the 3 faces calculated in r²SCAN+rVV10, the lowest is (100) at 0.32 ± 0.04 J/m², with Se and Cl outermost on top and Se below. Its cut breaks 7 La–Se bonds and 1 Ge–Se bond in each surface cell. Making two such faces takes at most 2γ = 0.65 J/m², or 40 meV/Å². Next come (010) at roughly 0.35 and (001) at 0.38 ± 0.03 J/m². PET-MAD gives 0.33, 0.32 and 0.39 for these. The error bars cover further relaxation, the thickness and the mesh. They don't cover the functional's own error. In PET-MAD the 11 faces run from 0.32 to 0.45 J/m².

By PET-MAD's energies the equilibrium crystal has the most area on (010) (24% of its area), (001) (19%) and (100) (18%), with a mean of 0.37 J/m².

### Limits

The faces are clean, in vacuum and at 0 K, and have the crystal's own composition. A rearrangement that one shake missed, a reconstruction in a larger cell, another termination or adsorbed molecules could lower them. The relaxation of (100) ended with forces of up to 0.60 eV/Å. Its next step was expected to gain 0.007 J/m², and later ones could gain more. The relaxation of (010) ended with forces of up to 0.37 eV/Å. Its next step was expected to gain 0.003 J/m², and later ones could gain more. (010) has one DFT point, at PET-MAD's geometry. The two sides of (100) differ, so its energy is their mean. The two sides of (010) differ, so its energy is their mean. The two sides of (001) differ, so its energy is their mean. In PET-MAD an atom moves over 2 Å on (101) and (1 1 −1), which may be a reaction. DFT didn't check that, and the ranking depends on it. The (010) slab has lost the crystal's gap, so its γ is rough.

## Band edges against the vacuum of LiLaYGe₃Se₉Cl, polymorph F1

### Set-up

The slabs are cut from F1-1, the ordering of polymorph F1 that stands for the most weight at 300 K, 84%. The slabs are those of the surface energies, with the same indices.

A crystal's levels have no zero of their own, so a slab ties them to the vacuum. A thin slab's own levels are moved by its faces and by confinement, so the crystal's edges are carried into it instead, by the potential at the cores of the atoms in its middle. The ionisation energy runs from the valence top to the vacuum, and the electron affinity from the conduction bottom. Both depend on the face, through its dipole.

### The crystal

In r²SCAN+rVV10 on a 2×2×2 mesh, VASP printed the potential at each atom's core, and the levels at the k-points of the two edges:

```
 average (electrostatic) potential at core
       1 -44.4518       2 -44.2523       3 -44.4325       4 -44.4313       5-151.4692
       6-152.1616       7-152.0342       8-152.0416       9 -38.9921      10 -38.9953
      11 -38.9225      12 -38.9210      13 -38.9829      14 -38.9189      15 -38.9718
      16 -38.9708      17 -38.9612      18 -38.9613      19 -38.9238      20 -38.9833
      21 -61.3493      22 -61.1747      23 -61.3332      24 -61.3425      25 -61.4318
      26 -61.3482      27 -60.9269      28 -60.9249      29 -60.5431      30 -60.4641
      31 -60.4535      32 -60.4434      33 -60.5650      34 -60.5642      35 -60.5822
      36 -60.6037      37 -60.3570      38 -60.3578      39 -61.3493      40 -61.3317
      41 -61.2899      42 -61.3437      43 -61.4295      44 -61.3624      45 -60.6893
      46 -60.6899      47 -60.4651      48 -60.5448      49 -60.5063      50 -60.5064
      51 -60.6411      52 -60.6412      53 -60.6040      54 -60.5823      55 -60.5360
      56 -60.5366      57 -43.5530      58 -43.4953      59 -43.5511      60 -43.5165
      61-136.8267      62-137.2462      63-136.8251      64-136.6441

 k-point     3 :       0.0000    0.5000    0.0000
  band No.  band energies     occupation 
    254       0.6872      2.00000
    255       0.7899      2.00000
    256       0.9862      2.00000
    257       2.0966      0.00000
    258       2.2304      0.00000
    259       2.3789      0.00000

 k-point     1 :       0.0000    0.0000    0.0000
  band No.  band energies     occupation 
    254       0.7268      2.00000
    255       0.8222      2.00000
    256       0.9769      2.00000
    257       1.7098      0.00000
    258       2.3434      0.00000
    259       2.3974      0.00000
```

The highest filled level is 0.986 eV and the lowest empty one 1.710, on the crystal's own zero. The band structure of this state, which has more k-points and is given with its DFT results, found its top 0.000 eV above the mesh's, so at 0.986 eV, and a gap of 0.724.

### The (100) face

The slab has 64 atoms in 1 repeat of the crystal, and as cut is 10.7 Å thick. No thicker one was run in DFT.

This is VASP's electrostatic energy of an electron, averaged over planes, on the slab's own zero. Each pair is a height above the slab's middle in Å and the energy in eV.

```
−12.65 2.418; −12.15 2.418; −11.65 2.418; −11.15 2.418; −10.65 2.418; −10.15 2.418; −9.65 2.418; −9.15 2.418; −8.65 2.418; −8.15 2.417; −7.65 2.413; −7.15 2.396; −6.65 2.325; −6.15 2.021; −5.65 1.426; −5.15 0.828; −4.65 −0.989; −4.15 −3.715; −3.65 −6.795; −3.15 −7.060; −2.65 −7.725; −2.15 −7.064; −1.65 −6.897; −1.15 −7.487; −0.65 −6.222; −0.15 −4.982; 0.35 −3.355; 0.85 −2.631; 1.35 −1.701; 1.85 −2.660; 2.35 −1.953; 2.85 −1.766; 3.35 −3.254; 3.85 −2.716; 4.35 −2.084; 4.85 −1.583; 5.35 −0.113; 5.85 1.919; 6.35 2.895; 6.85 3.099; 7.35 3.142; 7.85 3.151; 8.35 3.153; 8.85 3.153; 9.35 3.153; 9.85 3.153; 10.35 3.153; 10.85 3.153; 11.35 3.153; 11.85 3.153; 12.35 3.153; 12.85 3.154
```

The vacuum level, read 1.5 Å from the cell's edge, is 2.418 eV below the slab and 3.153 above it. It changes by 0.000 eV over the next 0.7 Å inward.

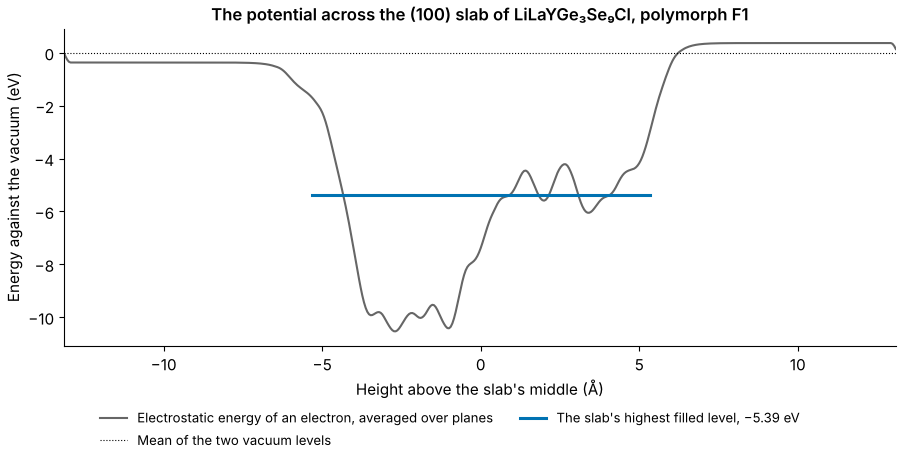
The potential across the (100) slab in r²SCAN+rVV10, with the slab's own highest filled level. The step at the cell's edge is the dipole correction.

VASP printed the potential at each atom's core, and the levels at the k-points of the slab's highest filled one and its lowest empty one:

```
 average (electrostatic) potential at core
       1 -48.5559       2 -48.3058       3 -48.3086       4 -48.2868       5-155.9213
       6-155.8942       7-155.4198       8-155.8469       9 -43.2592      10 -42.9634
      11 -43.2404      12 -43.0503      13 -43.2591      14 -43.0870      15 -43.2836
      16 -42.9455      17 -42.4542      18 -41.9055      19 -42.8095      20 -42.4237
      21 -63.2385      22 -64.8724      23 -64.6254      24 -64.7481      25 -64.4010
      26 -65.5027      27 -65.7516      28 -65.2946      29 -65.4773      30 -64.8126
      31 -64.5391      32 -64.6417      33 -64.7835      34 -64.9498      35 -64.7879
      36 -65.0115      37 -64.5275      38 -65.5011      39 -65.5812      40 -65.6809
      41 -65.4140      42 -64.9284      43 -65.0010      44 -64.8837      45 -64.5938
      46 -64.7509      47 -64.5014      48 -64.2790      49 -64.0422      50 -64.8497
      51 -64.1743      52 -64.9691      53 -64.3042      54 -65.4706      55 -63.9567
      56 -64.8609      57 -47.6834      58 -47.4889      59 -47.5059      60 -47.5896
      61-141.5693      62-140.7097      63-140.6916      64-140.6513

 k-point     2 :       0.5000    0.0000    0.0000
  band No.  band energies     occupation 
    254      -3.1573      2.00000
    255      -3.0734      2.00000
    256      -2.6012      2.00000
    257      -2.0399      0.00000
    258      -1.9310      0.00000
    259      -1.4791      0.00000
```

The potential at each atom's core, in eV, is compared with that at the same site of the crystal. The atoms marked as inner give the shift between the two zeros, and the others show how far the face's influence reaches.

| Atom | Height (Å) | In the slab | In the crystal | Shift | Inner |
| --- | --- | --- | --- | --- | --- |
| Se 21 | −5.40 | −63.239 | −60.464 | −2.774 |  |
| Se 22 | −4.13 | −64.872 | −60.537 | −4.336 |  |
| Se 23 | −4.09 | −64.625 | −60.536 | −4.089 |  |
| Se 25 | −4.09 | −64.401 | −60.358 | −4.043 |  |
| Se 24 | −4.07 | −64.748 | −60.357 | −4.391 |  |
| La 63 | −3.64 | −140.692 | −136.644 | −4.047 |  |
| La 62 | −3.61 | −140.710 | −136.827 | −3.883 |  |
| La 61 | −3.38 | −141.569 | −136.825 | −4.744 |  |
| Se 26 | −3.01 | −65.503 | −61.333 | −4.170 |  |
| Se 27 | −3.00 | −65.752 | −61.344 | −4.408 |  |
| Se 28 | −2.97 | −65.295 | −61.343 | −3.952 |  |
| Li 1 | −2.67 | −48.556 | −44.432 | −4.123 |  |
| Se 29 | −2.65 | −65.477 | −61.290 | −4.187 |  |
| Se 30 | −2.47 | −64.813 | −60.604 | −4.209 |  |
| Se 31 | −2.45 | −64.539 | −60.604 | −3.935 |  |
| Se 33 | −2.39 | −64.784 | −60.582 | −4.201 |  |
| Se 32 | −2.37 | −64.642 | −60.582 | −4.059 |  |
| Ge 9 | −2.12 | −43.259 | −38.961 | −4.298 | yes |
| Ge 10 | −2.12 | −42.963 | −38.961 | −4.002 | yes |
| Ge 11 | −2.10 | −43.240 | −38.921 | −4.319 | yes |
| Ge 12 | −2.10 | −43.050 | −38.922 | −4.128 | yes |
| Ge 13 | −1.54 | −43.259 | −38.983 | −4.276 | yes |
| Ge 14 | −1.54 | −43.087 | −38.983 | −4.104 | yes |
| Ge 15 | −1.45 | −43.284 | −38.924 | −4.360 | yes |
| Ge 16 | −1.45 | −42.946 | −38.919 | −4.027 | yes |
| Se 34 | −1.40 | −64.950 | −60.506 | −4.443 | yes |
| Se 35 | −1.40 | −64.788 | −60.506 | −4.282 | yes |
| Se 36 | −1.27 | −65.011 | −60.453 | −4.558 | yes |
| Se 37 | −1.27 | −64.528 | −60.443 | −4.084 | yes |
| Se 38 | −0.68 | −65.501 | −61.362 | −4.139 | yes |
| Se 39 | −0.66 | −65.581 | −61.348 | −4.233 | yes |
| Se 40 | −0.64 | −65.681 | −61.349 | −4.332 | yes |
| Se 41 | −0.64 | −65.414 | −61.349 | −4.065 | yes |
| Y 57 | −0.31 | −47.683 | −43.551 | −4.132 | yes |
| Y 58 | −0.31 | −47.489 | −43.553 | −3.936 | yes |
| Y 59 | −0.30 | −47.506 | −43.517 | −3.989 | yes |
| Y 60 | −0.26 | −47.590 | −43.495 | −4.094 | yes |
| Se 42 | 0.40 | −64.928 | −60.641 | −4.287 | yes |
| Se 43 | 0.40 | −65.001 | −60.641 | −4.360 | yes |
| Se 44 | 0.51 | −64.884 | −60.565 | −4.319 | yes |
| Se 45 | 0.52 | −64.594 | −60.564 | −4.030 | yes |
| Li 2 | 0.73 | −48.306 | −44.252 | −4.053 | yes |
| Se 46 | 1.50 | −64.751 | −60.927 | −3.824 | yes |
| Se 47 | 1.50 | −64.501 | −60.925 | −3.577 | yes |
| Se 48 | 1.52 | −64.279 | −60.690 | −3.589 | yes |
| Se 49 | 1.52 | −64.042 | −60.689 | −3.353 | yes |
| Cl 5 | 2.03 | −155.921 | −152.034 | −3.887 | yes |
| Cl 6 | 2.04 | −155.894 | −152.042 | −3.853 | yes |
| Cl 7 | 2.35 | −155.420 | −151.469 | −3.951 |  |
| Ge 18 | 2.92 | −41.906 | −38.971 | −2.935 |  |
| La 64 | 3.07 | −140.651 | −137.246 | −3.405 |  |
| Ge 19 | 3.54 | −42.809 | −38.995 | −3.814 |  |
| Li 3 | 3.56 | −48.309 | −44.431 | −3.877 |  |
| Li 4 | 3.58 | −48.287 | −44.452 | −3.835 |  |
| Se 50 | 3.58 | −64.850 | −61.175 | −3.675 |  |
| Ge 20 | 3.69 | −42.424 | −38.992 | −3.432 |  |
| Ge 17 | 3.74 | −42.454 | −38.972 | −3.482 |  |
| Se 52 | 3.76 | −64.969 | −61.432 | −3.537 |  |
| Se 53 | 3.98 | −64.304 | −61.429 | −2.875 |  |
| Se 56 | 4.62 | −64.861 | −60.465 | −4.396 |  |
| Se 51 | 4.83 | −64.174 | −61.332 | −2.843 |  |
| Cl 8 | 4.99 | −155.847 | −152.162 | −3.685 |  |
| Se 54 | 5.18 | −65.471 | −60.545 | −4.926 |  |
| Se 55 | 5.27 | −63.957 | −60.543 | −3.414 |  |

The 31 inner atoms' mean shift is −4.095 eV, with a scatter of 0.200 about a slope that, if it went on, would drop 0.69 eV from the middle to a side.

No band edges are taken from this face, since its two sides differ, and its middle holds a field of about 0.1 V/Å, in a slab 11 Å thick. Its own highest filled level lies 5.02 and 5.75 eV under the vacuum below and above.

### The (010) face

The slab has 64 atoms in 1 repeat of the crystal, and as cut is 10.6 Å thick. No thicker one was run in DFT.

This is VASP's electrostatic energy of an electron, averaged over planes, on the slab's own zero. Each pair is a height above the slab's middle in Å and the energy in eV.

```
−12.63 2.473; −12.13 2.473; −11.63 2.473; −11.13 2.474; −10.63 2.475; −10.13 2.476; −9.63 2.477; −9.13 2.479; −8.63 2.482; −8.13 2.483; −7.63 2.479; −7.13 2.448; −6.63 2.295; −6.13 1.605; −5.63 −0.524; −5.13 −1.944; −4.63 −4.779; −4.13 −7.290; −3.63 −8.106; −3.13 −6.530; −2.63 −7.196; −2.13 −7.051; −1.63 −5.884; −1.13 −4.346; −0.63 −3.890; −0.13 −3.844; 0.37 −3.111; 0.87 −2.197; 1.37 −1.216; 1.87 −2.708; 2.37 −4.396; 2.87 −2.438; 3.37 0.210; 3.87 0.102; 4.37 −1.096; 4.87 −0.932; 5.37 1.744; 5.87 2.616; 6.37 2.808; 6.87 2.848; 7.37 2.856; 7.87 2.857; 8.37 2.857; 8.87 2.857; 9.37 2.857; 9.87 2.858; 10.37 2.858; 10.87 2.858; 11.37 2.858; 11.87 2.859; 12.37 2.859; 12.87 2.859
```

The vacuum level, read 1.5 Å from the cell's edge, is 2.473 eV below the slab and 2.859 above it. It changes by 0.001 eV over the next 0.7 Å inward.

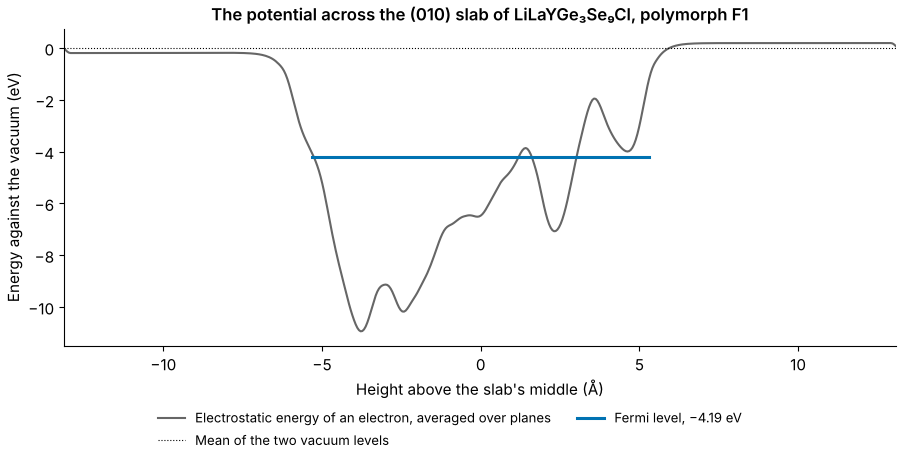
The potential across the (010) slab in r²SCAN+rVV10, with its Fermi level. The step at the cell's edge is the dipole correction.

```
 E-fermi :  -1.5254     XC(G=0):  -3.6214     alpha+bet : -3.0959
```

The slab's Fermi level is −1.525 eV, so its work function is 4.00 and 4.38 eV below and above. The crystal has a gap and this slab has none, so the face's own states hold the Fermi level, and it gives no band edges.

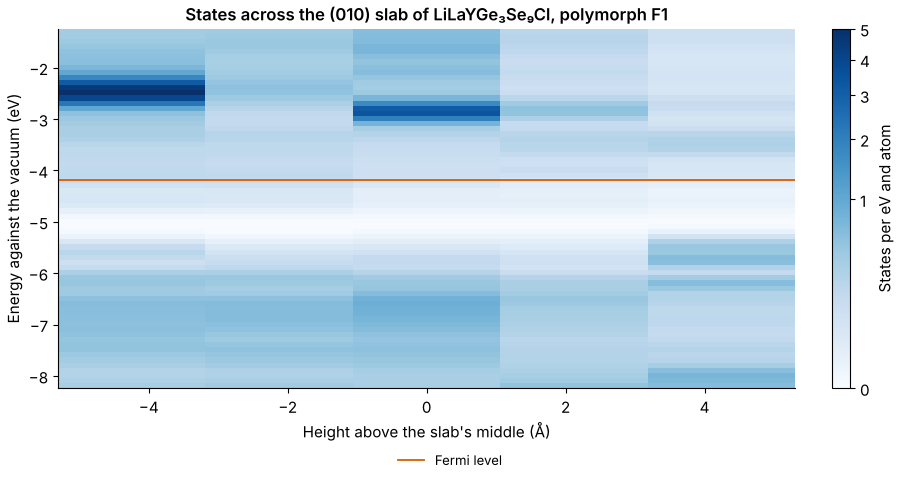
The density of states in slices across the (010) slab in r²SCAN+rVV10, counting only what lies within the atoms' spheres, with each atom shared between its two nearest slices. It comes from a 2×2×1 mesh with each level broadened by a Gaussian of 0.1 eV, so edges are blurred and a wide band can show false dips. The colour scale is stretched at its low end, so that faint states show.

### The (001) face

The slab has 64 atoms in 1 repeat of the crystal, and as cut is 15.4 Å thick. No thicker one was run in DFT.

This is VASP's electrostatic energy of an electron, averaged over planes, on the slab's own zero. Each pair is a height above the slab's middle in Å and the energy in eV.

```
−15.04 3.437; −14.54 3.437; −14.04 3.437; −13.54 3.437; −13.04 3.437; −12.54 3.437; −12.04 3.437; −11.54 3.436; −11.04 3.434; −10.54 3.427; −10.04 3.394; −9.54 3.241; −9.04 2.551; −8.54 0.331; −8.04 −1.647; −7.54 −1.564; −7.04 −0.333; −6.54 −0.824; −6.04 −3.327; −5.54 −3.120; −5.04 −0.924; −4.54 −1.962; −4.04 −5.095; −3.54 −4.770; −3.04 −1.303; −2.54 −0.876; −2.04 −3.399; −1.54 −3.004; −1.04 −0.322; −0.54 −2.780; −0.04 −5.192; 0.46 −4.820; 0.96 −0.600; 1.46 −1.494; 1.96 −3.763; 2.46 −4.163; 2.96 −2.770; 3.46 −5.870; 3.96 −7.323; 4.46 −5.255; 4.96 −3.166; 5.46 −5.571; 5.96 −5.487; 6.46 −2.143; 6.96 0.831; 7.46 0.505; 7.96 0.688; 8.46 1.626; 8.96 2.821; 9.46 3.137; 9.96 3.209; 10.46 3.225; 10.96 3.229; 11.46 3.231; 11.96 3.231; 12.46 3.231; 12.96 3.231; 13.46 3.231; 13.96 3.232; 14.46 3.232; 14.96 3.232
```

The vacuum level, read 1.5 Å from the cell's edge, is 3.437 eV below the slab and 3.231 above it. It changes by 0.000 eV over the next 0.7 Å inward.

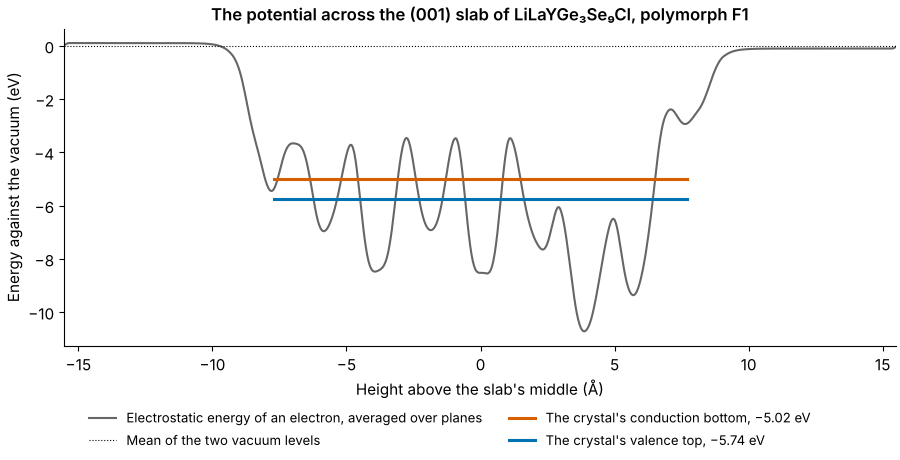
The potential across the (001) slab in r²SCAN+rVV10, with the crystal's band edges placed on it. The step at the cell's edge is the dipole correction.

VASP printed the potential at each atom's core, and the levels at the k-points of the slab's highest filled one and its lowest empty one:

```
 average (electrostatic) potential at core
       1 -47.9823       2 -47.7282       3 -48.2120       4 -47.8489       5-155.4451
       6-154.8808       7-155.5114       8-155.5531       9 -42.3820      10 -42.3970
      11 -42.3717      12 -42.4110      13 -41.9433      14 -42.2240      15 -42.3334
      16 -42.3746      17 -42.1426      18 -42.0142      19 -42.2873      20 -42.4013
      21 -64.1569      22 -64.1343      23 -64.1441      24 -64.1866      25 -64.9109
      26 -63.4662      27 -64.9120      28 -64.0117      29 -64.0315      30 -63.7162
      31 -63.9001      32 -64.0827      33 -64.0218      34 -64.8002      35 -64.7805
      36 -64.4662      37 -64.0487      38 -64.0516      39 -64.1014      40 -63.7937
      41 -63.9343      42 -64.0064      43 -64.7127      44 -64.6832      45 -64.5552
      46 -63.9495      47 -64.0668      48 -64.6666      49 -63.7201      50 -63.7761
      51 -63.6731      52 -63.9142      53 -63.4840      54 -64.5195      55 -63.9034
      56 -63.9465      57 -47.2233      58 -46.9687      59 -47.1415      60 -47.0174
      61-140.4818      62-140.1849      63-140.3375      64-140.5360

 k-point     2 :       0.5000    0.0000    0.0000
  band No.  band energies     occupation 
    254      -2.7278      2.00000
    255      -2.7075      2.00000
    256      -2.6057      2.00000
    257      -0.9367      0.00000
    258      -0.8356      0.00000
    259      -0.7376      0.00000

 k-point     1 :       0.0000    0.0000    0.0000
  band No.  band energies     occupation 
    254      -2.7223      2.00000
    255      -2.6640      2.00000
    256      -2.6445      2.00000
    257      -0.9978      0.00000
    258      -0.8480      0.00000
    259      -0.7778      0.00000
```

The potential at each atom's core, in eV, is compared with that at the same site of the crystal. The atoms marked as inner give the shift between the two zeros, and the others show how far the face's influence reaches.

| Atom | Height (Å) | In the slab | In the crystal | Shift | Inner |
| --- | --- | --- | --- | --- | --- |
| Se 22 | −8.26 | −64.134 | −60.443 | −3.691 |  |
| Se 23 | −8.08 | −64.144 | −60.582 | −3.562 |  |
| Se 21 | −7.98 | −64.157 | −60.358 | −3.799 |  |
| Se 24 | −7.53 | −64.187 | −60.564 | −3.622 |  |
| Ge 10 | −7.29 | −42.397 | −38.922 | −3.474 |  |
| Ge 9 | −7.27 | −42.382 | −38.919 | −3.463 |  |
| La 61 | −5.91 | −140.482 | −136.827 | −3.655 |  |
| Se 26 | −5.75 | −63.466 | −61.429 | −2.037 |  |
| Se 27 | −5.66 | −64.912 | −61.349 | −3.563 |  |
| Y 57 | −5.64 | −47.223 | −43.553 | −3.670 |  |
| Se 25 | −5.60 | −64.911 | −61.343 | −3.568 |  |
| Se 29 | −4.03 | −64.031 | −60.506 | −3.525 |  |
| Se 31 | −3.90 | −63.900 | −60.689 | −3.211 |  |
| Se 28 | −3.89 | −64.012 | −60.536 | −3.476 |  |
| Ge 13 | −3.87 | −41.943 | −38.971 | −2.973 |  |
| Se 30 | −3.85 | −63.716 | −60.464 | −3.252 |  |
| Se 32 | −3.73 | −64.083 | −60.604 | −3.479 |  |
| Ge 12 | −3.72 | −42.411 | −38.983 | −3.428 |  |
| Ge 11 | −3.70 | −42.372 | −38.961 | −3.410 |  |
| Se 33 | −3.68 | −64.022 | −60.641 | −3.381 |  |
| La 62 | −1.85 | −140.185 | −136.644 | −3.541 | yes |
| Se 34 | −1.85 | −64.800 | −61.362 | −3.438 | yes |
| Se 35 | −1.85 | −64.781 | −61.333 | −3.447 | yes |
| Y 58 | −1.85 | −46.969 | −43.517 | −3.452 | yes |
| Se 36 | −1.85 | −64.466 | −61.332 | −3.135 | yes |
| Se 37 | 0.05 | −64.049 | −60.641 | −3.407 | yes |
| Se 38 | 0.06 | −64.052 | −60.604 | −3.448 | yes |
| Ge 14 | 0.07 | −42.224 | −38.972 | −3.252 | yes |
| Ge 15 | 0.08 | −42.333 | −38.983 | −3.350 | yes |
| Ge 16 | 0.08 | −42.375 | −38.961 | −3.413 | yes |
| Se 39 | 0.08 | −64.101 | −60.690 | −3.411 | yes |
| Se 40 | 0.12 | −63.794 | −60.465 | −3.329 | yes |
| Se 41 | 0.12 | −63.934 | −60.506 | −3.428 | yes |
| Se 42 | 0.14 | −64.006 | −60.537 | −3.470 | yes |
| Se 43 | 1.96 | −64.713 | −61.349 | −3.363 | yes |
| Y 59 | 1.96 | −47.142 | −43.551 | −3.590 | yes |
| Se 44 | 2.02 | −64.683 | −61.432 | −3.251 | yes |
| Se 45 | 2.03 | −64.555 | −61.344 | −3.212 | yes |
| La 63 | 2.18 | −140.338 | −136.825 | −3.512 | yes |
| Cl 5 | 2.77 | −155.445 | −152.042 | −3.404 |  |
| Li 1 | 3.41 | −47.982 | −44.452 | −3.531 |  |
| Se 47 | 3.68 | −64.067 | −60.582 | −3.485 |  |
| Li 2 | 3.68 | −47.728 | −44.252 | −3.476 |  |
| Cl 6 | 3.76 | −154.881 | −151.469 | −3.412 |  |
| Se 49 | 3.82 | −63.720 | −60.453 | −3.267 |  |
| Se 46 | 3.83 | −63.950 | −60.565 | −3.385 |  |
| Ge 17 | 3.90 | −42.143 | −38.921 | −3.222 |  |
| Ge 19 | 3.93 | −42.287 | −38.995 | −3.292 |  |
| Ge 18 | 3.99 | −42.014 | −38.924 | −3.090 |  |
| Se 50 | 4.11 | −63.776 | −60.545 | −3.231 |  |
| Se 48 | 4.18 | −64.667 | −60.927 | −3.740 |  |
| Se 51 | 4.34 | −63.673 | −60.357 | −3.316 |  |
| La 64 | 5.28 | −140.536 | −137.246 | −3.290 |  |
| Y 60 | 5.66 | −47.017 | −43.495 | −3.522 |  |
| Cl 7 | 5.68 | −155.511 | −152.162 | −3.350 |  |
| Li 3 | 5.70 | −48.212 | −44.432 | −3.780 |  |
| Se 52 | 5.81 | −63.914 | −61.348 | −2.566 |  |
| Se 54 | 5.86 | −64.519 | −61.175 | −3.345 |  |
| Se 53 | 5.87 | −63.484 | −61.290 | −2.194 |  |
| Li 4 | 5.88 | −47.849 | −44.431 | −3.418 |  |
| Cl 8 | 6.12 | −155.553 | −152.034 | −3.519 |  |
| Ge 20 | 7.05 | −42.401 | −38.992 | −3.409 |  |
| Se 55 | 7.79 | −63.903 | −60.543 | −3.360 |  |
| Se 56 | 8.07 | −63.947 | −60.925 | −3.022 |  |

The 19 inner atoms' mean shift is −3.392 eV, with a scatter of 0.113 about a slope that, if it went on, would drop 0.03 eV from the middle to a side.

So the crystal's valence top lies at 0.986 + (−3.392) = −2.406 eV on the slab's zero. The ionisation energy is 3.334 − (−2.406) = 5.740 eV, as the mean of 5.84 below and 5.64 above. The electron affinity is that less the gap, 5.740 − 0.724 = 5.016 eV.

To test the mesh, the slab's starting geometry is run on 2×2×1 and on 3×3×1. The cores' potentials and the planar averages, on each in turn:

```
 average (electrostatic) potential at core
       1 -47.9800       2 -47.7476       3 -48.1815       4 -47.7925       5-155.3862
       6-154.8833       7-155.5230       8-155.4723       9 -42.3982      10 -42.4074
      11 -42.3541      12 -42.4195      13 -41.9336      14 -42.2123      15 -42.3202
      16 -42.3538      17 -42.1434      18 -42.0082      19 -42.3135      20 -42.4154
      21 -64.1498      22 -64.1373      23 -64.1614      24 -64.1998      25 -64.9476
      26 -63.4745      27 -64.9227      28 -64.0126      29 -64.0624      30 -63.7192
      31 -63.9155      32 -64.0757      33 -64.0309      34 -64.7807      35 -64.7668
      36 -64.4373      37 -64.0415      38 -64.0341      39 -64.0871      40 -63.7913
      41 -63.9228      42 -63.9975      43 -64.6867      44 -64.6865      45 -64.5441
      46 -63.9515      47 -64.0893      48 -64.6342      49 -63.7297      50 -63.8362
      51 -63.7063      52 -63.9008      53 -63.4694      54 -64.5573      55 -63.9174
      56 -63.9614      57 -47.2536      58 -46.9652      59 -47.1008      60 -47.0085
      61-140.5083      62-140.1795      63-140.3475      64-140.5372

−14.04 3.424; −12.54 3.425; −11.04 3.423; −9.54 3.235; −8.04 −1.562; −6.54 −0.794; −5.04 −1.099; −3.54 −4.790; −2.04 −3.395; −0.54 −2.768; 0.96 −0.588; 2.46 −4.204; 3.96 −7.256; 5.46 −5.614; 6.96 0.905; 8.46 1.648; 9.96 3.223; 11.46 3.240; 12.96 3.238; 14.46 3.237

 average (electrostatic) potential at core
       1 -47.9789       2 -47.7467       3 -48.1777       4 -47.7896       5-155.3855
       6-154.8816       7-155.5220       8-155.4719       9 -42.3925      10 -42.4021
      11 -42.3509      12 -42.4163      13 -41.9304      14 -42.2080      15 -42.3168
      16 -42.3503      17 -42.1389      18 -42.0049      19 -42.3099      20 -42.4119
      21 -64.1450      22 -64.1321      23 -64.1561      24 -64.1947      25 -64.9432
      26 -63.4712      27 -64.9185      28 -64.0096      29 -64.0596      30 -63.7165
      31 -63.9124      32 -64.0728      33 -64.0279      34 -64.7778      35 -64.7638
      36 -64.4347      37 -64.0391      38 -64.0316      39 -64.0847      40 -63.7896
      41 -63.9209      42 -63.9951      43 -64.6834      44 -64.6837      45 -64.5411
      46 -63.9483      47 -64.0857      48 -64.6303      49 -63.7262      50 -63.8332
      51 -63.7028      52 -63.8969      53 -63.4664      54 -64.5534      55 -63.9153
      56 -63.9593      57 -47.2513      58 -46.9632      59 -47.0987      60 -47.0058
      61-140.5049      62-140.1775      63-140.3454      64-140.5353

−14.04 3.452; −12.54 3.449; −11.04 3.442; −9.54 3.246; −8.04 −1.556; −6.54 −0.791; −5.04 −1.096; −3.54 −4.788; −2.04 −3.393; −0.54 −2.765; 0.96 −0.585; 2.46 −4.201; 3.96 −7.253; 5.46 −5.610; 6.96 0.910; 8.46 1.646; 9.96 3.206; 11.46 3.209; 12.96 3.201; 14.46 3.199
```

The vacuum level less the inner cores' mean is 3.330 − (−67.013) = 70.343 eV on the first, and 3.325 − (−67.011) = 70.336 on the second.

At each point of the relaxation the driver returned the mean vacuum level and the held cores' mean potential, in eV.

| Point | Vacuum | Cores | Difference |
| --- | --- | --- | --- |
| 1 | 3.331 | −67.013 | 70.344 |
| 2 | 3.334 | −67.026 | 70.360 |

For both energies the error in eV is 0.113 for the inner cores' scatter, 0.031 for the field inside, 0.016 for the last step of the relaxation and 0.007 for the mesh, which combine as √(0.113² + 0.031² + 0.016² + 0.007²) = 0.118. The slab's highest filled level lies 0.20 eV below the crystal's valence top. Within the atoms' spheres it is 91% Se p, with 49% on the 28% of the atoms that lie within 2.5 Å of the outermost. The slab's lowest empty level lies 0.68 eV above the crystal's conduction bottom. Within the atoms' spheres it is 42% Se p, 22% Ge s and 14% Ge p, with 29% on the 28% of the atoms that lie within 2.5 Å of the outermost.

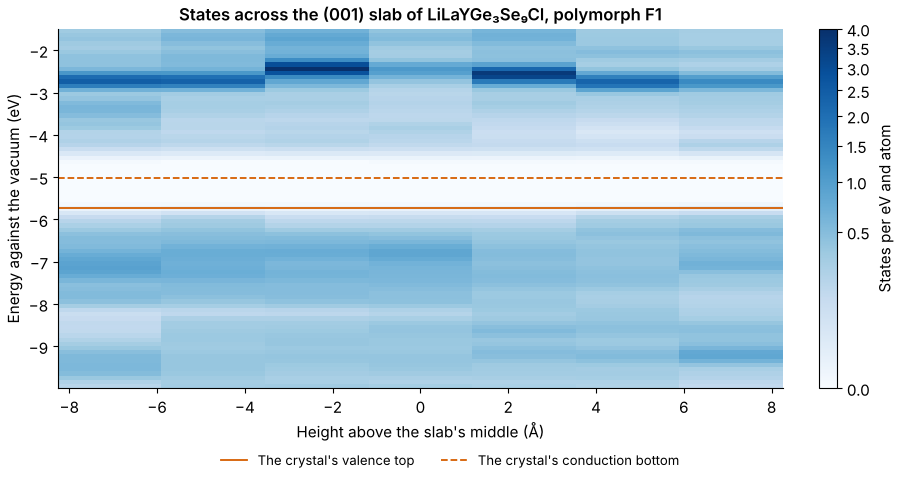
The density of states in slices across the (001) slab in r²SCAN+rVV10, counting only what lies within the atoms' spheres, with each atom shared between its two nearest slices. It comes from a 2×2×1 mesh with each level broadened by a Gaussian of 0.1 eV, so edges are blurred and a wide band can show false dips. The colour scale is stretched at its low end, so that faint states show.

These are the states per eV and atom near the edges, by slices of height in Å. Energies are in eV from the crystal's valence top.

| Energy | −8.3 to −5.9 | −5.9 to −3.5 | −3.5 to −1.2 | −1.2 to 1.2 | 1.2 to 3.5 | 3.5 to 5.9 | 5.9 to 8.3 |
| --- | --- | --- | --- | --- | --- | --- | --- |
| −2.40 | 0.154 | 0.176 | 0.195 | 0.240 | 0.348 | 0.357 | 0.245 |
| −2.20 | 0.456 | 0.390 | 0.440 | 0.447 | 0.380 | 0.282 | 0.201 |
| −2.00 | 0.529 | 0.506 | 0.507 | 0.462 | 0.355 | 0.291 | 0.220 |
| −1.80 | 0.474 | 0.528 | 0.504 | 0.532 | 0.458 | 0.425 | 0.336 |
| −1.60 | 0.739 | 0.690 | 0.619 | 0.580 | 0.521 | 0.466 | 0.377 |
| −1.40 | 0.928 | 0.685 | 0.588 | 0.610 | 0.480 | 0.433 | 0.632 |
| −1.20 | 0.826 | 0.701 | 0.643 | 0.753 | 0.488 | 0.404 | 0.583 |
| −1.00 | 0.635 | 0.725 | 0.748 | 0.854 | 0.502 | 0.424 | 0.518 |
| −0.80 | 0.502 | 0.553 | 0.560 | 0.582 | 0.396 | 0.370 | 0.423 |
| −0.60 | 0.463 | 0.484 | 0.449 | 0.418 | 0.355 | 0.458 | 0.545 |
| −0.40 | 0.256 | 0.341 | 0.214 | 0.219 | 0.210 | 0.333 | 0.371 |
| −0.20 | 0.124 | 0.204 | 0.110 | 0.117 | 0.114 | 0.218 | 0.278 |
| 0.00 | 0.005 | 0.009 | 0.006 | 0.007 | 0.007 | 0.014 | 0.020 |
| 0.20 | 0.000 | 0.000 | 0.000 | 0.000 | 0.000 | 0.000 | 0.000 |
| 0.40 | 0.000 | 0.000 | 0.000 | 0.000 | 0.000 | 0.000 | 0.000 |
| 0.60 | 0.000 | 0.000 | 0.000 | 0.000 | 0.000 | 0.000 | 0.000 |
| 0.80 | 0.000 | 0.000 | 0.000 | 0.000 | 0.000 | 0.000 | 0.000 |
| 1.00 | 0.000 | 0.000 | 0.000 | 0.000 | 0.000 | 0.000 | 0.000 |
| 1.20 | 0.005 | 0.004 | 0.004 | 0.004 | 0.004 | 0.003 | 0.006 |
| 1.40 | 0.108 | 0.084 | 0.101 | 0.091 | 0.084 | 0.075 | 0.161 |
| 1.60 | 0.235 | 0.202 | 0.229 | 0.179 | 0.127 | 0.093 | 0.193 |
| 1.80 | 0.217 | 0.155 | 0.185 | 0.230 | 0.098 | 0.037 | 0.081 |
| 2.00 | 0.393 | 0.185 | 0.198 | 0.231 | 0.142 | 0.091 | 0.157 |
| 2.20 | 0.498 | 0.228 | 0.195 | 0.168 | 0.197 | 0.173 | 0.213 |
| 2.40 | 0.595 | 0.292 | 0.275 | 0.193 | 0.292 | 0.229 | 0.266 |
| 2.60 | 0.409 | 0.273 | 0.269 | 0.195 | 0.285 | 0.265 | 0.312 |
| 2.80 | 0.667 | 0.644 | 0.349 | 0.200 | 0.370 | 0.876 | 0.565 |
| 3.00 | 2.459 | 2.335 | 0.814 | 0.407 | 1.742 | 2.289 | 1.381 |
| 3.20 | 1.135 | 1.123 | 2.831 | 0.958 | 3.615 | 0.802 | 0.530 |

### The alignment

| Face | Ionisation energy, r²SCAN+rVV10 (eV) | Electron affinity (eV) |
| --- | --- | --- |
| (001) | 5.74 | 5.02 |

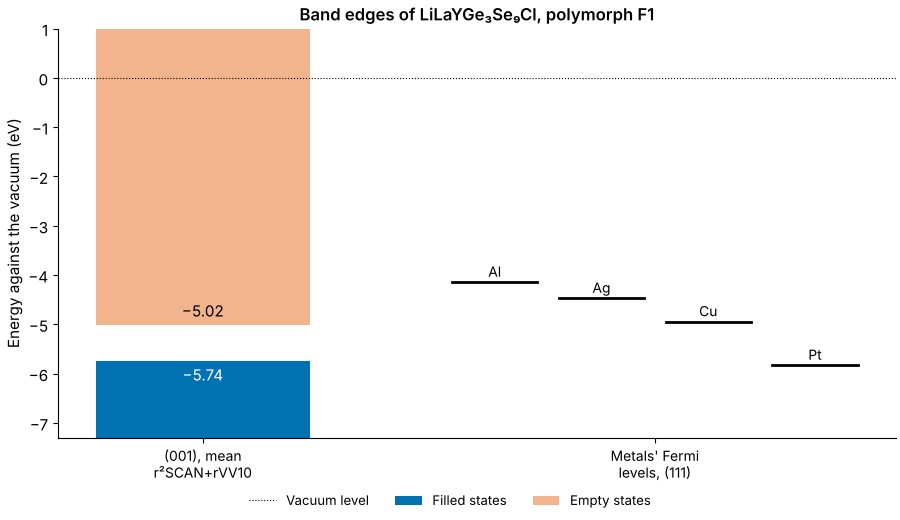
The band edges against the vacuum, face by face, beside the Fermi levels of metals as calculated in r²SCAN+rVV10. A mean is that of a slab's two unlike sides.

In r²SCAN+rVV10 the (001) slab has no state as much as 0.15 eV inside the crystal's gap, on its k-mesh.

By the Schottky–Mott rule a metal of work function Φ has a barrier of Φ less the affinity for electrons, and of the ionisation energy less Φ for holes. A negative barrier means that carriers spill in. Real interfaces have states of their own, which draw the barriers toward a common value. The metals' work functions come from (111) slabs, calculated in r²SCAN+rVV10 by the same method. For each, the Fermi level and the planar average were:

```
Al, 9 layers, 20×20×1 mesh

 E-fermi :   4.0038     XC(G=0):  -7.6679     alpha+bet : -9.9940

−14.64 8.146; −13.14 8.146; −11.64 8.032; −10.14 3.371; −8.64 −3.695; −7.14 −11.490; −5.64 3.044; −4.14 −6.661; −2.64 −9.401; −1.14 3.188; 0.36 −9.142; 1.86 −6.858; 3.36 3.047; 4.86 −11.383; 6.36 −4.547; 7.86 2.814; 9.36 −13.411; 10.86 7.278; 12.36 8.130; 13.86 8.147; 15.36 8.145
```

So Al has 8.146 − (4.004) = 4.14 eV.

```
Ag, 9 layers, 20×20×1 mesh

 E-fermi :   3.0705     XC(G=0):  -8.9833     alpha+bet : -6.3007

−15.12 7.538; −13.62 7.537; −12.12 7.489; −10.62 5.384; −9.12 −10.134; −7.62 −4.396; −6.12 2.654; −4.62 −13.264; −3.12 0.235; −1.62 −0.237; −0.12 −13.071; 1.38 2.918; 2.88 −5.026; 4.38 −9.917; 5.88 3.656; 7.38 −9.875; 8.88 −4.741; 10.38 3.585; 11.88 7.450; 13.38 7.536; 14.88 7.538
```

So Ag has 7.538 − (3.070) = 4.47 eV.

```
Cu, 10 layers, 22×22×1 mesh

 E-fermi :   1.7365     XC(G=0):  -9.4817     alpha+bet : -7.3724

−14.81 6.679; −13.31 6.674; −11.81 6.627; −10.31 4.255; −8.81 −5.879; −7.31 −8.695; −5.81 −1.137; −4.31 0.255; −2.81 −7.567; −1.31 −7.301; 0.19 0.661; 1.69 −1.623; 3.19 −9.003; 4.69 −5.147; 6.19 1.355; 7.69 −3.765; 9.19 −9.046; 10.69 5.743; 12.19 6.656; 13.69 6.675; 15.19 6.680
```

So Cu has 6.679 − (1.736) = 4.94 eV.

```
Pt, 9 layers, 20×20×1 mesh

 E-fermi :   4.3449     XC(G=0): -10.1580     alpha+bet : -9.2344

−14.69 10.172; −13.19 10.170; −11.69 10.127; −10.19 6.765; −8.69 −10.223; −7.19 −10.721; −5.69 3.965; −4.19 −12.144; −2.69 −10.215; −1.19 3.995; 0.31 −12.902; 1.81 −9.117; 3.31 3.831; 4.81 −13.684; 6.31 −8.427; 7.81 4.113; 9.31 −14.334; 10.81 9.616; 12.31 10.164; 13.81 10.171; 15.31 10.172
```

So Pt has 10.172 − (4.345) = 5.83 eV.

The barriers are those on (001), as the mean of its two sides, in r²SCAN+rVV10, whose ionisation energy is 5.74 eV and affinity 5.02 eV.

| Metal | Φ on (111) (eV) | Barrier for electrons (eV) | Barrier for holes (eV) |
| --- | --- | --- | --- |
| Al | 4.14 | −0.87 | 1.60 |
| Ag | 4.47 | −0.55 | 1.27 |
| Cu | 4.94 | −0.07 | 0.80 |
| Pt | 5.83 | 0.81 | −0.09 |

### Other orderings of this polymorph

#### F1-4

It stands for 15% of the weight at 300 K. For its crystal VASP printed:

```
 average (electrostatic) potential at core
       1 -44.4108       2 -44.2830       3 -44.4543       4 -44.4259       5-151.4471
       6-152.1534       7-152.0212       8-152.0151       9 -38.9823      10 -38.9976
      11 -38.8978      12 -38.9077      13 -38.9892      14 -38.9155      15 -38.9812
      16 -38.9704      17 -38.9536      18 -38.9412      19 -38.9160      20 -38.9830
      21 -61.3298      22 -61.1698      23 -61.3314      24 -61.3607      25 -61.4347
      26 -61.3261      27 -60.9247      28 -60.8851      29 -60.5317      30 -60.4983
      31 -60.4496      32 -60.4578      33 -60.5529      34 -60.5253      35 -60.5423
      36 -60.5535      37 -60.3367      38 -60.3300      39 -61.3007      40 -61.3593
      41 -61.2816      42 -61.3427      43 -61.4145      44 -61.3422      45 -60.6279
      46 -60.6884      47 -60.4965      48 -60.5394      49 -60.5639      50 -60.5502
      51 -60.5912      52 -60.6201      53 -60.5913      54 -60.5717      55 -60.5661
      56 -60.5797      57 -43.4795      58 -43.4534      59 -43.4880      60 -43.5327
      61-136.8223      62-136.7288      63-137.2140      64-136.7906

 k-point     3 :       0.0000    0.5000    0.0000
  band No.  band energies     occupation 
    254       0.7335      2.00000
    255       0.7434      2.00000
    256       0.9453      2.00000
    257       2.0947      0.00000
    258       2.2088      0.00000
    259       2.3791      0.00000

 k-point     1 :       0.0000    0.0000    0.0000
  band No.  band energies     occupation 
    254       0.7281      2.00000
    255       0.7887      2.00000
    256       0.9326      2.00000
    257       1.7032      0.00000
    258       2.3275      0.00000
    259       2.4051      0.00000
```

With the k-points of its band structure as well, its valence top is 0.945 eV, and its gap is 0.758 eV.

##### The (010) face of F1-4

The slab has 64 atoms in 1 repeat of the crystal, and as cut is 10.6 Å thick. No thicker one was run in DFT.

This is VASP's electrostatic energy of an electron, averaged over planes, on the slab's own zero. Each pair is a height above the slab's middle in Å and the energy in eV.

```
−12.62 2.539; −12.12 2.540; −11.62 2.540; −11.12 2.540; −10.62 2.540; −10.12 2.540; −9.62 2.540; −9.12 2.540; −8.62 2.539; −8.12 2.538; −7.62 2.532; −7.12 2.504; −6.62 2.375; −6.12 1.794; −5.62 −0.181; −5.12 −1.621; −4.62 −4.124; −4.12 −6.297; −3.62 −7.951; −3.12 −6.702; −2.62 −6.766; −2.12 −7.143; −1.62 −6.550; −1.12 −5.864; −0.62 −4.941; −0.12 −3.957; 0.38 −3.120; 0.88 −2.147; 1.38 −0.824; 1.88 −2.245; 2.38 −4.727; 2.88 −3.044; 3.38 −0.214; 3.88 0.016; 4.38 −1.192; 4.88 −0.518; 5.38 1.844; 5.88 2.627; 6.38 2.799; 6.88 2.836; 7.38 2.844; 7.88 2.845; 8.38 2.845; 8.88 2.845; 9.38 2.845; 9.88 2.845; 10.38 2.845; 10.88 2.845; 11.38 2.845; 11.88 2.845; 12.38 2.845
```

The vacuum level, read 1.5 Å from the cell's edge, is 2.540 eV below the slab and 2.845 above it. It changes by 0.000 eV over the next 0.7 Å inward.

```
 E-fermi :  -1.5853     XC(G=0):  -3.6345     alpha+bet : -3.1112
```

The slab's Fermi level is −1.585 eV, so its work function is 4.12 and 4.43 eV below and above. The crystal has a gap and this slab has none, so the face's own states hold the Fermi level, and it gives no band edges.

### Result

On (001), the lowest of the faces that give band edges in DFT, the ionisation energy is 5.74 ± 0.12 eV and the electron affinity 5.02 ± 0.12 eV in r²SCAN+rVV10, with a gap of 0.72 eV. These are the means of its two unlike sides. The error in eV is 0.113 for the inner cores' scatter, 0.031 for the field inside, 0.016 for the last step of the relaxation and 0.007 for the mesh, which combine as √(0.113² + 0.031² + 0.016² + 0.007²) = 0.118, and leaves out the functional's own.

By the Schottky–Mott rule, which ignores the interface's own states, the barrier for electrons from Al is none, and that for holes from Pt is none. Water's redox levels weren't simulated, so nothing is claimed about splitting it.

### Limits

The faces are clean and in vacuum. Water, adsorbates or another termination add dipoles, which would move these levels. Spin–orbit coupling is left out, and would move an edge that lies on a heavy element. (100) gives no band edges, since its two sides differ, and its middle holds a field of about 0.1 V/Å, in a slab 11 Å thick. (010) gives no band edges, since its slab has no gap, so the face's own states set the potential inside it. There is no hybrid correction, since its run on the slab didn't finish, so the gap is probably too narrow and the ionisation energy too small. No other ordering gave band edges, so these are for F1-1 alone.

## Adsorption of small molecules on LiLaYGe₃Se₉Cl, polymorph F1

### Set-up

The slabs are cut from F1-1, the ordering of polymorph F1 that stands for the most weight at 300 K, 84%. Its indices are those of the surface energies.

The adsorption energy is E = E_both − E_slab − E_molecule, which is negative where the molecule binds. It bears on how the crystal takes to air, and on its use as a sensor or a catalyst.

The face is (010), on its best cut. It is the upper side of the (010) slab, whose other side differs and isn't searched. It is in a slab of 64 atoms whose surface cell is 12.17 by 15.35 Å at 90.0°, with one molecule in it. The sites are searched in PET-MAD, an open machine-learned potential trained on r²SCAN, with the D3 dispersion correction added. In each try the molecule is turned at random, lowered at a random place until it touches, and relaxed together with 20 of the slab's atoms. Those over 4 Å under the top are held. Water is also started split, as OH and H. A molecule counts as split if its own bonds have changed. After each try the molecule is taken away and the face relaxed again. If that lies over 0.05 eV under the clean face, the molecule has also set off a change of the face, and E_slab is the changed face's energy. A try doesn't count if it gains over 6 eV, if it only swaps an H with the slab, or if the molecule or a piece of it ends over 4.5 Å from the slab.

### The search

PET-MAD returned −325.0821 eV for the clean slab, and the following for the molecules alone.

| Molecule | Energy (eV) | Bonds (Å) |
| --- | --- | --- |
| H₂O | −15.3019 | O–H 0.96, O–H 0.96 |
| CO₂ | −24.7570 | C–O 1.16, C–O 1.16 |
| CO | −16.0395 | O–C 1.13 |
| NH₃ | −20.7768 | N–H 1.01, N–H 1.01, N–H 1.01 |

#### H₂O

The contacts are the shortest distance from each of the molecule's elements to the slab, and name the molecule's atom first. The height is its mean above the face's outermost atom.

| Started | Ended | Energy (eV) | E_slab (eV) | Adsorption energy (eV) | Its bonds (Å) | Closest contacts (Å) | Height (Å) | Face's largest move (Å) | Counts |
| --- | --- | --- | --- | --- | --- | --- | --- | --- | --- |
| whole | whole | −341.4574 | −325.0821 | −1.073 | O–H 0.96, O–H 0.97 | O–Li 1.87, H–Cl 2.26 | −3.28 | 0.83 | yes |
| split | whole | −341.4522 | −325.0821 | −1.068 | O–H 0.96, O–H 0.97 | O–Li 1.87, H–Cl 2.24 | −3.29 | 0.83 | yes |
| whole | whole | −341.4517 | −325.0821 | −1.068 | O–H 0.96, O–H 0.97 | O–Li 1.87, H–Cl 2.25 | −3.35 | 0.88 | yes |
| whole | whole | −341.4475 | −325.0821 | −1.063 | O–H 0.96, O–H 0.97 | O–Li 1.87, H–Cl 2.26 | −3.16 | 0.83 | yes |
| whole | whole | −341.3013 | −325.0821 | −0.917 | O–H 0.96, O–H 0.97 | O–Li 1.92, H–Li 2.43 | −2.78 | 0.40 | yes |
| whole | whole | −341.0945 | −325.0821 | −0.710 | O–H 0.96, O–H 0.96 | O–Li 1.96, H–Li 2.38 | 1.56 | 0.22 | yes |
| split | split | −340.9760 | −325.0821 | −0.592 | O–H 0.99 | H–Se 1.48, O–Ge 1.80 | −1.46 | 2.07 | yes |
| whole | whole | −340.6434 | −325.0821 | −0.259 | O–H 0.96, O–H 0.96 | H–Cl 2.56, O–Se 3.47 | −2.99 | 0.12 | yes |
| split | whole | −340.6167 | −325.0821 | −0.233 | O–H 0.96, O–H 0.97 | H–Cl 2.37, O–Se 3.30 | −0.27 | 0.25 | yes |
| whole | whole | −340.6002 | −325.0821 | −0.216 | O–H 0.96, O–H 0.96 | H–Se 2.74, O–Ge 3.51 | 0.48 | 0.20 | yes |
| whole | whole | −340.5992 | −325.0821 | −0.215 | O–H 0.96, O–H 0.96 | H–Se 2.66, O–Se 3.60 | 1.84 | 0.30 | yes |
| whole | whole | −340.5927 | −325.0821 | −0.209 | O–H 0.96, O–H 0.96 | H–Se 2.65, O–Se 3.60 | 1.98 | 0.30 | yes |
| whole | whole | −340.5656 | −325.0821 | −0.182 | O–H 0.96, O–H 0.96 | H–Se 2.69, O–Se 3.55 | 1.69 | 0.23 | yes |
| whole | whole | −340.5359 | −325.0821 | −0.152 | O–H 0.96, O–H 0.97 | H–Se 3.05, O–Se 3.70 | −2.84 | 0.09 | yes, though still falling |
| whole | whole | −340.5036 | −325.0821 | −0.120 | O–H 0.96, O–H 0.96 | H–Cl 2.86, O–Se 3.64 | −0.60 | 0.17 | yes |
| whole | whole | −340.5023 | −325.0821 | −0.118 | O–H 0.96, O–H 0.96 | H–Se 2.77, O–Se 3.67 | 0.75 | 0.24 | yes |
| split | whole | −340.4864 | −325.0821 | −0.102 | O–H 0.96, O–H 0.96 | H–Se 3.00, O–Se 3.66 | −0.02 | 0.09 | yes, though still falling |
| split | split | −340.4666 | −325.0821 | −0.083 | O–H 0.97 | H–Se 1.48, O–Ge 1.76 | −1.13 | 2.35 | yes |
| split | split | −340.4656 | −325.0821 | −0.082 | O–H 0.98 | H–Se 1.52, O–Ge 1.79 | −1.41 | 2.11 | yes |
| whole | whole | −340.4656 | −325.0821 | −0.081 | O–H 0.96, O–H 0.96 | H–Se 2.66, O–Se 3.58 | 2.12 | 0.41 | yes |
| split | split | −339.8492 | −325.0821 | 0.535 | O–H 0.96 | H–Se 1.46, O–Ge 1.77 | −1.14 | 1.49 | yes |
| split | split | −338.1596 | −325.0821 | 2.224 | O–H 0.99 | H–Ge 1.52, O–Ge 1.89 | −1.65 | 1.60 | yes |
| split | split | −337.7356 | −325.0821 | 2.648 | O–H 0.97 | H–Se 1.47, O–Se 2.04 | −2.04 | 0.37 | yes |
| split | split | −337.6778 | −325.0821 | 2.706 | O–H 0.97 | H–Se 1.47, O–Se 1.97 | −2.54 | 0.83 | yes |
| split | split | −336.9676 | −325.0821 | 3.416 | O–H 0.96 | O–Ge 1.82, H–Li 2.04 | 0.17 | 1.81 | yes, though still falling |
| split | split | −335.8717 | −325.0821 | 4.512 | O–H 1.16 | H–Se 1.87, O–Li 1.94 | −3.41 | 1.25 | yes, though still falling |
| split | split | −335.4640 | −325.0821 | 4.920 | O–H 0.97 | O–Li 1.73, H–Li 2.47 | −3.06 | 0.99 | yes, though still falling |
| split | split | −333.8978 | −325.0821 | 6.486 | O–H 0.97 | H–Se 3.29, O–Se 4.23 | −3.06 | 0.07 | yes, though still falling |

#### CO₂

| Started | Ended | Energy (eV) | E_slab (eV) | Adsorption energy (eV) | Its bonds (Å) | Closest contacts (Å) | Height (Å) | Face's largest move (Å) | Counts |
| --- | --- | --- | --- | --- | --- | --- | --- | --- | --- |
| whole | whole | −350.6181 | −325.0821 | −0.779 | C–O 1.15, C–O 1.16 | O–Li 1.97, C–Li 3.11 | −2.97 | 0.30 | yes |
| whole | whole | −350.6164 | −325.0821 | −0.777 | C–O 1.15, C–O 1.16 | O–Li 1.96, C–Li 3.10 | −3.09 | 0.35 | yes |
| whole | whole | −350.6104 | −325.0821 | −0.771 | C–O 1.15, C–O 1.16 | O–Li 1.98, C–Li 3.14 | −3.17 | 0.36 | yes |
| whole | whole | −350.3423 | −325.0821 | −0.503 | C–O 1.15, C–O 1.17 | O–Li 2.04, C–Li 2.87 | 2.06 | 0.19 | yes |
| whole | whole | −350.3394 | −325.0821 | −0.500 | C–O 1.15, C–O 1.17 | O–Li 2.05, C–Li 2.85 | 1.86 | 0.36 | yes |
| whole | whole | −350.1934 | −325.0821 | −0.354 | C–O 1.16, C–O 1.16 | O–Se 3.39, C–Se 3.92 | −2.09 | 0.29 | yes |
| whole | whole | −350.1776 | −325.0821 | −0.338 | C–O 1.16, C–O 1.16 | O–Se 3.49, C–Cl 3.57 | −0.47 | 0.19 | yes |
| whole | whole | −350.1460 | −325.0821 | −0.307 | C–O 1.16, C–O 1.16 | C–Se 3.58, O–Ge 3.64 | 0.75 | 0.12 | yes |
| whole | whole | −350.1275 | −325.0821 | −0.288 | C–O 1.16, C–O 1.16 | O–Se 3.70, C–Se 3.85 | −0.45 | 0.20 | yes |
| whole | whole | −350.1223 | −325.0821 | −0.283 | C–O 1.16, C–O 1.16 | O–Se 3.64, C–Se 3.69 | 2.71 | 0.17 | yes |
| whole | whole | −350.1028 | −325.0821 | −0.264 | C–O 1.16, C–O 1.16 | O–Se 3.72, C–Se 3.85 | 2.75 | 0.17 | yes |
| whole | whole | −350.1024 | −325.0821 | −0.263 | C–O 1.16, C–O 1.16 | O–Se 3.59, C–Se 3.99 | 0.59 | 0.22 | yes |
| whole | whole | −350.0811 | −325.0821 | −0.242 | C–O 1.16, C–O 1.16 | C–Se 3.42, O–Se 3.47 | 2.26 | 0.34 | yes |
| whole | whole | −350.0787 | −325.0821 | −0.240 | C–O 1.16, C–O 1.16 | C–Se 3.50, O–Se 3.65 | 1.97 | 0.50 | yes |

#### CO

| Started | Ended | Energy (eV) | E_slab (eV) | Adsorption energy (eV) | Its bonds (Å) | Closest contacts (Å) | Height (Å) | Face's largest move (Å) | Counts |
| --- | --- | --- | --- | --- | --- | --- | --- | --- | --- |
| whole | whole | −341.6369 | −325.0821 | −0.515 | O–C 1.12 | C–Li 2.24, O–Li 3.35 | −3.22 | 0.33 | yes |
| whole | whole | −341.5426 | −325.0821 | −0.421 | O–C 1.13 | O–Li 2.08, C–Li 3.19 | −3.02 | 0.26 | yes |
| whole | whole | −341.5347 | −325.0821 | −0.413 | O–C 1.13 | O–Li 2.07, C–Li 3.18 | −3.15 | 0.28 | yes |
| whole | whole | −341.4309 | −325.0821 | −0.309 | O–C 1.13 | O–Li 2.09, C–Li 3.15 | 0.43 | 0.32 | yes |
| whole | whole | −341.3076 | −325.0821 | −0.186 | O–C 1.13 | C–Cl 3.68, O–Cl 3.73 | −2.78 | 0.30 | yes |
| whole | whole | −341.2968 | −325.0821 | −0.175 | O–C 1.13 | C–Se 3.63, O–Cl 4.00 | −3.28 | 0.13 | yes |
| whole | whole | −341.2896 | −325.0821 | −0.168 | O–C 1.13 | C–Cl 3.69, O–Cl 3.69 | −1.64 | 0.29 | yes |
| whole | whole | −341.2797 | −325.0821 | −0.158 | O–C 1.13 | O–Li 2.83, C–Li 3.08 | 2.12 | 0.12 | yes |
| whole | whole | −341.2348 | −325.0821 | −0.113 | O–C 1.13 | C–Se 3.56, O–Se 3.83 | 2.65 | 0.06 | yes |
| whole | whole | −341.2248 | −325.0821 | −0.103 | O–C 1.13 | C–Se 3.84, O–Se 4.30 | 3.05 | 0.14 | yes |
| whole | whole | −341.2225 | −325.0821 | −0.101 | O–C 1.13 | O–Se 3.64, C–Cl 3.73 | −0.21 | 0.10 | yes |
| whole | whole | −341.2205 | −325.0821 | −0.099 | O–C 1.13 | C–Se 3.66, O–Se 3.90 | 0.96 | 0.21 | yes |
| whole | whole | −341.2113 | −325.0821 | −0.090 | O–C 1.13 | C–Se 3.78, O–Se 4.17 | 2.99 | 0.11 | yes |
| whole | whole | −341.2003 | −325.0821 | −0.079 | O–C 1.13 | C–Se 3.72, O–Se 3.87 | 2.44 | 0.29 | yes |

#### NH₃

| Started | Ended | Energy (eV) | E_slab (eV) | Adsorption energy (eV) | Its bonds (Å) | Closest contacts (Å) | Height (Å) | Face's largest move (Å) | Counts |
| --- | --- | --- | --- | --- | --- | --- | --- | --- | --- |
| whole | whole | −347.0089 | −325.0821 | −1.150 | N–H 1.01, N–H 1.01, N–H 1.02 | N–Li 2.00, H–Li 2.54 | −2.98 | 0.61 | yes |
| whole | whole | −347.0081 | −325.0821 | −1.149 | N–H 1.01, N–H 1.01, N–H 1.02 | N–Li 2.01, H–Li 2.55 | −3.10 | 0.49 | yes |
| whole | whole | −347.0028 | −325.0821 | −1.144 | N–H 1.01, N–H 1.02, N–H 1.02 | N–Li 2.01, H–Li 2.55 | −3.01 | 0.66 | yes |
| whole | whole | −347.0009 | −325.0821 | −1.142 | N–H 1.01, N–H 1.01, N–H 1.02 | N–Li 2.00, H–Li 2.55 | −2.90 | 0.58 | yes |
| whole | whole | −346.8144 | −325.0821 | −0.955 | N–H 1.01, N–H 1.01, N–H 1.02 | N–Li 2.02, H–Li 2.54 | 0.42 | 1.05 | yes |
| whole | whole | −346.6331 | −325.0821 | −0.774 | N–H 1.01, N–H 1.01, N–H 1.01 | N–Li 2.04, H–Li 2.43 | 1.79 | 0.34 | yes |
| whole | whole | −346.2786 | −325.0821 | −0.420 | N–H 1.01, N–H 1.02, N–H 1.02 | N–Ge 2.22, H–Ge 2.70 | −0.11 | 1.31 | yes |
| whole | whole | −346.0344 | −325.0821 | −0.175 | N–H 1.01, N–H 1.01, N–H 1.01 | H–Se 2.89, N–Se 3.78 | 2.17 | 0.31 | yes |
| whole | whole | −346.0219 | −325.0821 | −0.163 | N–H 1.01, N–H 1.01, N–H 1.01 | H–Se 2.90, N–Se 3.83 | 2.38 | 0.09 | yes |
| whole | whole | −346.0210 | −325.0821 | −0.162 | N–H 1.01, N–H 1.01, N–H 1.01 | H–Cl 3.07, N–Cl 3.70 | −2.03 | 0.11 | yes |
| whole | whole | −346.0159 | −325.0821 | −0.157 | N–H 1.01, N–H 1.01, N–H 1.01 | H–Se 2.82, N–Se 3.78 | 2.47 | 0.13 | yes |
| whole | whole | −346.0142 | −325.0821 | −0.155 | N–H 1.01, N–H 1.01, N–H 1.01 | H–Cl 3.10, N–Cl 3.97 | −2.24 | 0.14 | yes |
| whole | whole | −345.9958 | −325.0821 | −0.137 | N–H 1.01, N–H 1.01, N–H 1.01 | H–Cl 2.89, N–Se 3.60 | −0.47 | 0.28 | yes |
| whole | whole | −345.9914 | −325.0821 | −0.133 | N–H 1.01, N–H 1.01, N–H 1.01 | H–Se 3.27, N–Se 3.98 | 2.47 | 0.12 | yes |

For the most strongly bound try, NH₃, E = −347.0089 − (−325.0821) − (−20.7768) = −1.150 eV.

### The check in DFT

These lowest tries are run as they are in r²SCAN+rVV10, with a dipole correction, a 600 eV cutoff and a 2×2×1 mesh. Forces remain, since DFT relaxes nothing here and the held atoms never moved. For the clean slab VASP printed:

```
       N       E                     dE             d eps       ncg     rms          rms(c)
DAV:   1    -0.969430894311E+03   -0.96943E+03   -0.13290E+01  4005   0.171E+01    0.466E+00
DAV:   2    -0.969261855043E+03    0.16904E+00   -0.14724E+00  4920   0.861E+00    0.342E+00
DAV:   3    -0.969236538615E+03    0.25316E-01   -0.28015E-01  4350   0.224E+00    0.245E+00
DAV:   4    -0.969230304231E+03    0.62344E-02   -0.10010E-01  4995   0.139E+00    0.141E+00
DAV:   5    -0.969232106105E+03   -0.18019E-02   -0.31126E-02  4410   0.831E-01    0.526E-01
DAV:   6    -0.969232716626E+03   -0.61052E-03   -0.72560E-03  5025   0.502E-01    0.317E-01
DAV:   7    -0.969233384319E+03   -0.66769E-03   -0.13784E-03  4920   0.133E-01    0.113E-01
DAV:   8    -0.969234269228E+03   -0.88491E-03   -0.35117E-04  2790   0.976E-02    0.360E-02
DAV:   9    -0.969235015708E+03   -0.74648E-03   -0.23517E-04  2430   0.920E-02    0.146E-02
DAV:  10    -0.969235271266E+03   -0.25556E-03   -0.85346E-05  2070   0.788E-02    0.119E-02
DAV:  11    -0.969235952606E+03   -0.68134E-03   -0.38081E-04  2760   0.685E-02    0.852E-03
DAV:  12    -0.969236127552E+03   -0.17495E-03   -0.40589E-05  1980   0.668E-02    0.530E-03
DAV:  13    -0.969236243951E+03   -0.11640E-03   -0.40781E-05  1980   0.521E-02    0.333E-03
DAV:  14    -0.969236352749E+03   -0.10880E-03   -0.77596E-05  2100   0.674E-02    0.326E-03
DAV:  15    -0.969236381823E+03   -0.29073E-04   -0.42262E-05  1875   0.575E-02
   1 F= -.96923638E+03 E0= -.96923271E+03  d E =-.735199E-02

  FREE ENERGIE OF THE ION-ELECTRON SYSTEM (eV)
  ---------------------------------------------------
  free  energy   TOTEN  =      -969.23638182 eV

  energy  without entropy=     -969.22902983  energy(sigma->0) =     -969.23270583

 dipolmoment           0.000000      0.000000      0.401101 electrons x Angstroem
```

With NH₃:

```
       N       E                     dE             d eps       ncg     rms          rms(c)
DAV:   1    -0.990757823062E+03   -0.99076E+03   -0.13073E+01  4245   0.166E+01    0.466E+00
DAV:   2    -0.990578330460E+03    0.17949E+00   -0.13847E+00  5070   0.802E+00    0.340E+00
DAV:   3    -0.990556548099E+03    0.21782E-01   -0.26990E-01  4695   0.224E+00    0.246E+00
DAV:   4    -0.990551882235E+03    0.46659E-02   -0.81550E-02  5235   0.126E+00    0.137E+00
DAV:   5    -0.990553585778E+03   -0.17035E-02   -0.31340E-02  4635   0.782E-01    0.528E-01
DAV:   6    -0.990554122742E+03   -0.53696E-03   -0.70482E-03  5280   0.482E-01    0.355E-01
DAV:   7    -0.990554778563E+03   -0.65582E-03   -0.12151E-03  5085   0.119E-01    0.144E-01
DAV:   8    -0.990555555346E+03   -0.77678E-03   -0.13497E-04  2355   0.885E-02    0.646E-02
DAV:   9    -0.990556293532E+03   -0.73819E-03   -0.42485E-04  2865   0.945E-02    0.312E-02
DAV:  10    -0.990556497284E+03   -0.20375E-03   -0.50105E-05  2220   0.773E-02    0.204E-02
DAV:  11    -0.990557100370E+03   -0.60309E-03   -0.31289E-04  3045   0.663E-02    0.266E-02
DAV:  12    -0.990557307822E+03   -0.20745E-03   -0.31933E-05  2085   0.632E-02    0.157E-02
DAV:  13    -0.990557598757E+03   -0.29093E-03   -0.23367E-04  2850   0.498E-02    0.928E-03
DAV:  14    -0.990557619387E+03   -0.20631E-04   -0.21547E-05  1815   0.587E-02
   1 F= -.99055762E+03 E0= -.99055440E+03  d E =-.644850E-02

  FREE ENERGIE OF THE ION-ELECTRON SYSTEM (eV)
  ---------------------------------------------------
  free  energy   TOTEN  =      -990.55761939 eV

  energy  without entropy=     -990.55117089  energy(sigma->0) =     -990.55439514

 dipolmoment           0.000000      0.000000      0.465100 electrons x Angstroem

 POSITION                                       TOTAL-FORCE (eV/Angst)
 -----------------------------------------------------------------------------------
      7.66978     13.26160     16.22732        -0.027811      0.101987      0.049081
      7.96549     12.66319     14.75443         0.031876     -0.007584     -0.077175
      6.59931     12.23668     15.53874        -0.116633      0.016791     -0.024668
      8.51130     10.83173     16.45282        -0.039741      0.032886     -0.018079
      8.50800      7.53354     16.22383        -0.074640     -0.032995     -0.043632
      5.68850      8.96367     16.78360        -0.043498     -0.030948     -0.016746
      9.88840      8.97950     18.53128         0.021672     -0.000097      0.082358
      7.59026     12.42229     15.66585         0.020060     -0.112307      0.059164
      7.14337      8.80636     14.65167         0.018592      0.010457      0.048946
      4.46914     10.74154     15.81791         0.033192     -0.003916      0.022167
      4.42460      7.14394     15.96305         0.006148      0.024709      0.015432
      7.63172      9.10047     17.98853         0.042873      0.007911     -0.031501
      9.42881      6.96729     10.29157        -0.103998     -0.058117      0.190600
      9.42355     10.70939     10.29192        -0.075378     -0.020323      0.196918
      9.33830      3.10274     10.38211        -0.137080     -0.069117      0.150435
      9.32943     14.57311     10.38357        -0.118409      0.138799      0.139049
      3.25810     10.70340     10.83165        -0.060282      0.026179     -0.243639
      3.26296      6.97239     10.83432        -0.039926     -0.025499     -0.255886
      3.31732     14.54209     10.94757         0.002831      0.007097     -0.276897
      3.32456      3.13607     10.94779         0.021543     -0.007269     -0.274786
     11.84678     10.82806     16.08976         0.158762     -0.000186     -0.061210
     11.79288      6.88417     16.11864         0.167940     -0.010354     -0.055007
     11.89434      2.94573     15.99738         0.186752     -0.083558      0.034017
     11.92364     14.67583     15.97985         0.167058      0.060066     -0.028341
      8.39458      6.98111      8.25395         0.130112      0.074381     -0.076945
      8.39465     10.69777      8.25251         0.100394     -0.052874     -0.055244
      8.15315      3.07220      8.33645        -0.059310      0.017854     -0.117692
      8.14739     14.60593      8.33615        -0.062189     -0.035962     -0.107715
      3.01595     12.65339      9.36736         0.060655     -0.034397      0.044073
      3.02416      5.02716      9.36674         0.054503      0.024896      0.035185
      3.01663      1.16235      9.45050         0.174954     -0.000730      0.054590
      2.57705      8.83801      9.45833         0.146800     -0.014054      0.165720
     11.75478      6.79969     10.45644         0.066825     -0.000475     -0.021903
     11.74975     10.87448     10.45813         0.018665      0.001912     -0.030054
     11.66884      3.05986     10.52398         0.163124      0.041081      0.069490
     11.65964     14.61279     10.52655         0.166672     -0.033684      0.058709
      5.57069     14.46211     11.57370         0.112843     -0.024508      0.021094
      5.57755      3.21607     11.57330         0.108982      0.006146      0.024911
      5.49725     10.65545     11.49348        -0.073371     -0.451906      0.482331
      5.50165      7.02312     11.49745        -0.118866      0.488308      0.498274
      8.50326      5.04150     11.61459         0.200110      0.226873      0.053237
      8.49484     12.63469     11.61493         0.159640     -0.240489      0.037756
      8.47269      1.16166     11.62547         0.095719      0.029652      0.169162
      8.91126      8.83654     11.76774         0.061088      0.034380     -0.267200
      2.07259     10.73027     12.92412         0.028286      0.035801     -0.180263
      2.07618      6.94652     12.92649        -0.022571     -0.055778     -0.109265
      2.11285     14.58218     12.96342        -0.145277     -0.051145     -0.188720
      2.11975      3.09408     12.96361        -0.180995      0.063232     -0.136708
     10.50074     10.73892     14.14132         0.065280     -0.040362      0.021052
     10.50361      6.93355     14.14292        -0.011941      0.035215     -0.147263
     10.44028      3.07374     14.17202        -0.061379     -0.006814     -0.109281
     10.43288     14.59986     14.17216        -0.109817      0.037100     -0.019932
      1.11283      4.93040     15.83740        -0.027597      0.076761     -0.065648
      1.18269     12.74904     15.69102        -0.058762     -0.079027      0.012052
      1.28538      1.15605     15.50119        -0.132273      0.009331      0.006562
      1.12494      8.83947     16.00504        -0.023605      0.005693     -0.087109
     10.64136     11.28341     17.95837        -0.085884      0.017851      0.104945
     10.38219      6.62499     17.87771        -0.128781      0.009819      0.045925
     11.02024     15.22041     18.10521        -0.003565      0.106896     -0.015171
     10.80240      2.26283     18.00820        -0.063254     -0.099148      0.010364
     11.99038      8.83706     12.50316        -0.182068      0.002410      0.079481
     12.06989      4.97425     12.73612        -0.010062     -0.001655     -0.008687
     12.06465     12.70144     12.73734         0.013241     -0.042238     -0.057518
     12.08915      1.16126     12.74288        -0.049790      0.041563     -0.251968
      6.17038      1.16267      9.58783        -0.038972      0.006784      0.037646
      6.35959     12.40740      9.41568        -0.235006      0.001583      0.025464
      6.36343      5.27250      9.41782        -0.212515     -0.018851      0.039365
      4.41606      8.84248     13.83360         0.128053     -0.076038      0.376298
 -----------------------------------------------------------------------------------
    total drift:                                0.033105      0.088726      0.068784
```

For NH₃ alone:

```
  FREE ENERGIE OF THE ION-ELECTRON SYSTEM (eV)
  ---------------------------------------------------
  free  energy   TOTEN  =       -20.19720939 eV

  energy  without entropy=      -20.19720939  energy(sigma->0) =      -20.19720939
```

So E = −990.5544 − (−969.2327) − (−20.1972) = −1.124 eV, against PET-MAD's −1.150. The largest force on the molecule's atoms is 0.13 eV/Å.

With H₂O:

```
       N       E                     dE             d eps       ncg     rms          rms(c)
DAV:   1    -0.985541073778E+03   -0.98554E+03   -0.13054E+01  4290   0.166E+01    0.459E+00
DAV:   2    -0.985363704159E+03    0.17737E+00   -0.13654E+00  5085   0.801E+00    0.343E+00
DAV:   3    -0.985343387644E+03    0.20317E-01   -0.26975E-01  4815   0.224E+00    0.248E+00
DAV:   4    -0.985338460616E+03    0.49270E-02   -0.80095E-02  5145   0.126E+00    0.138E+00
DAV:   5    -0.985340627698E+03   -0.21671E-02   -0.30356E-02  4740   0.787E-01    0.524E-01
DAV:   6    -0.985341193139E+03   -0.56544E-03   -0.66123E-03  5220   0.467E-01    0.361E-01
DAV:   7    -0.985341791812E+03   -0.59867E-03   -0.10231E-03  4815   0.117E-01    0.168E-01
DAV:   8    -0.985342584792E+03   -0.79298E-03   -0.25655E-04  2805   0.934E-02    0.639E-02
DAV:   9    -0.985343215113E+03   -0.63032E-03   -0.25517E-04  2580   0.860E-02    0.274E-02
DAV:  10    -0.985343578743E+03   -0.36363E-03   -0.17348E-04  2490   0.788E-02    0.210E-02
DAV:  11    -0.985344024485E+03   -0.44574E-03   -0.18343E-04  2550   0.632E-02    0.191E-02
DAV:  12    -0.985344364405E+03   -0.33992E-03   -0.15510E-04  2445   0.687E-02    0.120E-02
DAV:  13    -0.985344421754E+03   -0.57349E-04   -0.36694E-05  2040   0.612E-02
   1 F= -.98534442E+03 E0= -.98534107E+03  d E =-.669359E-02

  FREE ENERGIE OF THE ION-ELECTRON SYSTEM (eV)
  ---------------------------------------------------
  free  energy   TOTEN  =      -985.34442175 eV

  energy  without entropy=     -985.33772816  energy(sigma->0) =     -985.34107496

 dipolmoment           0.000000      0.000000      0.499876 electrons x Angstroem

 POSITION                                       TOTAL-FORCE (eV/Angst)
 -----------------------------------------------------------------------------------
      6.52936     11.86264     15.38592        -0.028449      0.035565     -0.004554
      7.72946     12.64477     14.76726        -0.017839      0.025853     -0.067144
      8.58431     11.03857     16.52964        -0.074206      0.025842      0.006047
      8.57195      7.58675     16.18857        -0.070787     -0.027295     -0.018649
      5.69169      8.94314     16.76898        -0.012555      0.023772      0.002524
      9.91019      9.05080     18.51125        -0.013035      0.018446      0.087754
      7.44782     12.14413     15.53781         0.020708     -0.027763      0.069402
      7.09663      8.59823     14.58457        -0.009108      0.005557      0.061300
      4.58252     10.79120     15.77598         0.038335      0.027341      0.016564
      4.29692      7.21151     16.01846         0.019559      0.019392      0.022492
      7.67351      9.23100     17.88064         0.057096     -0.009479     -0.018919
      9.42881      6.96729     10.29157        -0.106007     -0.063660      0.190865
      9.42355     10.70939     10.29192        -0.069907     -0.045115      0.197526
      9.33830      3.10274     10.38211        -0.134996     -0.068879      0.151790
      9.32943     14.57311     10.38357        -0.111890      0.154476      0.140000
      3.25810     10.70340     10.83165        -0.064494      0.028508     -0.247931
      3.26296      6.97239     10.83432        -0.017133     -0.025920     -0.265231
      3.31732     14.54209     10.94757        -0.007514      0.011975     -0.270757
      3.32456      3.13607     10.94779         0.024297      0.001430     -0.275331
     11.85437     10.85575     16.08283         0.182387     -0.011443     -0.049938
     11.79767      6.90515     16.12145         0.164060      0.018694     -0.058383
     11.90610      2.96036     15.99479         0.143491     -0.063468      0.009947
     11.93158     14.69604     15.97524         0.139237      0.041209     -0.000079
      8.39458      6.98111      8.25395         0.134616      0.076825     -0.077996
      8.39465     10.69777      8.25251         0.101653     -0.049218     -0.055339
      8.15315      3.07220      8.33645        -0.058820      0.015974     -0.121775
      8.14739     14.60593      8.33615        -0.061531     -0.039830     -0.108161
      3.01595     12.65339      9.36736         0.065553     -0.032914      0.041553
      3.02416      5.02716      9.36674         0.048502      0.024996      0.030250
      3.01663      1.16235      9.45050         0.178148     -0.000918      0.052573
      2.57705      8.83801      9.45833         0.146085     -0.016462      0.163769
     11.75478      6.79969     10.45644         0.068660      0.001922     -0.019259
     11.74975     10.87448     10.45813         0.023328      0.001867     -0.028949
     11.66884      3.05986     10.52398         0.164786      0.041270      0.065898
     11.65964     14.61279     10.52655         0.167425     -0.037703      0.051872
      5.57069     14.46211     11.57370         0.118078     -0.025881      0.021380
      5.57755      3.21607     11.57330         0.109068      0.003403      0.023146
      5.49725     10.65545     11.49348        -0.057315     -0.449043      0.484528
      5.50165      7.02312     11.49745        -0.163079      0.490763      0.489830
      8.50326      5.04150     11.61459         0.203500      0.231166      0.055440
      8.49484     12.63469     11.61493         0.156286     -0.236587      0.048173
      8.47269      1.16166     11.62547         0.097793      0.029281      0.167462
      8.91126      8.83654     11.76774         0.069385      0.059550     -0.282406
      2.07259     10.73027     12.92412         0.024378      0.045582     -0.170908
      2.07618      6.94652     12.92649        -0.023207     -0.056369     -0.119760
      2.11285     14.58218     12.96342        -0.131946     -0.051547     -0.215183
      2.11975      3.09408     12.96361        -0.173688      0.067867     -0.145568
     10.50074     10.73892     14.14132        -0.004828     -0.013507      0.079348
     10.50361      6.93355     14.14292         0.034663      0.055871     -0.108669
     10.44028      3.07374     14.17202        -0.026776     -0.006700     -0.064334
     10.43288     14.59986     14.17216        -0.099989      0.025647     -0.007928
      1.11393      4.95314     15.83480        -0.035162      0.026780     -0.051633
      1.18873     12.76547     15.67528        -0.024203     -0.068624     -0.013481
      1.29238      1.17068     15.49398        -0.113237      0.002047     -0.003021
      1.12654      8.87500     16.01235        -0.030944     -0.025662     -0.089710
     10.69504     11.36327     17.97216        -0.095799      0.024527      0.087624
     10.39264      6.68440     17.89111        -0.108558     -0.019856      0.041382
     11.02466     15.24482     18.09599        -0.027323      0.088999      0.016110
     10.88416      2.29634     18.04000        -0.064210     -0.075090      0.005462
     11.99038      8.83706     12.50316        -0.176630     -0.005201      0.063827
     12.06989      4.97425     12.73612        -0.008537     -0.006431     -0.010277
     12.06465     12.70144     12.73734         0.020302     -0.010369     -0.067765
     12.08915      1.16126     12.74288        -0.056676      0.040485     -0.255527
      6.17038      1.16267      9.58783        -0.035587      0.011213      0.036687
      6.35959     12.40740      9.41568        -0.235105      0.003496      0.015927
      6.36343      5.27250      9.41782        -0.216962     -0.015571      0.043750
      4.41606      8.84248     13.83360         0.046654     -0.221086      0.252362
 -----------------------------------------------------------------------------------
    total drift:                               -0.060545      0.123725      0.138238
```

For H₂O alone:

```
  FREE ENERGIE OF THE ION-ELECTRON SYSTEM (eV)
  ---------------------------------------------------
  free  energy   TOTEN  =       -15.06444121 eV

  energy  without entropy=      -15.06444121  energy(sigma->0) =      -15.06444121
```

So E = −985.3411 − (−969.2327) − (−15.0644) = −1.044 eV, against PET-MAD's −1.073. The largest force on the molecule's atoms is 0.08 eV/Å.

With CO₂:

```
       N       E                     dE             d eps       ncg     rms          rms(c)
DAV:   1    -0.995198159965E+03   -0.99520E+03   -0.13634E+01  4305   0.170E+01    0.465E+00
DAV:   2    -0.995019507992E+03    0.17865E+00   -0.14577E+00  5055   0.821E+00    0.342E+00
DAV:   3    -0.994994812249E+03    0.24696E-01   -0.28677E-01  4815   0.227E+00    0.250E+00
DAV:   4    -0.994989363737E+03    0.54485E-02   -0.83350E-02  5220   0.126E+00    0.142E+00
DAV:   5    -0.994990596760E+03   -0.12330E-02   -0.34127E-02  4770   0.828E-01    0.546E-01
DAV:   6    -0.994991131296E+03   -0.53454E-03   -0.80237E-03  5175   0.498E-01    0.351E-01
DAV:   7    -0.994991593023E+03   -0.46173E-03   -0.13196E-03  5130   0.136E-01    0.167E-01
DAV:   8    -0.994992324897E+03   -0.73187E-03   -0.53699E-04  3120   0.993E-02    0.682E-02
DAV:   9    -0.994992901571E+03   -0.57667E-03   -0.25525E-04  2985   0.924E-02    0.280E-02
DAV:  10    -0.994993307398E+03   -0.40583E-03   -0.25056E-04  2850   0.689E-02    0.219E-02
DAV:  11    -0.994993505289E+03   -0.19789E-03   -0.36460E-05  2085   0.621E-02    0.118E-02
DAV:  12    -0.994994089526E+03   -0.58424E-03   -0.51954E-04  3285   0.590E-02    0.155E-02
DAV:  13    -0.994994112966E+03   -0.23439E-04   -0.30106E-05  2130   0.561E-02
   1 F= -.99499411E+03 E0= -.99499063E+03  d E =-.696249E-02

  FREE ENERGIE OF THE ION-ELECTRON SYSTEM (eV)
  ---------------------------------------------------
  free  energy   TOTEN  =      -994.99411297 eV

  energy  without entropy=     -994.98715047  energy(sigma->0) =     -994.99063172

 dipolmoment           0.000000      0.000000      0.442283 electrons x Angstroem

 POSITION                                       TOTAL-FORCE (eV/Angst)
 -----------------------------------------------------------------------------------
      8.35607     10.20654     16.22010        -0.071632      0.041304     -0.019729
      8.40634      7.05972     16.18399        -0.083146     -0.004037     -0.030168
      5.42189      8.71327     16.97238        -0.057427      0.018280     -0.011882
      9.74254      8.71209     18.49902        -0.002706      0.016515      0.093064
      6.84073      4.45156     15.52999        -0.110989     -0.042726     -0.005833
      7.53569      5.37989     15.62817         0.144154      0.181290      0.021811
      6.16175      3.52612     15.43436        -0.071086     -0.117535     -0.049443
      7.16253      8.81126     14.62241         0.032951     -0.010437      0.044038
      4.43172     10.56249     15.96048         0.017760     -0.036315     -0.000364
      4.41565      6.95807     15.84053         0.026461     -0.013575      0.005521
      7.48277      8.60434     17.94906         0.060187      0.018252      0.010364
      9.42881      6.96729     10.29157        -0.096119     -0.018282      0.186493
      9.42355     10.70939     10.29192        -0.096693      0.029224      0.198882
      9.33830      3.10274     10.38211        -0.128350     -0.103196      0.143794
      9.32943     14.57311     10.38357        -0.132260      0.087946      0.142826
      3.25810     10.70340     10.83165        -0.047439      0.017462     -0.271179
      3.26296      6.97239     10.83432        -0.061227     -0.014840     -0.261650
      3.31732     14.54209     10.94757         0.035598     -0.012806     -0.271936
      3.32456      3.13607     10.94779         0.000955     -0.013812     -0.278351
     11.72744     10.78404     16.14707         0.189525      0.000813     -0.038307
     11.78596      6.84064     16.12521         0.182031      0.014094     -0.059358
     11.92270      2.97139     15.98223         0.125128     -0.045243      0.037084
     11.88528     14.70962     16.00193         0.149423      0.063995      0.011213
      8.39458      6.98111      8.25395         0.129058      0.065885     -0.070044
      8.39465     10.69777      8.25251         0.099541     -0.064403     -0.066427
      8.15315      3.07220      8.33645        -0.061731      0.027491     -0.112470
      8.14739     14.60593      8.33615        -0.063885     -0.024983     -0.115649
      3.01595     12.65339      9.36736         0.048836     -0.045224      0.056395
      3.02416      5.02716      9.36674         0.064769      0.015144      0.040385
      3.01663      1.16235      9.45050         0.169835     -0.012561      0.067403
      2.57705      8.83801      9.45833         0.153896      0.011548      0.177680
     11.75478      6.79969     10.45644         0.065021      0.000169     -0.016807
     11.74975     10.87448     10.45813         0.032746      0.003291     -0.021068
     11.66884      3.05986     10.52398         0.164394      0.043518      0.062893
     11.65964     14.61279     10.52655         0.163095     -0.039326      0.066382
      5.57069     14.46211     11.57370         0.097181     -0.020010      0.004345
      5.57755      3.21607     11.57330         0.122531      0.011589      0.038936
      5.49725     10.65545     11.49348        -0.111265     -0.481013      0.510711
      5.50165      7.02312     11.49745        -0.094140      0.483952      0.522280
      8.50326      5.04150     11.61459         0.187467      0.219321      0.071226
      8.49484     12.63469     11.61493         0.179996     -0.238466      0.042258
      8.47269      1.16166     11.62547         0.092967      0.036324      0.175727
      8.91126      8.83654     11.76774         0.077942      0.012661     -0.294881
      2.07259     10.73027     12.92412         0.033662      0.040578     -0.081272
      2.07618      6.94652     12.92649        -0.036455     -0.021426     -0.116880
      2.11285     14.58218     12.96342        -0.198624     -0.077777     -0.096587
      2.11975      3.09408     12.96361        -0.157658      0.057468     -0.148528
     10.50074     10.73892     14.14132        -0.046111     -0.042389     -0.219054
     10.50361      6.93355     14.14292         0.011454      0.056170     -0.111271
     10.44028      3.07374     14.17202        -0.063969     -0.007216     -0.067831
     10.43288     14.59986     14.17216        -0.095929      0.028218     -0.072309
      1.14664      4.93692     15.76194        -0.019210      0.074759     -0.023679
      1.07934     12.71605     15.86487        -0.023161     -0.041794     -0.049849
      1.28444      1.15712     15.50697        -0.108676     -0.019885     -0.007443
      1.06597      8.83363     16.09685        -0.040895      0.002252     -0.091066
     10.26074     11.06920     17.86024        -0.070326      0.001758      0.033298
     10.42433      6.40278     17.88457        -0.109536     -0.006666      0.054268
     10.95292     15.34454     18.09482        -0.010567      0.080755     -0.005169
     10.86777      2.39915     18.03600        -0.033555     -0.122905     -0.011349
     11.99038      8.83706     12.50316        -0.211163     -0.001153      0.047684
     12.06989      4.97425     12.73612        -0.010513      0.003661     -0.022758
     12.06465     12.70144     12.73734        -0.013495     -0.022469     -0.003925
     12.08915      1.16126     12.74288        -0.054286     -0.012982     -0.238584
      6.17038      1.16267      9.58783        -0.033211     -0.007366      0.038520
      6.35959     12.40740      9.41568        -0.206844      0.013910      0.028346
      6.36343      5.27250      9.41782        -0.211423     -0.030364      0.023582
      4.41606      8.84248     13.83360         0.187141     -0.006413      0.405692
 -----------------------------------------------------------------------------------
    total drift:                               -0.009782      0.157433      0.006929
```

For CO₂ alone:

```
  FREE ENERGIE OF THE ION-ELECTRON SYSTEM (eV)
  ---------------------------------------------------
  free  energy   TOTEN  =       -25.19075556 eV

  energy  without entropy=      -25.19075556  energy(sigma->0) =      -25.19075556
```

So E = −994.9906 − (−969.2327) − (−25.1908) = −0.567 eV, against PET-MAD's −0.779. The largest force on the molecule's atoms is 0.23 eV/Å.

With H₂O, split:

```
       N       E                     dE             d eps       ncg     rms          rms(c)
DAV:   1    -0.985028099184E+03   -0.98503E+03   -0.13097E+01  4230   0.164E+01    0.462E+00
DAV:   2    -0.984850724420E+03    0.17737E+00   -0.14463E+00  5205   0.809E+00    0.341E+00
DAV:   3    -0.984826121774E+03    0.24603E-01   -0.27013E-01  4770   0.214E+00    0.251E+00
DAV:   4    -0.984821568438E+03    0.45533E-02   -0.78693E-02  5265   0.123E+00    0.139E+00
DAV:   5    -0.984823040611E+03   -0.14722E-02   -0.35880E-02  4665   0.868E-01    0.494E-01
DAV:   6    -0.984823447727E+03   -0.40712E-03   -0.81502E-03  5250   0.506E-01    0.359E-01
DAV:   7    -0.984824092521E+03   -0.64479E-03   -0.14068E-03  5235   0.134E-01    0.161E-01
DAV:   8    -0.984824745272E+03   -0.65275E-03   -0.14917E-04  2580   0.830E-02    0.834E-02
DAV:   9    -0.984825482177E+03   -0.73690E-03   -0.37425E-04  2865   0.897E-02    0.360E-02
DAV:  10    -0.984825748127E+03   -0.26595E-03   -0.62191E-05  2250   0.741E-02    0.200E-02
DAV:  11    -0.984826211067E+03   -0.46294E-03   -0.22112E-04  2670   0.627E-02    0.208E-02
DAV:  12    -0.984826486564E+03   -0.27550E-03   -0.60723E-05  2250   0.724E-02    0.152E-02
DAV:  13    -0.984826691391E+03   -0.20483E-03   -0.22747E-04  2745   0.555E-02    0.981E-03
DAV:  14    -0.984826714478E+03   -0.23087E-04   -0.25822E-05  1905   0.615E-02
   1 F= -.98482671E+03 E0= -.98482371E+03  d E =-.601455E-02

  FREE ENERGIE OF THE ION-ELECTRON SYSTEM (eV)
  ---------------------------------------------------
  free  energy   TOTEN  =      -984.82671448 eV

  energy  without entropy=     -984.82069993  energy(sigma->0) =     -984.82370721

 dipolmoment           0.000000      0.000000      0.009337 electrons x Angstroem

 POSITION                                       TOTAL-FORCE (eV/Angst)
 -----------------------------------------------------------------------------------
     11.95025      9.72854     17.09445         0.094172     -0.059002      0.007093
      8.88433     13.36277     15.83172        -0.029985      0.020945     -0.005816
      7.35533     10.45777     15.90797        -0.041370     -0.005509     -0.038565
      8.72537      7.36401     16.11554        -0.086557      0.029218     -0.043721
      5.51627      8.63889     17.07455         0.002251      0.047166      0.001272
     10.01656      8.98542     18.25544        -0.015095      0.051994      0.048513
     11.17215     10.22953     17.44646        -0.089161      0.021030      0.059910
      7.20764      8.59591     14.49262         0.007363     -0.002448      0.052475
      4.95802     10.67789     15.94756        -0.012928     -0.056877      0.021972
      4.54803      6.98870     15.88387        -0.017122      0.002376      0.004698
      7.72393      9.02615     17.83190         0.034653     -0.027836     -0.025073
      9.42881      6.96729     10.29157        -0.054908     -0.095281      0.207151
      9.42355     10.70939     10.29192        -0.171346     -0.003215      0.212328
      9.33830      3.10274     10.38211        -0.191345     -0.063454      0.161655
      9.32943     14.57311     10.38357        -0.230735      0.110444      0.140009
      3.25810     10.70340     10.83165        -0.103452      0.098059     -0.377943
      3.26296      6.97239     10.83432        -0.157876     -0.122840     -0.306657
      3.31732     14.54209     10.94757         0.076956     -0.057002     -0.499323
      3.32456      3.13607     10.94779         0.002438     -0.012729     -0.436733
     10.92711     11.56375     16.25991         0.083797     -0.017219     -0.021958
     12.01108      6.94606     15.98731         0.034973      0.014384     -0.074013
     11.92759      3.17066     15.96771         0.076432     -0.093099     -0.116615
     11.68013     15.03720     16.11562         0.076032      0.006688     -0.045443
      8.39458      6.98111      8.25395         0.140821      0.092401     -0.060255
      8.39465     10.69777      8.25251         0.116486     -0.056785     -0.059147
      8.15315      3.07220      8.33645        -0.050457      0.022678     -0.123481
      8.14739     14.60593      8.33615        -0.069381     -0.026744     -0.124704
      3.01595     12.65339      9.36736         0.085903      0.024831      0.096479
      3.02416      5.02716      9.36674         0.098374     -0.012157      0.049579
      3.01663      1.16235      9.45050         0.169323     -0.014687      0.147890
      2.57705      8.83801      9.45833         0.178007     -0.027985      0.259340
     11.75478      6.79969     10.45644         0.104570     -0.014292     -0.039434
     11.74975     10.87448     10.45813         0.071032      0.081273      0.097560
     11.66884      3.05986     10.52398         0.194668      0.006885      0.092361
     11.65964     14.61279     10.52655         0.224235     -0.067740      0.174824
      5.57069     14.46211     11.57370         0.132130     -0.025118      0.061214
      5.57755      3.21607     11.57330         0.120702      0.013126      0.063287
      5.49725     10.65545     11.49348        -0.070357     -0.524889      0.605348
      5.50165      7.02312     11.49745        -0.159135      0.563561      0.597028
      8.50326      5.04150     11.61459         0.198627      0.249254      0.029253
      8.49484     12.63469     11.61493         0.189996     -0.226875      0.022088
      8.47269      1.16166     11.62547         0.107711      0.061801      0.144632
      8.91126      8.83654     11.76774         0.120278      0.173160     -0.369779
      2.07259     10.73027     12.92412         0.017244      0.103099     -0.005339
      2.07618      6.94652     12.92649         0.197581      0.056802     -0.449101
      2.11285     14.58218     12.96342        -0.421645     -0.094553      0.216024
      2.11975      3.09408     12.96361        -0.161121      0.003919     -0.133424
     10.50074     10.73892     14.14132        -0.315506      0.269367     -0.174820
     10.50361      6.93355     14.14292         0.091411     -0.163561     -0.175528
     10.44028      3.07374     14.17202        -0.088354     -0.019398      0.041093
     10.43288     14.59986     14.17216        -0.085497      0.118910     -0.177617
      1.25608      4.96962     15.67022         0.028196     -0.010116      0.009402
      0.64930     12.97114     16.51635         0.086315     -0.077964     -0.009580
      1.22747      1.24156     15.59284        -0.129831      0.109660      0.063332
      1.22716      8.78179     15.57898        -0.029333      0.025074      0.053966
      8.86610     12.47931     17.01797        -0.010480      0.086092      0.054897
     10.68596      6.64977     17.83488        -0.042478     -0.046684      0.039518
     10.18113      0.62898     17.70943        -0.044294      0.136335      0.026946
     11.05165      2.80055     18.12497        -0.078713     -0.198840      0.030517
     11.99038      8.83706     12.50316         0.157500     -0.226888      0.465249
     12.06989      4.97425     12.73612        -0.014569      0.105241     -0.179879
     12.06465     12.70144     12.73734         0.055376     -0.014050     -0.507428
     12.08915      1.16126     12.74288         0.058448      0.075890     -0.357563
      6.17038      1.16267      9.58783        -0.056101      0.010746      0.021875
      6.35959     12.40740      9.41568        -0.230714      0.045096      0.004593
      6.36343      5.27250      9.41782        -0.249886     -0.023328      0.047786
      4.41606      8.84248     13.83360         0.075732     -0.348342      0.505781
 -----------------------------------------------------------------------------------
    total drift:                               -0.076489      0.024931      0.038645
```

So E = −984.8237 − (−969.2327) − (−15.0644) = −0.527 eV, against PET-MAD's −0.592. The largest force on the molecule's atoms is 0.11 eV/Å.

### Result

| Molecule | PET-MAD (eV) | DFT at that geometry, where checked (eV) | Closest contacts (Å) |
| --- | --- | --- | --- |
| NH₃ | −1.15 | −1.12 | N–Li 2.00, H–Li 2.54 |
| H₂O | −1.07 | −1.04 | O–Li 1.87, H–Cl 2.26 |
| CO₂ | −0.78 | −0.57 | O–Li 1.97, C–Li 3.11 |
| H₂O, split | −0.59 | −0.53 | H–Se 1.48, O–Ge 1.80 |
| CO | −0.52 |  | C–Li 2.24, O–Li 3.35 |

DFT differs from PET-MAD by +0.03, +0.03, +0.21 and +0.07 eV. The largest in size, 0.21 eV, is taken as PET-MAD's error bar for the molecules that were checked.

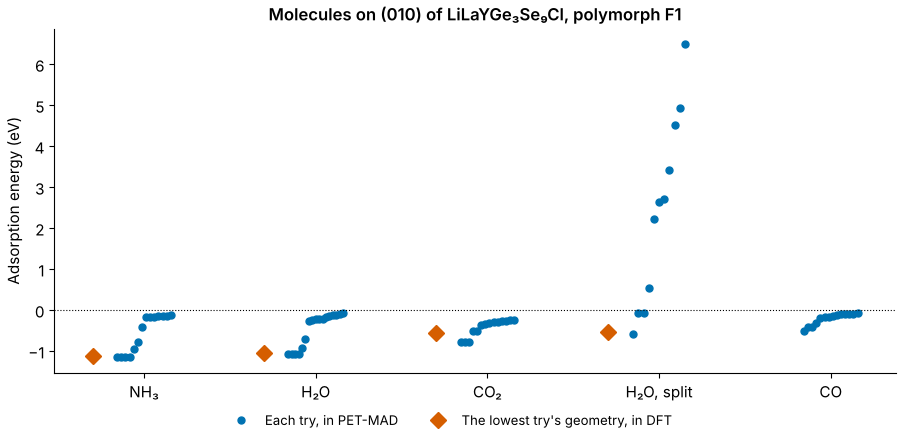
The adsorption energy at the end of each try that counts. Below zero the molecule is bound.

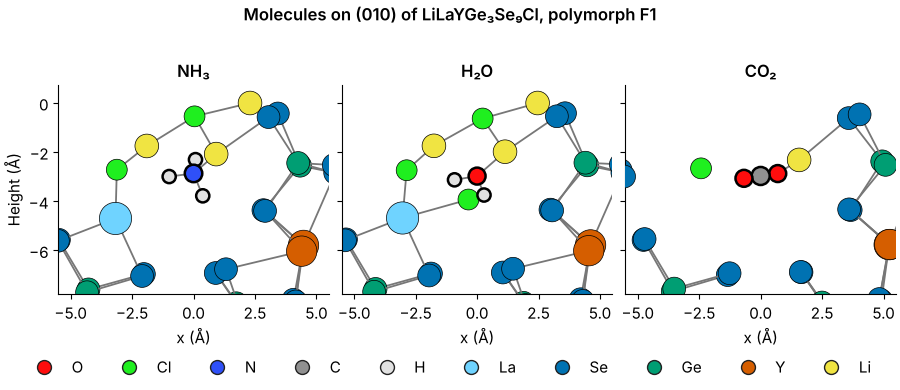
The geometries of the most strongly bound molecules in PET-MAD, seen along y, with a slice of the slab 7.2 Å deep. The molecule's atoms have heavy outlines and are drawn in front, and heights are from the face's outermost atom, which can lie outside the slice.

### Limits

These are static energies at 0 K for one molecule in each cell, with no zero-point energy or entropy. No barrier to splitting was calculated, and a search from random starts can miss the lowest site. Molecules with a spin, such as O₂, were left out, as PET-MAD has none. CO₂ was only started straight, and its lowest try stayed nearly so. Bent and bonded to the face, it might bind far more strongly. Under H₂O, split, an atom of the face moves 2.1 Å.
